# Simulated properties of AlCrGaAgBr8O, polymorph F1 (part 5 of 5)

The nominal charges in AlCrGaAgBr8O are Al +3, Cr +3, Ga +3, Ag +1, Br -1 and O -2. A structure search gave the polymorphs and their orderings their names. “The learned potential” is the interatomic potential of that search. PET-MAD and PET-OMat are open learned potentials, and are named wherever they're used. These logs supplement a report on the compound, whose other calculations supply the inputs that aren't derived here.

F1-1, one ordering of polymorph F1, as relaxed in r²SCAN+rVV10 with no U, in fractional coordinates:
P-1; a 7.700, b 8.461, c 13.257, α 73.6, β 74.2, γ 70.2
Al 2i 0.205 0.298 0.748
Cr 2i 0.718 0.926 0.409
Ga 2i 0.808 0.121 0.174
Ag 2i 0.762 0.211 0.765
Br 2i 0.228 0.778 0.665
Br 2i 0.119 0.087 0.085
Br 2i 0.574 0.267 0.081
Br 2i 0.374 0.062 0.398
Br 2i 0.603 0.680 0.154
Br 2i 0.674 0.629 0.438
Br 2i 0.952 0.204 0.569
Br 2i 0.096 0.543 0.198
O 2i 0.221 0.089 0.743
Al has 4 Br/O at 1.74–2.37 Å; Cr has 6 Br/O at 1.97–2.56 Å; Ga has 4 Br/O at 1.86–2.42 Å; Ag has 4 Br at 2.61–2.87 Å.
By those neighbours, no two Al share an anion; the Cr polyhedra share edges with one another and form isolated groups; no two Ga share an anion; no two Ag share an anion. All the bonds between cations and anions together form chains.

A calculation below may use another cell or other axes, or relax the structure again.

## Native point defects in polymorph F1 of AlCrGaAgBr₈O

### The set-up

The host is state F1-1, which belongs to polymorph F1. Its space group is P-1, with 52 atoms in the smallest cell that holds its spin order. Only one of the polymorph's orderings was used, and it stands for orderings with 3% of the weight at 300 K.

Each defect is put in a supercell of 104 atoms, whose edges are 15.23, 15.40 and 16.04 Å and whose angles are 97.0°, 106.7° and 117.2°. A defect lies 15.23 Å from its nearest image. The supercell's vectors are the rows (1, −1, 0), (−2, 0, 0) and (0, 0, −1) in the small cell's. The cell is held at the perfect crystal's size and shape, as suits a dilute defect, and all the atoms move, with no symmetry imposed.

The energies are from VASP in r²SCAN+rVV10, with plane waves to 420 eV and lighter PAW datasets than the crystal's own relaxation had, as is usual for supercells. The supercell has one k-point, (0.272, −0.230, 0.292), chosen so that the waves of the shortest lattice vectors are small there, which is meant to average a defect level's dispersion. A second point, (0.188, 0.228, −0.292), is used to measure the error of that choice. VASP's output for the small cell, with these settings, ended as follows.

```
       N       E                     dE             d eps       ncg     rms          rms(c)
...
DAV:  11    -0.710176900727E+03   -0.24421E+00   -0.65421E-01 10130   0.283E+00    0.237E+00
DAV:  12    -0.710194886564E+03   -0.17986E-01   -0.27943E-01 14650   0.172E+00    0.118E+00
DAV:  13    -0.710199842206E+03   -0.49556E-02   -0.16771E-02 11100   0.580E-01    0.694E-01
DAV:  14    -0.710204125743E+03   -0.42835E-02   -0.17942E-02 13510   0.434E-01    0.234E-01
DAV:  15    -0.710204824904E+03   -0.69916E-03   -0.25312E-03 10720   0.178E-01    0.155E-01
DAV:  16    -0.710205044664E+03   -0.21976E-03   -0.15810E-03 13540   0.115E-01    0.115E-01
DAV:  17    -0.710205148657E+03   -0.10399E-03   -0.55235E-04 12190   0.690E-02    0.656E-02
DAV:  18    -0.710205124010E+03    0.24647E-04   -0.11894E-04  8110   0.408E-02
   1 F= -.71020512E+03 E0= -.71020512E+03  d E =-.304772E-80  mag=     0.0000

  free  energy   TOTEN  =      -710.20512401 eV
  energy  without entropy=     -710.20512401  energy(sigma->0) =     -710.20512401
```

The perfect supercell's runs took 51 min of wall time on 16 CPU cores. VASP's last iterations for it, and its energy in eV, were these.

```
       N       E                     dE             d eps       ncg     rms          rms(c)
...
DAV:   4    -0.142043051672E+04    0.16795E-01   -0.10739E-01  2528   0.123E+00    0.346E-01
DAV:   5    -0.142043357604E+04   -0.30593E-02   -0.34518E-02  2368   0.408E-01    0.332E-01
DAV:   6    -0.142043367867E+04   -0.10263E-03   -0.46970E-03  2576   0.213E-01    0.238E-01
DAV:   7    -0.142043303458E+04    0.64408E-03   -0.23831E-03  1832   0.220E-01    0.120E-01
DAV:   8    -0.142043279957E+04    0.23502E-03   -0.15704E-03  1816   0.105E-01    0.571E-02
DAV:   9    -0.142043271921E+04    0.80354E-04   -0.40145E-04   952   0.715E-02
   1 F= -.14204327E+04 E0= -.14204327E+04  d E =-.109259E-32  mag=     0.0000

  free  energy   TOTEN  =     -1420.43271921 eV
  energy  without entropy=    -1420.43271921  energy(sigma->0) =    -1420.43271921
```

With the second sampling of k, which measures the error of the first, it gave this.

```
   1 F= -.14204321E+04 E0= -.14204321E+04  d E =-.159798E-86  mag=    -0.0001
```

Its levels round the gap, in eV, were these.

```
 spin component 1
 k-point     1 :       0.2720   -0.2300    0.2920
  band No.  band energies     occupation
    407      -0.1146      1.00000
    408      -0.1116      1.00000
    409      -0.0865      1.00000
    410      -0.0748      1.00000
    411      -0.0445      1.00000
    412      -0.0166      1.00000
    413       2.0166      0.00000
    414       2.0321      0.00000
    415       2.0497      0.00000
    416       2.0701      0.00000
    417       2.5984      0.00000
    418       2.6134      0.00000
 spin component 2
 k-point     1 :       0.2720   -0.2300    0.2920
  band No.  band energies     occupation
    407      -0.1144      1.00000
    408      -0.1120      1.00000
    409      -0.0863      1.00000
    410      -0.0749      1.00000
    411      -0.0440      1.00000
    412      -0.0165      1.00000
    413       2.0166      0.00000
    414       2.0321      0.00000
    415       2.0494      0.00000
    416       2.0699      0.00000
    417       2.5987      0.00000
    418       2.6139      0.00000
```

It printed this electrostatic potential at each atom, as an electron's energy in eV. Its atoms are O 1 to 8, Al 9 to 16, Cr 17 to 24, Ga 25 to 32, Br 33 to 96 and Ag 97 to 104.

```
       1 -78.4566       2 -78.4509       3 -78.4626       4 -78.4535       5 -78.4586
       6 -78.4509       7 -78.4629       8 -78.4524       9 -82.5820      10 -82.5806
      11 -82.5878      12 -82.5831      13 -82.5833      14 -82.5807      15 -82.5866
      16 -82.5842      17-161.1816      18-161.1834      19-161.1827      20-161.1850
      21-161.1815      22-161.1841      23-161.1826      24-161.1855      25 -74.3405
      26 -74.3425      27 -74.3365      28 -74.3387      29 -74.3407      30 -74.3435
      31 -74.3369      32 -74.3375      33 -69.5792      34 -69.3411      35 -68.8788
      36 -69.2242      37 -69.3428      38 -69.5789      39 -69.2268      40 -68.8791
      41 -69.3258      42 -69.5822      43 -68.7398      44 -69.3265      45 -69.0444
      46 -68.7358      47 -69.5806      48 -69.0444      49 -69.5771      50 -69.3399
      51 -68.8758      52 -69.2240      53 -69.3393      54 -69.5760      55 -69.2229
      56 -68.8763      57 -69.3289      58 -69.5818      59 -68.7407      60 -69.3296
      61 -69.0449      62 -68.7382      63 -69.5852      64 -69.0469      65 -69.5808
      66 -69.3413      67 -68.8788      68 -69.2255      69 -69.3425      70 -69.5785
      71 -69.2254      72 -68.8789      73 -69.3271      74 -69.5810      75 -68.7395
      76 -69.3260      77 -69.0422      78 -68.7372      79 -69.5828      80 -69.0453
      81 -69.5782      82 -69.3389      83 -68.8763      84 -69.2252      85 -69.3393
      86 -69.5772      87 -69.2239      88 -68.8763      89 -69.3288      90 -69.5832
      91 -68.7414      92 -69.3293      93 -69.0461      94 -68.7372      95 -69.5833
      96 -69.0478      97 -81.2098      98 -81.2089      99 -81.2158     100 -81.2131
     101 -81.2096     102 -81.2098     103 -81.2153     104 -81.2127
```

With these settings the largest force in the small cell was 0.154 eV/Å, so its atoms were relaxed again, which left 0.014 eV/Å on a 3×2×2 mesh. All the work on the small cell took 52 min of wall time on 60 CPU cores. The perfect supercell's energy is −1420.4327 eV, or −13.6580 eV per atom, against −710.2051/52 = −13.6578 from the small cell on that mesh. Defects are compared with the perfect supercell, and the second sampling shows how much of that difference cancels. The ions' moments start with 2 Cr up and 2 Cr down in the cell of 52 atoms, an order taken from the study of its magnetism. A Hubbard term is added, with U − J = 2.3 eV on the d shell of Cr (fitted so that the shell has HSE06's moment), in the crystal and in every phase that holds that element.

A defect's formation energy is

E_f = E_defect − E_perfect + E_corr − Σ n_i μ_i + q (E_v + E_F),

where n_i atoms of element i are added from a reservoir at the chemical potential μ_i, q is the defect's charge, E_v is the top of the valence band, E_F is the Fermi level above it, and E_corr removes what the charge owes to the cell's finite size. The sections that follow find each term.

### The band edges and the screening

These are the small cell's levels, in eV, at the k-points that hold the valence band's top and the conduction band's bottom.

```
 spin component 1
 k-point     1 :       0.0000    0.0000    0.0000
  band No.  band energies     occupation
    203      -0.0915      1.00000
    204      -0.0583      1.00000
    205      -0.0229      1.00000
    206      -0.0065      1.00000
    207       2.0382      0.00000
    208       2.0465      0.00000
    209       2.6184      0.00000

 spin component 1
 k-point     2 :       0.5000    0.0000   -0.5000
  band No.  band energies     occupation
    204      -0.1310      1.00000
    205      -0.1089      1.00000
    206      -0.0818      1.00000
    207       2.0182      0.00000
    208       2.0643      0.00000
    209       2.5905      0.00000
    210       2.6244      0.00000
```

In the small cell the valence band's top is at −0.006 eV and the conduction band's bottom at 2.018 eV, from the cell's mean electrostatic potential. That is a gap of 2.02 eV with the Hubbard term, against 1.84 eV with the fuller PAW datasets and cutoff of the crystal's own relaxation and no such term, where the spins were also parallel.

The edges aren't shifted to a hybrid functional's here, so E_v = −0.006 eV and the gap of 2.02 eV are those of r²SCAN+rVV10+U. The calculation of the optical properties, which has its error bar, gave this polymorph an HSE06 gap of 2.85 eV, 0.83 eV wider than the one used here. So a level's distance from an edge may be off by about that much, and the free carriers are probably overcounted.

A charged defect is screened by both the electrons and the relaxed ions, so its correction needs the static permittivity.

DFT gave this polymorph's dielectric response for other orderings, so its mean over directions stands in for the tensor, and its principal values are 4.7, 4.7 and 4.7.

| Static permittivity | x | y | z |
|---|---|---|---|
| x | 4.68 | 0.00 | 0.00 |
| y | 0.00 | 4.68 | 0.00 |
| z | 0.00 | 0.00 | 4.68 |

### The chemical potentials

The potentials must add up to the crystal's energy, and mustn't be so high that another phase would grow instead. From the competing phases that the structure search had relaxed in its learned potential, those that bound this region were picked, with the pure elements, and calculated with the supercells' settings. Each takes the form that that potential puts lowest at 0 K, or a nearly equal one, so molecular elements are solids or lone molecules with no thermal energy. A U suits ions and not metals, so the pure metals that have one, and their alloys, may be far too high, the more so if they ran without moments. That shifts their Δμ and every value against the pure elements, but cancels under any condition that those phases don't bound. A phase whose cell had already been relaxed in DFT, for the crystal's stability, keeps that cell, and only its atoms move.

VASP's last line for each phase is this, with the cell that it's for.

```
Cr2Br6          1 F= -.11400298E+03 E0= -.11400298E+03  d E =-.146708E-53  mag=     6.0000
Cr1Br2          1 F= -.42890818E+02 E0= -.42890818E+02  d E =-.173066E-11  mag=     4.0000
Cr1Al2Br8       1 F= -.14458452E+03 E0= -.14458452E+03  d E =-.798107E-11  mag=     3.9999
Br1Ag1          1 F= -.34961000E+02 E0= -.34961000E+02  d E =-.280226E-25
Al2Br6          1 F= -.10170241E+03 E0= -.10170241E+03  d E =-.327224E-11
O6Al4           1 F= -.95180504E+02 E0= -.95180504E+02  d E =-.672310E-20
Ga4Br12         1 F= -.21545819E+03 E0= -.21545819E+03  d E =-.107285E-11
Cr1Ga2Br8       1 F= -.15066449E+03 E0= -.15066449E+03  d E =-.220362E-42  mag=     4.0000
Cr1             1 F= -.12004625E+02 E0= -.12003980E+02  d E =-.129089E-02
Ga4             1 F= -.44131874E+02 E0= -.44129737E+02  d E =-.427402E-02
Ag1             1 F= -.21035940E+02 E0= -.21035164E+02  d E =-.155172E-02
Al1             1 F= -.66687393E+01 E0= -.66677537E+01  d E =-.197128E-02
Al2Br8Ag2       1 F= -.17172998E+03 E0= -.17172998E+03  d E =-.529190E-17
Ga2Br8Ag2       1 F= -.17780822E+03 E0= -.17780822E+03  d E =-.931654E-14
Br4             1 F= -.52251281E+02 E0= -.52251281E+02  d E =-.799729E-36
O2              1 F= -.11352063E+02 E0= -.11352063E+02  d E =-.307837E-23  mag=     2.0000
```

A phase's energy is its E0 over its atoms, and its formation energy is that less the pure elements' in the same proportions. For the crystal that is −13.6578 − (0.0769 × (−6.6678) + 0.0769 × (−12.0040) + 0.0769 × (−11.0324) + 0.0769 × (−21.0352) + 0.6154 × (−13.0628) + 0.0769 × (−5.6760)) = −1.279 eV per atom.

| Phase | Space group | Energy (eV/atom) | Formation energy (eV/atom) | In the learned potential | Source | Wall time |
|---|---|---|---|---|---|---|
| CrBr₃ | R-3 | −14.2504 | −1.452 | −0.991 | DFT | 7 min on 16 CPU cores, with the cell held |
| CrBr₂ | C2/m | −14.2969 | −1.587 | −0.980 | DFT | 6 min on 16 CPU cores, with the cell's relaxation |
| Al₂CrBr₈ | C2/m | −13.1440 | −1.340 | −1.223 | DFT | 23 min on 16 CPU cores, with the cell's relaxation |
| AgBr | Fm-3m | −17.4805 | −0.432 | −0.462 | DFT | 22 s on 16 CPU cores, with the cell held |
| AlBr₃ | C2/m | −12.7128 | −1.249 | −1.303 | DFT | 5 min on 16 CPU cores, with the cell's relaxation |
| Al₂O₃ | R-3c | −9.5181 | −3.445 | −3.459 | DFT | 1 min on 16 CPU cores, with the cell held |
| GaBr₃ | P2_1/c | −13.4661 | −0.911 | −0.972 | DFT | 3 min on 60 CPU cores, with the cell held |
| CrGa₂Br₈ | C2/m | −13.6968 | −1.099 | −0.980 | DFT | 20 min on 16 CPU cores, with the cell's relaxation |
| Cr | Im-3m | −12.0040 | 0.000 | 0.000 | DFT | 2 min on 16 CPU cores, with the cell's relaxation |
| Ga | Cmce | −11.0324 | 0.000 | 0.000 | DFT | 6 min on 16 CPU cores, with the cell's relaxation |
| Ag | Fm-3m | −21.0352 | 0.000 | 0.000 | DFT | 1 min on 16 CPU cores, with the cell's relaxation |
| Al | Fm-3m | −6.6678 | 0.000 | 0.000 | DFT | 2 min on 16 CPU cores, with the cell's relaxation |
| AlAgBr₄ | P-42c | −14.3108 | −0.985 | −1.048 | DFT | 4 min on 16 CPU cores, with the cell held |
| GaAgBr₄ | P-42c | −14.8174 | −0.764 | −0.825 | DFT | 3 min on 16 CPU cores, with the cell held |
| Br | Cmce | −13.0628 | 0.000 | 0.000 | DFT | 4 min on 16 CPU cores, with the cell's relaxation |
| O | a lone molecule | −5.6760 | 0.000 | 0.000 | DFT | 9 min on 16 CPU cores, with the cell held |
| AlCrGaAgBr₈O | P-1 | −13.6578 | −1.279 |  | DFT |  |

With these settings the crystal lies 90 meV per atom above a mixture of CrBr₃, AlBr₃, Al₂O₃ and GaAgBr₄, so no chemical potentials make it stable. A choice has to be made, and the one made here is to raise every other phase by those 90 meV per atom. The crystal then just touches that mixture, and the potentials can move only as far as the mixture's own can. This describes a metastable crystal that is kept from splitting, and a potential can exceed its pure element's by that much.

Writing Δμ for a potential less the pure element's, the crystal requires 0.0769 Δμ(Al) + 0.0769 Δμ(Cr) + 0.0769 Δμ(Ga) + 0.0769 Δμ(Ag) + 0.6154 Δμ(Br) + 0.0769 Δμ(O) = −1.279 eV. The region's corners are these, in eV.

| Δμ(Al) | Δμ(Cr) | Δμ(Ga) | Δμ(Ag) | Δμ(Br) | Δμ(O) | Phases that it touches |
|---|---|---|---|---|---|---|
| −4.91 | −5.72 | −3.58 | −0.83 | 0.09 | −2.32 | CrBr₃, AlBr₃, Al₂O₃, AlAgBr₄, GaAgBr₄, Br |
| −2.08 | −2.89 | −0.73 | 0.09 | −0.85 | −4.21 | CrBr₃, AlBr₃, Al₂O₃, GaBr₃, Ag, GaAgBr₄ |
| −2.16 | −2.97 | −0.84 | 0.09 | −0.83 | −4.15 | CrBr₃, AlBr₃, Al₂O₃, Ag, AlAgBr₄, GaAgBr₄ |

Two conditions are followed in full, each the mean of the corners at one extreme. O-rich, where the crystal touches CrBr₃, AlBr₃, Al₂O₃, AlAgBr₄, GaAgBr₄ and Br, has Δμ = −4.91 eV for Al, −5.72 eV for Cr, −3.58 eV for Ga, −0.83 eV for Ag, 0.09 eV for Br and −2.32 eV for O. O-poor, where the crystal touches CrBr₃, AlBr₃, Al₂O₃, GaBr₃, Ag and GaAgBr₄, has Δμ = −2.08 eV for Al, −2.89 eV for Cr, −0.73 eV for Ga, 0.09 eV for Ag, −0.85 eV for Br and −4.21 eV for O.

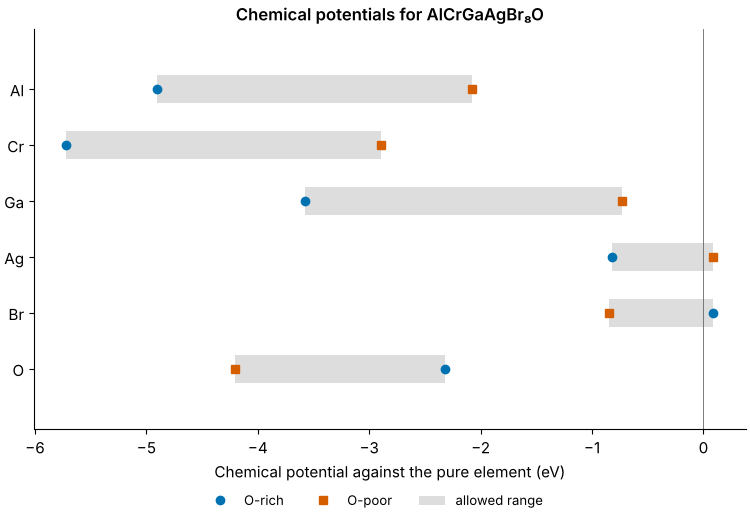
The range over which each element's chemical potential can vary, and its values under the two conditions that are used. The ranges aren't independent, since the potentials must add up to the crystal's own energy.

### Choosing each defect's site

The small cell has 13 distinct sites, and the widest corners of the atoms' Voronoi cells give 8 distinct voids. Its vectors are (−7.700, 0.008, 0.010), (−0.746, 5.277, −12.469) and (1.949, −15.922, −0.009) Å.

| Site | Fractional coordinates | In the small cell | Nearest atom (Å) |
|---|---|---|---|
| Al1 | 0.228 0.748 0.023 | 4 |  |
| Cr1 | 0.886 0.409 0.168 | 4 |  |
| Ga1 | 0.456 0.174 0.648 | 4 |  |
| Ag1 | 0.750 0.764 0.988 | 4 |  |
| Br1 | 0.449 0.665 0.222 | 4 |  |
| Br2 | 0.705 0.085 0.586 | 4 |  |
| Br3 | 0.248 0.081 0.674 | 4 |  |
| Br4 | 0.104 0.398 0.730 | 4 |  |
| Br5 | 0.520 0.154 0.917 | 4 |  |
| Br6 | 0.708 0.438 0.034 | 4 |  |
| Br7 | 0.839 0.569 0.887 | 4 |  |
| Br8 | 0.966 0.197 0.870 | 4 |  |
| O1 | 0.137 0.742 0.916 | 4 |  |
| void 1 | 0.708 0.019 0.749 | 4 | 3.08 |
| void 2 | 0.740 0.671 0.123 | 4 | 2.92 |
| void 3 | 0.975 0.582 0.060 | 4 | 2.79 |
| void 4 | 0.522 0.022 0.013 | 4 | 2.78 |
| void 5 | 0.720 0.739 0.163 | 4 | 2.78 |
| void 6 | 0.615 0.650 0.074 | 4 | 2.76 |
| void 7 | 0.085 0.020 0.211 | 4 | 2.75 |
| void 8 | 0.673 0.098 0.759 | 4 | 2.74 |

Every vacancy, interstitial and antisite was first relaxed, shaken and neutral, in the potential PET-MAD, with the far atoms held, and the lowest site of each kind went on to DFT. Cations and anions were put on one another's sites only where their electronegativities are close. Such a potential knows no charge states, so a charged defect may prefer another site. The table gives the energy that it returned for each, in eV, with a star where the relaxation hadn't ended. The perfect supercell's was −430.961.

| Defect | Sites | Chosen |
|---|---|---|
| Al vacancy | Al1 −421.110* | Al1 |
| Al interstitial | void 1 −434.233; void 2 −434.334; void 3 −435.235*; void 4 −434.027; void 5 −434.330; void 6 −434.333; void 7 −434.240; void 8 −434.237 | void 3 |
| Al-on-Cr antisite | Cr1 −428.044 | Cr1 |
| Al-on-Ga antisite | Ga1 −433.469 | Ga1 |
| Al-on-Ag antisite | Ag1 −432.773 | Ag1 |
| Cr vacancy | Cr1 −418.266 | Cr1 |
| Cr interstitial | void 1 −437.039; void 2 −438.660*; void 3 −438.671*; void 4 −437.373; void 5 −438.458*; void 6 −437.279; void 7 −437.204; void 8 −437.596 | void 3 |
| Cr-on-Al antisite | Al1 −433.503 | Al1 |
| Cr-on-Ga antisite | Ga1 −435.909 | Ga1 |
| Cr-on-Ag antisite | Ag1 −435.484 | Ag1 |
| Ga vacancy | Ga1 −423.196 | Ga1 |
| Ga interstitial | void 1 −434.303; void 2 −434.232; void 3 −434.267; void 4 −434.067; void 5 −434.224; void 6 −434.232; void 7 −434.303; void 8 −434.308 | void 8 |
| Ga-on-Al antisite | Al1 −428.434 | Al1 |
| Ga-on-Cr antisite | Cr1 −425.456 | Cr1 |
| Ga-on-Ag antisite | Ag1 −430.872 | Ag1 |
| Ag vacancy | Ag1 −427.065 | Ag1 |
| Ag interstitial | void 1 −433.671; void 2 −433.838; void 3 −434.165; void 4 −433.786; void 5 −433.836; void 6 −433.825; void 7 −433.742; void 8 −433.673 | void 3 |
| Ag-on-Al antisite | Al1 −425.239 | Al1 |
| Ag-on-Cr antisite | Cr1 −422.791 | Cr1 |
| Ag-on-Ga antisite | Ga1 −427.529 | Ga1 |
| Br vacancy | Br1 −426.978; Br2 −426.991; Br3 −427.525*; Br4 −426.670; Br5 −427.386*; Br6 −427.619*; Br7 −428.036; Br8 −426.819 | Br7 |
| Br interstitial | void 1 −431.417; void 2 −431.604; void 3 −431.974; void 4 −431.860*; void 5 −431.602; void 6 −431.612; void 7 −432.034; void 8 −432.080 | void 8 |
| Br-on-O antisite | O1 −423.702 | O1 |
| O vacancy | O1 −420.733 | O1 |
| O interstitial | void 1 −432.123*; void 2 −435.048*; void 3 −434.296*; void 4 −434.423*; void 5 −435.059*; void 6 −435.084*; void 7 −432.292*; void 8 −433.118* | void 6 |
| O-on-Br antisite | Br1 −429.600*; Br2 −433.693; Br3 −433.028; Br4 −436.585; Br5 −434.344; Br6 −436.084; Br7 −432.349*; Br8 −434.099 | Br4 |

Together these 82 relaxations took 3 min of wall time on 60 CPU cores.

As a check on that choice, the same relaxations were made in PET-OMat. The two potentials move the perfect crystal's atoms from DFT's places by 0.24 and 0.05 Å (root mean square). Where the second prefers another site, that one went to DFT too, and the lower energy counts.

| Defect | Sites |
|---|---|
| Al vacancy | Al1 −372.665* |
| Al interstitial | void 1 −386.257; void 2 −386.260; void 3 −387.173*; void 4 −386.038; void 5 −386.252; void 6 −386.262; void 7 −386.248; void 8 −386.262 |
| Al-on-Cr antisite | Cr1 −380.947 |
| Al-on-Ga antisite | Ga1 −385.700 |
| Al-on-Ag antisite | Ag1 −385.272 |
| Cr vacancy | Cr1 −370.506* |
| Cr interstitial | void 1 −391.639; void 2 −390.427; void 3 −391.124; void 4 −390.161; void 5 −390.409; void 6 −390.071*; void 7 −391.711*; void 8 −391.661 |
| Cr-on-Al antisite | Al1 −384.249 |
| Cr-on-Ga antisite | Ga1 −386.696 |
| Cr-on-Ag antisite | Ag1 −388.374 |
| Ga vacancy | Ga1 −375.345* |
| Ga interstitial | void 1 −386.276; void 2 −386.282; void 3 −386.149; void 4 −385.945; void 5 −386.265; void 6 −386.279*; void 7 −386.261; void 8 −386.280 |
| Ga-on-Al antisite | Al1 −380.724 |
| Ga-on-Cr antisite | Cr1 −378.356 |
| Ga-on-Ag antisite | Ag1 −383.523 |
| Ag vacancy | Ag1 −379.747 |
| Ag interstitial | void 1 −385.485; void 2 −385.490; void 3 −385.670; void 4 −385.371; void 5 −385.489; void 6 −385.486*; void 7 −385.439; void 8 −385.488 |
| Ag-on-Al antisite | Al1 −376.634* |
| Ag-on-Cr antisite | Cr1 −375.248 |
| Ag-on-Ga antisite | Ga1 −378.993 |
| Br vacancy | Br1 −380.158; Br2 −379.727; Br3 −379.498; Br4 −379.842; Br5 −379.848*; Br6 −379.891; Br7 −380.653; Br8 −379.536 |
| Br interstitial | void 1 −383.446; void 2 −383.424; void 3 −383.492; void 4 −383.605*; void 5 −383.414*; void 6 −383.421*; void 7 −383.559; void 8 −383.571 |
| Br-on-O antisite | O1 −378.347 |
| O vacancy | O1 −376.041 |
| O interstitial | void 1 −387.513*; void 2 −385.734*; void 3 −385.700; void 4 −385.436*; void 5 −385.626; void 6 −385.664; void 7 −386.124*; void 8 −386.071* |
| O-on-Br antisite | Br1 −386.449; Br2 −385.588; Br3 −385.142; Br4 −386.482; Br5 −386.139; Br6 −386.840; Br7 −385.766; Br8 −385.971 |

Together these 82 relaxations took 2 min of wall time on 60 CPU cores.

### How a charged supercell is read

A charged supercell has a neutralising background, and its charge meets its own images. The correction is that of Kumagai and Oba: the energy of a point charge's lattice in the permittivity above is taken away, and so is q times the constant by which the potential at the far atoms differs from that point charge's. The scatter about that constant, to which strain, shifted layers and any carrier held far from the defect also add, goes into the error bar. One thing is added to their method. A host atom whose potential misses the far atoms' median by over 1.5 V, and five times their median miss, has usually changed its charge or its bonds. So it and its nearest neighbours aren't counted among the far atoms.

Each defect's orbitals are measured from the perfect supercell's highest filled level, −0.016 eV, after aligning the two cells' mean potentials. Those well inside its gap, which ends at 2.03 eV on this scale, are listed, with the last filled and first empty ones. That highest level isn't E_v, since the supercell's one k-point misses the true band edges. In the same functional those lie at 0.01 and 2.03 eV on this scale. Atoms are numbered as in each supercell.

An orbital spans 1/Σw² atoms, where w are its shares in the atoms' spheres. The perfect supercell's highest filled and lowest empty orbitals span 14.8 and 7.2. A carrier counts as gone to a band if its orbital spans over 40% as many atoms as that band's, and lies no more than 0.35 eV into the gap from it. If the orbital closely resembles the band's own, twice that depth is allowed. An orbital that spans at most 12 atoms, and is centred within 3.2 Å of the defect, always counts as the defect's own. So does one that is mostly on a single ion, or whose band's edge is itself a level of single ions.

### The defects, one by one

Each energy's error bar adds these in quadrature, in this order: its change with the second sampling of k, the charge times the scatter of the far atoms' potentials, and the energy that the optimiser still expected to gain, or that of the last three steps where a large force was left. The sum goes up to the next 0.01 eV, unless it's within 0.003 eV of the one below, and is never under 0.01 eV. In VASP's lines F is the free energy and E0 the energy without smearing, which is the one used, and the count of steps starts again whenever the program did. Each defect's first charges were guessed from its ions' nominal charges or valence electrons, and go up to three steps towards neutral or just past it. The cheaper defects at least got a further charge where the last was stable and wouldn't repel another carrier, or lost a carrier to a band, and some a second start where two charges had relaxed to different structures. Where a cation can lose or gain a lone pair, a charge two away from the nominal one was also started that way, though its carriers may have ended elsewhere, as its orbitals show. A transition level's error bar is found in the same way, from the difference of its two states' changes with k and from their other parts, over the change of charge.

The nominal charges, +3 for Al, +3 for Cr, +3 for Ga, +1 for Ag, −1 for Br and −2 for O, balance the formula and choose the charges and dopants that are tried. They needn't be the ions' real ones.

#### The Al vacancy, on site Al1

##### Charge 0

VASP printed this energy after each step of the relaxation, in eV, and then these last iterations.

```
   1 F= -.14023122E+04 E0= -.14023121E+04  d E =-.224617E-03  mag=     2.9975
   1 F= -.14049177E+04 E0= -.14049177E+04  d E =-.140492E+04  mag=     3.0000
   2 F= -.14055517E+04 E0= -.14055517E+04  d E =-.140555E+04  mag=     3.0000
   3 F= -.14056426E+04 E0= -.14056426E+04  d E =-.140564E+04  mag=     3.0000
   4 F= -.14057778E+04 E0= -.14057778E+04  d E =-.140578E+04  mag=     3.0000
   5 F= -.14058840E+04 E0= -.14058840E+04  d E =-.140588E+04  mag=     3.0000
   6 F= -.14059362E+04 E0= -.14059362E+04  d E =-.140594E+04  mag=     3.0000
   7 F= -.14059733E+04 E0= -.14059733E+04  d E =-.140597E+04  mag=     3.0000
   8 F= -.14059932E+04 E0= -.14059932E+04  d E =-.140599E+04  mag=     3.0000
   9 F= -.14060068E+04 E0= -.14060068E+04  d E =-.140601E+04  mag=     3.0000
  10 F= -.14060130E+04 E0= -.14060130E+04  d E =-.140601E+04  mag=     3.0000
  11 F= -.14060177E+04 E0= -.14060177E+04  d E =-.140602E+04  mag=     3.0000
  12 F= -.14060214E+04 E0= -.14060214E+04  d E =-.140602E+04  mag=     3.0000
  13 F= -.14060238E+04 E0= -.14060238E+04  d E =-.140602E+04  mag=     3.0000
  14 F= -.14060271E+04 E0= -.14060271E+04  d E =-.140603E+04  mag=     3.0000
  15 F= -.14060295E+04 E0= -.14060295E+04  d E =-.140603E+04  mag=     3.0000
  16 F= -.14060325E+04 E0= -.14060325E+04  d E =-.140603E+04  mag=     3.0000
  17 F= -.14060343E+04 E0= -.14060343E+04  d E =-.140603E+04  mag=     3.0000
  18 F= -.14060363E+04 E0= -.14060363E+04  d E =-.140604E+04  mag=     3.0000
  19 F= -.14060381E+04 E0= -.14060381E+04  d E =-.140604E+04  mag=     3.0000
  20 F= -.14060380E+04 E0= -.14060380E+04  d E =-.140604E+04  mag=     3.0000
   1 F= -.14060397E+04 E0= -.14060397E+04  d E =-.250899E-17  mag=     3.0000

       N       E                     dE             d eps       ncg     rms          rms(c)
...
DAV:   7    -0.140604184435E+04    0.86768E-03   -0.44186E-03  2272   0.181E-01    0.378E-01
DAV:   8    -0.140604076492E+04    0.10794E-02   -0.22682E-03  2152   0.191E-01    0.178E-01
DAV:   9    -0.140604022771E+04    0.53721E-03   -0.23065E-03  2232   0.204E-01    0.924E-02
DAV:  10    -0.140604000902E+04    0.21869E-03   -0.86971E-04  1296   0.106E-01    0.646E-02
DAV:  11    -0.140603977983E+04    0.22919E-03   -0.95989E-04  1296   0.139E-01    0.434E-02
DAV:  12    -0.140603973981E+04    0.40028E-04   -0.79978E-04  1096   0.931E-02
   1 F= -.14060397E+04 E0= -.14060397E+04  d E =-.250899E-17  mag=     3.0000

  free  energy   TOTEN  =     -1406.03973981 eV
  energy  without entropy=    -1406.03973981  energy(sigma->0) =    -1406.03973981
```

It has 3 holes more than the nominal charges would give. It started from PET-MAD's structure, with the bonds round one or two ions bent to hold the extra charge, slightly shaken. In 22 steps F fell by 3.73 eV, E0 ended at −1406.0397 eV, and the largest force ended at 0.048 eV/Å. The cell's moment is 3.00 μB, against 0.00 without the defect. The relaxation and the second sampling of k took 93 min of wall time on 16 CPU cores.

Its atoms are O 1 to 8, Al 9 to 15, Cr 16 to 23, Ga 24 to 31, Br 32 to 95 and Ag 96 to 103. These are the relaxed atoms nearest to the defect, and any others that moved far, with the moments that VASP found in their spheres.

| Atom | From the defect (Å) | Offset x, y, z (Å) | Moved (Å) | Moment (μB) |
|---|---|---|---|---|
| Br78 | 1.81 | −0.05 −0.35 1.78 | 0.70 | 0.52 |
| O5 | 1.91 | 0.77 1.73 −0.27 | 0.41 | 0.20 |
| Br75 | 2.02 | −1.81 −0.42 −0.79 | 0.46 | 0.40 |
| Br79 | 2.42 | 1.74 −1.68 −0.11 | 0.66 | 0.50 |
| Cr21 | 2.66 | 0.87 1.96 1.57 | 0.49 | −2.68 |
| Ag96 | 2.81 | 2.51 0.48 −1.18 | 1.46 | 0.25 |
| Br86 | 3.65 | −1.54 2.89 1.62 | 0.43 | 0.06 |
| Ga31 | 3.69 | 1.08 3.37 −1.05 | 0.26 | −0.01 |
| Br42 | 3.79 | 3.14 1.16 1.78 | 0.49 | 0.09 |
| Br64 | 4.05 | −1.25 −3.68 1.16 | 0.18 | −0.03 |
| Ag100 | 4.11 | −4.10 0.35 −0.13 | 0.31 | 0.11 |
| Br49 | 4.28 | −0.15 1.03 −4.15 | 0.34 | 0.00 |
| Br52 | 4.74 | 3.11 2.83 −2.18 | 0.26 | 0.08 |
| Br48 | 4.83 | 1.70 4.40 1.02 | 0.08 | 0.03 |
| Br67 | 4.86 | 0.79 2.47 4.11 | 0.44 | 0.05 |
| Br87 | 4.89 | −0.60 4.32 −2.21 | 0.31 | 0.00 |
| Br82 | 5.03 | 3.27 −0.66 −3.77 | 0.62 | 0.04 |
| Cr22 | 5.61 | −1.46 3.62 4.03 | 0.37 | −2.81 |
| Br93 | 7.00 | −3.70 4.66 3.69 | 0.39 | 0.03 |
| Br89 | 7.01 | −0.36 5.94 3.70 | 0.35 | 0.03 |
| O8 | 7.39 | −1.39 4.21 5.92 | 0.31 | 0.00 |
| Br92 | 9.20 | 6.20 −3.37 −5.90 | 0.36 | 0.00 |
| Ag103 | 9.23 | −4.67 5.18 6.04 | 0.44 | 0.00 |

These pairs are much closer than any of their kind in the perfect crystal: Br–Br at 2.92 Å.

VASP's levels round the last filled one were these, in eV.

```
 spin component 1
 k-point     1 :       0.2720   -0.2300    0.2920
  band No.  band energies     occupation
    407      -0.2073      1.00000
    408      -0.1909      1.00000
    409      -0.1631      1.00000
    410      -0.1308      1.00000
    411      -0.1173      1.00000
    412      -0.0726      1.00000
    413       1.8259      0.00000
    414       1.9377      0.00000
    415       1.9706      0.00000
    416       1.9903      0.00000
    417       2.3844      0.00000
    418       2.4926      0.00000
 spin component 2
 k-point     1 :       0.2720   -0.2300    0.2920
  band No.  band energies     occupation
    404      -0.2089      1.00000
    405      -0.1859      1.00000
    406      -0.1697      1.00000
    407      -0.1497      1.00000
    408      -0.0900      1.00000
    409      -0.0155      1.00000
    410       0.4160      0.00000
    411       0.5807      0.00000
    412       0.7199      0.00000
    413       1.9750      0.00000
    414       1.9876      0.00000
    415       2.0263      0.00000
```

The mean potential at the atoms differs from the perfect cell's so that +0.097 eV is added to each, and the perfect cell's highest filled level, −0.016 eV, is taken away. The shares are from VASP's projections on the atoms.

| Spin | Band | Level (eV) | Filling | Atoms spanned | Largest shares |
|---|---|---|---|---|---|
| up | 412 | 0.04 | 1.00 | 4.2 | Ag103 43%, Br93 19%, Br92 10% |
| up | 413 | 1.94 | 0.00 | 1.9 | Cr20 72%, Br73 8%, Br53 8% |
| down | 409 | 0.10 | 1.00 | 4.6 | Ag103 41%, Br93 20%, Br92 10% |
| down | 410 | 0.53 | 0.00 | 6 | Ag96 30%, O5 18%, Br79 13% |
| down | 411 | 0.69 | 0.00 | 3.9 | Br75 43%, Br78 22%, Ag100 14% |
| down | 412 | 0.83 | 0.00 | 3.2 | Br79 43%, Br78 35%, Br75 4% |

E_defect − E_perfect = −1406.0397 − (−1420.4327) = 14.393 eV.

With the second sampling of k the same atoms gave this.

```
   1 F= -.14060382E+04 E0= -.14060382E+04  d E =-.771901E-15  mag=     3.0000
```

There the difference is −1406.0382 − (−1420.4321) = 14.394 eV. The error bar is √(0.001² + 0.004²), which is rounded to 0.01 eV.

Against the pure elements, with E_F = 0, E_f = 14.393 + (−6.668) = 7.73 ± 0.01 eV. It becomes 7.73 + (−4.91) = 2.82 eV when O-rich and 7.73 + (−2.08) = 5.65 eV when O-poor.

##### Charge −1

VASP printed this energy after each step of the relaxation, in eV, and then these last iterations.

```
   1 F= -.14040426E+04 E0= -.14040424E+04  d E =-.520749E-03  mag=     0.0029
   1 F= -.14049807E+04 E0= -.14049807E+04  d E =-.140498E+04  mag=    -0.0004
   2 F= -.14052961E+04 E0= -.14052961E+04  d E =-.140530E+04  mag=    -0.0002
   3 F= -.14052890E+04 E0= -.14052890E+04  d E =-.140529E+04  mag=    -0.0033
   4 F= -.14054043E+04 E0= -.14054043E+04  d E =-.140540E+04  mag=    -0.0010
   5 F= -.14054262E+04 E0= -.14054262E+04  d E =-.140543E+04  mag=    -0.0002
   6 F= -.14054505E+04 E0= -.14054505E+04  d E =-.140545E+04  mag=     0.0012
   7 F= -.14054575E+04 E0= -.14054575E+04  d E =-.140546E+04  mag=     0.0008
   8 F= -.14054627E+04 E0= -.14054627E+04  d E =-.140546E+04  mag=    -0.0010
   9 F= -.14054644E+04 E0= -.14054644E+04  d E =-.140546E+04  mag=    -0.0007
  10 F= -.14054654E+04 E0= -.14054654E+04  d E =-.140547E+04  mag=    -0.0006
  11 F= -.14054671E+04 E0= -.14054671E+04  d E =-.140547E+04  mag=    -0.0000
  12 F= -.14054684E+04 E0= -.14054684E+04  d E =-.140547E+04  mag=     0.0005
  13 F= -.14054687E+04 E0= -.14054687E+04  d E =-.140547E+04  mag=    -0.0004
  14 F= -.14054695E+04 E0= -.14054695E+04  d E =-.140547E+04  mag=    -0.0002
   1 F= -.14054702E+04 E0= -.14054702E+04  d E =-.938660E-24  mag=    -0.0000

       N       E                     dE             d eps       ncg     rms          rms(c)
...
DAV:   5    -0.140547159779E+04   -0.56865E-02   -0.66995E-02  2312   0.710E-01    0.597E-01
DAV:   6    -0.140547198814E+04   -0.39035E-03   -0.11556E-02  3056   0.309E-01    0.391E-01
DAV:   7    -0.140547152625E+04    0.46189E-03   -0.11033E-03  1352   0.128E-01    0.286E-01
DAV:   8    -0.140547079652E+04    0.72973E-03   -0.12234E-03  1640   0.128E-01    0.192E-01
DAV:   9    -0.140547025699E+04    0.53953E-03   -0.20298E-03  2152   0.172E-01    0.831E-02
DAV:  10    -0.140547016435E+04    0.92640E-04   -0.64917E-04  1056   0.783E-02
   1 F= -.14054702E+04 E0= -.14054702E+04  d E =-.938660E-24  mag=    -0.0000

  free  energy   TOTEN  =     -1405.47016435 eV
  energy  without entropy=    -1405.47016435  energy(sigma->0) =    -1405.47016435
```

It has 2 holes more than the nominal charges would give. It started from the perfect crystal's positions, with the bonds round one or two ions bent to hold the extra charge, slightly shaken. In 16 steps F fell by 1.43 eV, E0 ended at −1405.4702 eV, and the largest force ended at 0.045 eV/Å. The cell's moment is 0.00 μB, against 0.00 without the defect. The relaxation and the second sampling of k took 57 min of wall time on 16 CPU cores.

Its atoms are O 1 to 8, Al 9 to 15, Cr 16 to 23, Ga 24 to 31, Br 32 to 95 and Ag 96 to 103. These are the relaxed atoms nearest to the defect, and any others that moved far, with the moments that VASP found in their spheres.

| Atom | From the defect (Å) | Offset x, y, z (Å) | Moved (Å) | Moment (μB) |
|---|---|---|---|---|
| Br79 | 1.49 | 1.07 −0.65 −0.81 | 0.98 | 0.06 |
| O5 | 1.70 | 0.33 1.67 0.11 | 0.18 | 0.34 |
| Br75 | 2.34 | −1.84 −0.57 −1.33 | 0.17 | −0.32 |
| Br78 | 2.63 | −0.59 −0.06 2.57 | 0.28 | 0.04 |
| Cr21 | 2.79 | 0.52 1.97 1.90 | 0.27 | −2.67 |
| Ga31 | 3.35 | 0.99 3.07 −0.91 | 0.10 | −0.01 |
| Ag96 | 3.45 | 3.40 0.48 −0.33 | 0.29 | −0.06 |
| Br42 | 3.70 | 2.82 1.05 2.16 | 0.19 | 0.01 |
| Ag100 | 3.75 | −3.72 0.42 −0.01 | 0.47 | −0.08 |
| Br64 | 3.89 | −1.29 −3.53 1.03 | 0.08 | −0.03 |
| Br86 | 4.10 | −1.72 3.24 1.83 | 0.04 | 0.05 |
| Br49 | 4.31 | −0.02 0.78 −4.24 | 0.09 | 0.00 |
| Br52 | 4.47 | 2.96 2.61 −2.09 | 0.05 | −0.01 |
| Br87 | 4.63 | −0.65 4.06 −2.14 | 0.04 | 0.01 |

These pairs are much closer than any of their kind in the perfect crystal: Br–Br at 2.96 Å.

VASP's levels round the last filled one were these, in eV.

```
 spin component 1
 k-point     1 :       0.2720   -0.2300    0.2920
  band No.  band energies     occupation
    406      -0.1258      1.00000
    407      -0.0870      1.00000
    408      -0.0511      1.00000
    409       0.0410      1.00000
    410       0.1757      1.00000
    411       0.3067      1.00000
    412       1.0237      0.00000
    413       1.8457      0.00000
    414       1.8993      0.00000
    415       1.9184      0.00000
    416       1.9478      0.00000
    417       2.4214      0.00000
 spin component 2
 k-point     1 :       0.2720   -0.2300    0.2920
  band No.  band energies     occupation
    406      -0.1289      1.00000
    407      -0.1112      1.00000
    408      -0.1024      1.00000
    409       0.3074      1.00000
    410       0.3804      1.00000
    411       0.4717      1.00000
    412       1.1646      0.00000
    413       1.8593      0.00000
    414       1.9081      0.00000
    415       2.0580      0.00000
    416       2.4459      0.00000
    417       2.4854      0.00000
```

The mean potential at the atoms differs from the perfect cell's so that +0.075 eV is added to each, and the perfect cell's highest filled level, −0.016 eV, is taken away. The shares are from VASP's projections on the atoms.

| Spin | Band | Level (eV) | Filling | Atoms spanned | Largest shares |
|---|---|---|---|---|---|
| up | 409 | 0.13 | 1.00 | 6.4 | Br79 25%, Br75 25%, Ag96 14% |
| up | 410 | 0.27 | 1.00 | 2.9 | Br78 57%, Br75 7%, Br67 7% |
| up | 411 | 0.40 | 1.00 | 3.3 | Br78 52%, Br42 12%, Br86 6% |
| up | 412 | 1.12 | 0.00 | 4 | Br75 38%, Br79 27%, Ag100 12% |
| down | 409 | 0.40 | 1.00 | 3.1 | Br78 55%, Br75 11%, Cr21 8% |
| down | 410 | 0.47 | 1.00 | 2.2 | Br78 66%, Cr21 6%, Br86 5% |
| down | 411 | 0.56 | 1.00 | 7 | Br79 22%, Br75 18%, Ag100 17% |
| down | 412 | 1.26 | 0.00 | 3.8 | O5 36%, Br79 32%, Cr21 17% |

VASP's potentials at the atoms were these, in eV.

```
       1 -78.5667       2 -78.6059       3 -78.6574       4 -78.6468       5 -77.8714
       6 -78.5918       7 -78.5707       8 -78.4755       9 -82.7328      10 -82.7392
      11 -82.7857      12 -82.7835      13 -82.7251      14 -82.7427      15 -82.6927
      16-161.3128      17-161.3176      18-161.3535      19-161.3751      20-161.3042
      21-160.6837      22-161.1295      23-161.2971      24 -74.5578      25 -74.5740
      26 -74.4831      27 -74.4270      28 -74.4191      29 -74.4618      30 -74.4550
      31 -73.9503      32 -69.7936      33 -69.5465      34 -69.0934      35 -69.4026
      36 -69.5532      37 -69.7921      38 -69.4408      39 -69.1054      40 -69.4708
      41 -69.7391      42 -68.6430      43 -69.4661      44 -69.1894      45 -68.8952
      46 -69.7387      47 -69.1407      48 -69.0179      49 -69.3758      50 -69.0138
      51 -69.4124      52 -69.1475      53 -69.6918      54 -69.3807      55 -68.9935
      56 -69.5155      57 -69.7821      58 -68.9292      59 -69.4796      60 -69.2184
      61 -68.9129      62 -69.7785      63 -69.2286      64 -69.6470      65 -69.4679
      66 -68.9926      67 -68.9027      68 -69.4854      69 -69.5992      70 -69.3816
      71 -68.9993      72 -69.4747      73 -69.6870      74 -68.8751      75 -68.6880
      76 -69.1973      77 -68.8353      78 -67.7755      79 -68.9600      80 -69.6889
      81 -69.4613      82 -69.0180      83 -69.3788      84 -69.2747      85 -69.7413
      86 -68.9653      87 -68.6600      88 -69.4999      89 -69.6471      90 -68.9024
      91 -69.5034      92 -69.2063      93 -68.7680      94 -69.7203      95 -69.2168
      96 -81.5702      97 -81.3503      98 -81.4169      99 -81.4098     100 -81.4332
     101 -81.3410     102 -81.3935     103 -81.3638
```

The point-charge model gives +0.305 eV for the images. Beyond 7.61 Å the 40 far atoms' potentials differ from the model's by +0.058 V, with a scatter of 0.041 V. So E_corr = 0.305 − (−1)(0.058) = +0.363 eV.

E_defect − E_perfect = −1405.4702 − (−1420.4327) = 14.963 eV.

With the second sampling of k the same atoms gave this.

```
   1 F= -.14054696E+04 E0= -.14054696E+04  d E =-.690966E-23  mag=    -0.0000
```

There the difference is −1405.4696 − (−1420.4321) = 14.962 eV. The error bar is √(0.000² + 0.041² + 0.001²), which is rounded to 0.04 eV.

Against the pure elements, with E_F = 0, E_f = 14.963 + (0.363) + (−6.668) + (−1)(−0.006) = 8.66 ± 0.04 eV. It becomes 8.66 + (−4.91) = 3.76 eV when O-rich and 8.66 + (−2.08) = 6.58 eV when O-poor.

##### Charge −2

VASP printed this energy after each step of the relaxation, in eV, and then these last iterations.

```
   1 F= -.14033675E+04 E0= -.14033675E+04  d E =-.365667E-18  mag=     0.9995
   1 F= -.14042494E+04 E0= -.14042494E+04  d E =-.140425E+04  mag=     1.0000
   2 F= -.14044937E+04 E0= -.14044937E+04  d E =-.140449E+04  mag=     1.0000
   3 F= -.14045472E+04 E0= -.14045472E+04  d E =-.140455E+04  mag=     1.0000
   4 F= -.14046516E+04 E0= -.14046516E+04  d E =-.140465E+04  mag=     1.0000
   5 F= -.14047465E+04 E0= -.14047465E+04  d E =-.140475E+04  mag=     1.0000
   6 F= -.14048045E+04 E0= -.14048045E+04  d E =-.140480E+04  mag=     1.0000
   7 F= -.14048535E+04 E0= -.14048535E+04  d E =-.140485E+04  mag=     1.0000
   8 F= -.14048916E+04 E0= -.14048916E+04  d E =-.140489E+04  mag=     1.0000
   9 F= -.14049324E+04 E0= -.14049324E+04  d E =-.140493E+04  mag=     1.0000
  10 F= -.14049955E+04 E0= -.14049955E+04  d E =-.140500E+04  mag=     1.0000
  11 F= -.14050400E+04 E0= -.14050400E+04  d E =-.140504E+04  mag=     1.0000
  12 F= -.14050444E+04 E0= -.14050444E+04  d E =-.140504E+04  mag=     1.0000
  13 F= -.14050807E+04 E0= -.14050807E+04  d E =-.140508E+04  mag=     1.0000
  14 F= -.14051090E+04 E0= -.14051090E+04  d E =-.140511E+04  mag=     1.0000
  15 F= -.14051397E+04 E0= -.14051397E+04  d E =-.140514E+04  mag=     1.0000
  16 F= -.14051494E+04 E0= -.14051494E+04  d E =-.140515E+04  mag=     1.0000
  17 F= -.14051630E+04 E0= -.14051630E+04  d E =-.140516E+04  mag=     1.0000
  18 F= -.14051723E+04 E0= -.14051723E+04  d E =-.140517E+04  mag=     1.0000
  19 F= -.14051808E+04 E0= -.14051808E+04  d E =-.140518E+04  mag=     1.0000
  20 F= -.14051874E+04 E0= -.14051874E+04  d E =-.140519E+04  mag=     1.0000
  21 F= -.14051917E+04 E0= -.14051917E+04  d E =-.140519E+04  mag=     1.0000
  22 F= -.14051951E+04 E0= -.14051951E+04  d E =-.140520E+04  mag=     1.0000
  23 F= -.14051966E+04 E0= -.14051966E+04  d E =-.140520E+04  mag=     1.0000
  24 F= -.14051993E+04 E0= -.14051993E+04  d E =-.140520E+04  mag=     1.0000
  25 F= -.14052012E+04 E0= -.14052012E+04  d E =-.140520E+04  mag=     1.0000
   1 F= -.14052030E+04 E0= -.14052030E+04  d E =-.162994E-72  mag=     1.0000

       N       E                     dE             d eps       ncg     rms          rms(c)
...
DAV:   5    -0.140520537653E+04   -0.13074E-01   -0.13115E-01  2304   0.942E-01    0.843E-01
DAV:   6    -0.140520527265E+04    0.10387E-03   -0.21114E-02  3064   0.486E-01    0.472E-01
DAV:   7    -0.140520480063E+04    0.47202E-03   -0.65566E-03  2648   0.182E-01    0.443E-01
DAV:   8    -0.140520398199E+04    0.81864E-03   -0.17443E-03  1848   0.130E-01    0.271E-01
DAV:   9    -0.140520312443E+04    0.85756E-03   -0.36198E-03  2408   0.254E-01    0.110E-01
DAV:  10    -0.140520304327E+04    0.81165E-04   -0.15919E-03  1768   0.999E-02
   1 F= -.14052030E+04 E0= -.14052030E+04  d E =-.162994E-72  mag=     1.0000

  free  energy   TOTEN  =     -1405.20304327 eV
  energy  without entropy=    -1405.20304327  energy(sigma->0) =    -1405.20304327
```

It has 1 hole more than the nominal charges would give. It started from the perfect crystal's positions, with the bonds round one or two ions bent to hold the extra charge, slightly shaken. In 27 steps F fell by 1.84 eV, E0 ended at −1405.2030 eV, and the largest force ended at 0.048 eV/Å. The cell's moment is 1.00 μB, against 0.00 without the defect. The relaxation and the second sampling of k took 141 min of wall time on 16 CPU cores.

Its atoms are O 1 to 8, Al 9 to 15, Cr 16 to 23, Ga 24 to 31, Br 32 to 95 and Ag 96 to 103. These are the relaxed atoms nearest to the defect, and any others that moved far, with the moments that VASP found in their spheres.

| Atom | From the defect (Å) | Offset x, y, z (Å) | Moved (Å) | Moment (μB) |
|---|---|---|---|---|
| Ag96 | 1.48 | 1.46 −0.24 0.06 | 2.36 | 0.07 |
| O5 | 1.81 | 0.29 1.79 0.05 | 0.24 | 0.00 |
| Br75 | 2.51 | −1.95 −0.69 −1.42 | 0.33 | 0.30 |
| Br78 | 2.58 | −0.62 0.08 2.50 | 0.30 | 0.03 |
| Br79 | 2.64 | 0.81 −1.96 −1.57 | 1.36 | 0.30 |
| Ag100 | 2.73 | −2.56 0.69 0.65 | 1.73 | 0.04 |
| Cr21 | 2.93 | 0.55 2.20 1.85 | 0.15 | −2.77 |
| Ga31 | 3.40 | 0.94 3.11 −1.00 | 0.11 | −0.01 |
| Br42 | 3.55 | 2.78 1.08 1.92 | 0.37 | 0.04 |
| Br64 | 3.93 | −1.32 −3.56 1.01 | 0.09 | −0.04 |
| Br49 | 4.23 | −0.02 0.78 −4.16 | 0.09 | 0.00 |
| Br86 | 4.27 | −1.73 3.46 1.81 | 0.19 | 0.03 |
| Br52 | 4.48 | 2.85 2.64 −2.22 | 0.22 | 0.00 |
| Br87 | 4.80 | −0.70 4.22 −2.18 | 0.17 | 0.00 |
| Br84 | 5.42 | −4.42 2.46 −1.93 | 0.33 | 0.00 |
| Br43 | 5.75 | 5.65 −0.19 −1.02 | 0.37 | 0.00 |
| Br55 | 8.66 | 7.35 4.05 −2.16 | 0.31 | 0.00 |

These pairs are much closer than any of their kind in the perfect crystal: Ag–Cr at 3.16 Å.

VASP's levels round the last filled one were these, in eV.

```
 spin component 1
 k-point     1 :       0.2720   -0.2300    0.2920
  band No.  band energies     occupation
    407       0.0182      1.00000
    408       0.0643      1.00000
    409       0.1274      1.00000
    410       0.3041      1.00000
    411       0.4855      1.00000
    412       0.6782      1.00000
    413       1.7739      0.00000
    414       1.8072      0.00000
    415       1.8317      0.00000
    416       1.8708      0.00000
    417       2.3412      0.00000
    418       2.3702      0.00000
 spin component 2
 k-point     1 :       0.2720   -0.2300    0.2920
  band No.  band energies     occupation
    406      -0.0726      1.00000
    407       0.1097      1.00000
    408       0.2032      1.00000
    409       0.2809      1.00000
    410       0.5812      1.00000
    411       0.6783      1.00000
    412       1.3983      0.00000
    413       1.8333      0.00000
    414       1.8999      0.00000
    415       2.1135      0.00000
    416       2.4468      0.00000
    417       2.5120      0.00000
```

The mean potential at the atoms differs from the perfect cell's so that +0.055 eV is added to each, and the perfect cell's highest filled level, −0.016 eV, is taken away. The shares are from VASP's projections on the atoms.

| Spin | Band | Level (eV) | Filling | Atoms spanned | Largest shares |
|---|---|---|---|---|---|
| up | 408 | 0.14 | 1.00 | 6 | Br78 27%, Ag96 22%, Br42 19% |
| up | 409 | 0.20 | 1.00 | 4.1 | Br75 42%, Ag100 22%, Br79 10% |
| up | 410 | 0.38 | 1.00 | 7 | Br75 21%, Ag96 18%, Br79 17% |
| up | 411 | 0.56 | 1.00 | 3.8 | Ag100 43%, Br75 20%, Br78 19% |
| up | 412 | 0.75 | 1.00 | 5 | Ag96 35%, Br79 19%, Br75 12% |
| up | 413 | 1.85 | 0.00 | 3.4 | Cr19 49%, Cr16 21%, Br32 6% |
| up | 414 | 1.88 | 0.00 | 5.1 | Cr16 36%, Cr19 19%, Cr23 14% |
| up | 415 | 1.90 | 0.00 | 4.3 | Cr23 44%, Cr16 14%, Cr20 12% |
| down | 407 | 0.18 | 1.00 | 5.6 | Br42 35%, Ag96 17%, Br79 13% |
| down | 408 | 0.27 | 1.00 | 8.1 | Ag96 20%, Br75 18%, Ag100 15% |
| down | 409 | 0.35 | 1.00 | 6.5 | Br75 29%, Ag96 16%, Br79 13% |
| down | 410 | 0.65 | 1.00 | 3.9 | Ag100 41%, Br75 23%, Br78 20% |
| down | 411 | 0.75 | 1.00 | 4.7 | Ag96 37%, O5 24%, Br79 9% |
| down | 412 | 1.47 | 0.00 | 3.4 | Br79 37%, Br75 37%, Ag96 11% |
| down | 413 | 1.90 | 0.00 | 1.8 | Cr18 73%, Br37 8%, Br57 8% |

VASP's potentials at the atoms were these, in eV.

```
       1 -78.2541       2 -78.6995       3 -78.7229       4 -78.7035       5 -76.8981
       6 -78.6495       7 -78.6433       8 -78.6574       9 -82.1149      10 -82.7982
      11 -82.8992      12 -82.8796      13 -82.8243      14 -82.8461      15 -82.8522
      16-161.4203      17-161.0969      18-161.3649      19-161.4448      20-161.3830
      21-160.3997      22-161.2843      23-161.3866      24 -74.6336      25 -74.6188
      26 -74.5230      27 -74.1885      28 -74.5872      29 -74.5307      30 -74.4794
      31 -73.5389      32 -69.8357      33 -69.6308      34 -69.1687      35 -69.3235
      36 -69.6251      37 -69.8400      38 -69.5290      39 -69.1165      40 -69.4934
      41 -69.8040      42 -68.3578      43 -68.3579      44 -69.2480      45 -68.9139
      46 -69.3718      47 -68.3972      48 -68.9424      49 -69.4189      50 -68.9893
      51 -69.5147      52 -68.4948      53 -69.7093      54 -69.2609      55 -68.8010
      56 -69.6274      57 -69.8681      58 -69.0652      59 -69.6017      60 -69.2985
      61 -68.9857      62 -69.8881      63 -69.3226      64 -69.7661      65 -69.6032
      66 -69.1460      67 -68.9974      68 -69.5261      69 -69.7735      70 -69.4739
      71 -69.0127      72 -69.5577      73 -69.7631      74 -68.5402      75 -68.2944
      76 -69.2941      77 -68.9995      78 -68.3478      79 -68.5883      80 -69.5110
      81 -69.4871      82 -68.9463      83 -69.4852      84 -68.8478      85 -69.8198
      86 -69.1754      87 -68.4715      88 -69.6395      89 -69.8251      90 -69.0422
      91 -69.6107      92 -69.3660      93 -68.9149      94 -69.8495      95 -69.3534
      96 -80.9407      97 -81.3916      98 -81.5443      99 -81.5312     100 -80.9366
     101 -81.4628     102 -81.5295     103 -81.5182
```

The point-charge model gives +1.218 eV for the images. Beyond 7.61 Å the 41 far atoms' potentials differ from the model's by +0.014 V, with a scatter of 0.128 V. So E_corr = 1.218 − (−2)(0.014) = +1.247 eV.

E_defect − E_perfect = −1405.2030 − (−1420.4327) = 15.230 eV.

With the second sampling of k the same atoms gave this.

```
   1 F= -.14052026E+04 E0= -.14052026E+04  d E =-.197636E-25  mag=     1.0000
```

There the difference is −1405.2026 − (−1420.4321) = 15.229 eV. The error bar is √(0.000² + 0.256² + 0.002²), which is rounded to 0.26 eV.

Against the pure elements, with E_F = 0, E_f = 15.230 + (1.247) + (−6.668) + (−2)(−0.006) = 9.82 ± 0.26 eV. It becomes 9.82 + (−4.91) = 4.92 eV when O-rich and 9.82 + (−2.08) = 7.74 eV when O-poor.

##### Its transition levels

Its lowest states cross where E_F = (8.66 − (7.73))/1 = 0.94 eV, from 0 to −1 and E_F = (9.82 − (8.66))/1 = 1.16 eV, from −1 to −2. This leaves out charge −3, for which no run reached a usable energy, and which could add a level or replace one.

#### The Al interstitial, from void 3

##### Charge +3

VASP printed this energy after each step of the relaxation, in eV, and then these last iterations.

```
   1 F= -.14301556E+04 E0= -.14301556E+04  d E =-.812687E-24  mag=    -0.0000
   1 F= -.14306661E+04 E0= -.14306661E+04  d E =-.143067E+04  mag=    -0.0000
   2 F= -.14307901E+04 E0= -.14307901E+04  d E =-.143079E+04  mag=    -0.0000
   3 F= -.14308582E+04 E0= -.14308582E+04  d E =-.143086E+04  mag=    -0.0000
   4 F= -.14309007E+04 E0= -.14309007E+04  d E =-.143090E+04  mag=    -0.0000
   5 F= -.14309403E+04 E0= -.14309403E+04  d E =-.143094E+04  mag=     0.0000
   6 F= -.14309846E+04 E0= -.14309846E+04  d E =-.143098E+04  mag=     0.0000
   7 F= -.14310180E+04 E0= -.14310180E+04  d E =-.143102E+04  mag=     0.0000
   8 F= -.14310581E+04 E0= -.14310581E+04  d E =-.143106E+04  mag=     0.0000
   9 F= -.14310864E+04 E0= -.14310864E+04  d E =-.143109E+04  mag=     0.0000
  10 F= -.14311026E+04 E0= -.14311026E+04  d E =-.143110E+04  mag=    -0.0000
  11 F= -.14311160E+04 E0= -.14311160E+04  d E =-.143112E+04  mag=     0.0000
  12 F= -.14311256E+04 E0= -.14311256E+04  d E =-.143113E+04  mag=     0.0000
  13 F= -.14311331E+04 E0= -.14311331E+04  d E =-.143113E+04  mag=     0.0000
  14 F= -.14311388E+04 E0= -.14311388E+04  d E =-.143114E+04  mag=     0.0000
  15 F= -.14311418E+04 E0= -.14311418E+04  d E =-.143114E+04  mag=     0.0000
  16 F= -.14311434E+04 E0= -.14311434E+04  d E =-.143114E+04  mag=     0.0000
  17 F= -.14311438E+04 E0= -.14311438E+04  d E =-.143114E+04  mag=     0.0000
  18 F= -.14311444E+04 E0= -.14311444E+04  d E =-.143114E+04  mag=     0.0000
   1 F= -.14311457E+04 E0= -.14311457E+04  d E =-.681007E-27  mag=     0.0000
   1 F= -.14311317E+04 E0= -.14311317E+04  d E =-.359497E-27  mag=     0.0000
   1 F= -.14311456E+04 E0= -.14311456E+04  d E =-.147471E-29  mag=     0.0000

       N       E                     dE             d eps       ncg     rms          rms(c)
...
DAV:  10    -0.143115161455E+04    0.42607E-02   -0.21623E-02  2424   0.407E-01    0.332E-01
DAV:  11    -0.143114876559E+04    0.28490E-02   -0.96782E-03  2648   0.433E-01    0.223E-01
DAV:  12    -0.143114663198E+04    0.21336E-02   -0.63890E-03  2440   0.282E-01    0.147E-01
DAV:  13    -0.143114556569E+04    0.10663E-02   -0.43530E-03  2552   0.249E-01    0.910E-02
DAV:  14    -0.143114559187E+04   -0.26179E-04   -0.42682E-03  2496   0.164E-01    0.103E-01
DAV:  15    -0.143114561067E+04   -0.18801E-04   -0.55673E-04  1104   0.735E-02
   1 F= -.14311456E+04 E0= -.14311456E+04  d E =-.147471E-29  mag=     0.0000

  free  energy   TOTEN  =     -1431.14561067 eV
  energy  without entropy=    -1431.14561067  energy(sigma->0) =    -1431.14561067
```

At this charge every ion could keep its nominal one. It started from PET-MAD's structure, slightly shaken. In 22 steps F fell by 0.99 eV, E0 ended at −1431.1456 eV, and the largest force ended at 0.045 eV/Å. The cell's moment is 0.00 μB, against 0.00 without the defect. The relaxation and the second sampling of k took 275 min of wall time on 16 CPU cores.

Its atoms are O 1 to 8, Al 9 to 17, Cr 18 to 25, Ga 26 to 33, Br 34 to 97 and Ag 98 to 105. These are the relaxed atoms nearest to the defect, and any others that moved far, with the moments that VASP found in their spheres.

| Atom | From the defect (Å) | Offset x, y, z (Å) | Moved (Å) | Moment (μB) |
|---|---|---|---|---|
| Al17 (the defect's) | 0.00 | 0.00 0.00 0.00 |  | 0.00 |
| Br76 | 2.35 | 0.88 2.18 −0.05 | 0.40 | 0.02 |
| Br47 | 2.35 | −1.01 −1.77 1.16 | 0.29 | −0.02 |
| Br49 | 2.42 | −0.14 −0.47 −2.37 | 0.97 | 0.00 |
| Br75 | 2.60 | 2.29 −0.74 0.98 | 0.28 | −0.02 |
| Br48 | 2.69 | −2.47 1.08 −0.10 | 0.24 | 0.02 |
| Al9 | 3.37 | −1.96 1.13 −2.49 | 0.16 | 0.00 |
| Cr22 | 3.67 | 1.24 −3.10 1.52 | 0.14 | 2.81 |
| Cr19 | 3.73 | −1.34 3.44 −0.57 | 0.18 | −2.81 |
| O1 | 3.90 | −1.35 2.73 −2.43 | 0.16 | 0.00 |
| Br78 | 3.94 | 0.16 0.76 3.86 | 0.41 | 0.00 |
| Br72 | 4.01 | 1.19 −3.73 −0.87 | 0.14 | −0.03 |
| Al14 | 4.05 | 1.81 −0.80 3.53 | 0.08 | 0.00 |
| O6 | 4.36 | 1.27 −2.44 3.38 | 0.17 | 0.00 |
| Br77 | 5.14 | 3.63 0.95 −3.51 | 0.53 | 0.00 |
| Ag99 | 5.26 | −1.53 −1.05 4.92 | 1.22 | 0.00 |
| Br80 | 5.70 | 5.62 0.90 −0.28 | 0.31 | 0.03 |
| Ag102 | 5.96 | 3.24 3.66 −3.41 | 2.52 | 0.00 |
| Ag98 | 7.01 | −6.14 1.48 −3.04 | 0.37 | 0.00 |
| Br81 | 8.11 | 7.26 −0.35 −3.60 | 0.33 | 0.00 |

VASP's levels round the last filled one were these, in eV.

```
 spin component 1
 k-point     1 :       0.2720   -0.2300    0.2920
  band No.  band energies     occupation
    407       0.1563      1.00000
    408       0.1736      1.00000
    409       0.2374      1.00000
    410       0.2553      1.00000
    411       0.2724      1.00000
    412       0.3487      1.00000
    413       1.4386      0.00000
    414       2.0744      0.00000
    415       2.2311      0.00000
    416       2.3816      0.00000
    417       2.4380      0.00000
    418       2.7209      0.00000
 spin component 2
 k-point     1 :       0.2720   -0.2300    0.2920
  band No.  band energies     occupation
    407       0.1402      1.00000
    408       0.1827      1.00000
    409       0.1942      1.00000
    410       0.2335      1.00000
    411       0.2894      1.00000
    412       0.3291      1.00000
    413       1.4066      0.00000
    414       2.0517      0.00000
    415       2.0713      0.00000
    416       2.2764      0.00000
    417       2.3235      0.00000
    418       2.6040      0.00000
```

The mean potential at the atoms differs from the perfect cell's so that −0.037 eV is added to each, and the perfect cell's highest filled level, −0.016 eV, is taken away. The shares are from VASP's projections on the atoms.

| Spin | Band | Level (eV) | Filling | Atoms spanned | Largest shares |
|---|---|---|---|---|---|
| up | 407 | 0.13 | 1.00 | 7.9 | Ag101 25%, Ag105 19%, Br63 11% |
| up | 408 | 0.15 | 1.00 | 9.4 | Br79 22%, Ag103 19%, Br92 10% |
| up | 409 | 0.22 | 1.00 | 9.4 | Ag104 24%, Br92 16%, Br60 9% |
| up | 410 | 0.23 | 1.00 | 8.3 | Ag103 23%, Br79 19%, Ag104 9% |
| up | 411 | 0.25 | 1.00 | 8.9 | Ag105 25%, Ag101 17%, Br95 8% |
| up | 412 | 0.33 | 1.00 | 4.7 | Ag100 40%, Br60 19%, Br65 9% |
| up | 413 | 1.42 | 0.00 | 1.9 | Cr22 72%, Br55 8%, Br85 8% |
| down | 407 | 0.12 | 1.00 | 9.8 | Ag104 23%, Ag103 13%, Br92 11% |
| down | 408 | 0.16 | 1.00 | 6.8 | Br63 32%, Ag101 18%, Br62 5% |
| down | 409 | 0.17 | 1.00 | 7.1 | Ag103 27%, Br79 17%, Ag104 16% |
| down | 410 | 0.21 | 1.00 | 7.2 | Ag101 26%, Ag105 19%, Br63 15% |
| down | 411 | 0.27 | 1.00 | 5.2 | Ag100 38%, Br60 16%, Br65 9% |
| down | 412 | 0.31 | 1.00 | 7.9 | Ag105 25%, Ag101 20%, Br95 9% |
| down | 413 | 1.39 | 0.00 | 1.9 | Cr19 72%, Br82 9%, Br56 6% |

VASP's potentials at the atoms were these, in eV.

```
       1 -78.9210       2 -78.1142       3 -78.0755       4 -78.1706       5 -78.4824
       6 -78.8732       7 -78.2203       8 -78.1943       9 -83.6129      10 -82.3013
      11 -82.1613      12 -82.1895      13 -82.5142      14 -83.2438      15 -82.2873
      16 -82.2071      17 -84.6760      18-160.8470      19-161.6929      20-160.9648
      21-160.8089      22-161.6763      23-161.1440      24-160.9997      25-161.0280
      26 -73.9988      27 -73.9645      28 -73.9761      29 -74.5105      30 -73.9913
      31 -74.0168      32 -74.5583      33 -74.5323      34 -69.2772      35 -68.9370
      36 -68.5783      37 -69.3460      38 -68.9682      39 -69.2626      40 -68.8080
      41 -68.5148      42 -69.0641      43 -69.2665      44 -68.6395      45 -69.8479
      46 -68.7432      47 -70.4331      48 -70.9991      49 -70.8482      50 -69.6178
      51 -69.6308      52 -68.5211      53 -68.8853      54 -69.4429      55 -69.9185
      56 -69.4840      57 -68.8772      58 -68.9286      59 -69.2272      60 -68.3493
      61 -68.9401      62 -68.6356      63 -68.4463      64 -69.1473      65 -68.6472
      66 -69.2903      67 -68.9765      68 -68.4936      69 -68.9691      70 -68.9757
      71 -69.3113      72 -69.3923      73 -68.5537      74 -69.5460      75 -70.9696
      76 -70.3979      77 -69.1954      78 -69.8428      79 -68.3861      80 -69.4521
      81 -69.0819      82 -69.9529      83 -69.0626      84 -68.9542      85 -69.5019
      86 -69.5031      87 -69.2203      88 -69.4735      89 -69.7330      90 -68.8812
      91 -69.2354      92 -68.4968      93 -68.9523      94 -68.6596      95 -68.4897
      96 -69.2866      97 -68.7422      98 -81.2632      99 -81.6002     100 -80.7708
     101 -80.7710     102 -81.5258     103 -80.9642     104 -80.8433     105 -80.8003
```

The point-charge model gives +2.741 eV for the images. Beyond 7.61 Å the 36 far atoms' potentials differ from the model's by +0.058 V, with a scatter of 0.229 V. So E_corr = 2.741 − (+3)(0.058) = +2.567 eV.

E_defect − E_perfect = −1431.1456 − (−1420.4327) = −10.713 eV.

With the second sampling of k the same atoms gave this.

```
   1 F= -.14311459E+04 E0= -.14311459E+04  d E =-.202351E-68  mag=    -0.0000
```

There the difference is −1431.1459 − (−1420.4321) = −10.714 eV. The error bar is √(0.001² + 0.688² + 0.003²), which is rounded to 0.69 eV.

Against the pure elements, with E_F = 0, E_f = −10.713 + (2.567) − (−6.668) + (+3)(−0.006) = −1.50 ± 0.69 eV. It becomes −1.50 − (−4.91) = 3.41 eV when O-rich and −1.50 − (−2.08) = 0.58 eV when O-poor.

##### Charge +1

VASP printed this energy after each step of the relaxation, in eV, and then these last iterations.

```
   1 F= -.14274757E+04 E0= -.14274757E+04  d E =-.775084E-24  mag=     0.0001
   1 F= -.14283213E+04 E0= -.14283213E+04  d E =-.142832E+04  mag=     0.0001
   2 F= -.14284957E+04 E0= -.14284957E+04  d E =-.142850E+04  mag=    -0.0000
   3 F= -.14286034E+04 E0= -.14286034E+04  d E =-.142860E+04  mag=    -0.0001
   4 F= -.14286582E+04 E0= -.14286582E+04  d E =-.142866E+04  mag=    -0.0000
   5 F= -.14286928E+04 E0= -.14286928E+04  d E =-.142869E+04  mag=     0.0000
   6 F= -.14287147E+04 E0= -.14287147E+04  d E =-.142871E+04  mag=     0.0000
   7 F= -.14287334E+04 E0= -.14287334E+04  d E =-.142873E+04  mag=     0.0001
   8 F= -.14287454E+04 E0= -.14287454E+04  d E =-.142875E+04  mag=    -0.0000
   9 F= -.14287540E+04 E0= -.14287540E+04  d E =-.142875E+04  mag=    -0.0000
  10 F= -.14287620E+04 E0= -.14287620E+04  d E =-.142876E+04  mag=     0.0000
  11 F= -.14287706E+04 E0= -.14287706E+04  d E =-.142877E+04  mag=     0.0000
  12 F= -.14287833E+04 E0= -.14287833E+04  d E =-.142878E+04  mag=     0.0000
  13 F= -.14288025E+04 E0= -.14288025E+04  d E =-.142880E+04  mag=     0.0000
  14 F= -.14288096E+04 E0= -.14288096E+04  d E =-.142881E+04  mag=    -0.0000
  15 F= -.14288272E+04 E0= -.14288272E+04  d E =-.142883E+04  mag=    -0.0000
  16 F= -.14288438E+04 E0= -.14288438E+04  d E =-.142884E+04  mag=     0.0000
  17 F= -.14288554E+04 E0= -.14288554E+04  d E =-.142886E+04  mag=    -0.0000
  18 F= -.14288626E+04 E0= -.14288626E+04  d E =-.142886E+04  mag=     0.0000
  19 F= -.14288710E+04 E0= -.14288710E+04  d E =-.142887E+04  mag=     0.0000
  20 F= -.14288756E+04 E0= -.14288756E+04  d E =-.142888E+04  mag=    -0.0000
  21 F= -.14288785E+04 E0= -.14288785E+04  d E =-.142888E+04  mag=     0.0000
  22 F= -.14288810E+04 E0= -.14288810E+04  d E =-.142888E+04  mag=    -0.0000
  23 F= -.14288835E+04 E0= -.14288835E+04  d E =-.142888E+04  mag=     0.0000
  24 F= -.14288849E+04 E0= -.14288849E+04  d E =-.142888E+04  mag=     0.0000
  25 F= -.14288849E+04 E0= -.14288849E+04  d E =-.142888E+04  mag=    -0.0000
  26 F= -.14288885E+04 E0= -.14288885E+04  d E =-.142889E+04  mag=    -0.0000
  27 F= -.14288895E+04 E0= -.14288895E+04  d E =-.142889E+04  mag=    -0.0000
   1 F= -.14288918E+04 E0= -.14288918E+04  d E =-.694821E-82  mag=    -0.0000

       N       E                     dE             d eps       ncg     rms          rms(c)
...
DAV:   5    -0.142889491502E+04   -0.77031E-02   -0.95728E-02  2512   0.747E-01    0.633E-01
DAV:   6    -0.142889495810E+04   -0.43086E-04   -0.10600E-02  2960   0.343E-01    0.425E-01
DAV:   7    -0.142889368670E+04    0.12714E-02   -0.27131E-03  2040   0.203E-01    0.315E-01
DAV:   8    -0.142889234845E+04    0.13382E-02   -0.29396E-03  2192   0.229E-01    0.134E-01
DAV:   9    -0.142889189559E+04    0.45286E-03   -0.22043E-03  2160   0.159E-01    0.112E-01
DAV:  10    -0.142889181232E+04    0.83266E-04   -0.69023E-04  1176   0.837E-02
   1 F= -.14288918E+04 E0= -.14288918E+04  d E =-.694821E-82  mag=    -0.0000

  free  energy   TOTEN  =     -1428.89181232 eV
  energy  without entropy=    -1428.89181232  energy(sigma->0) =    -1428.89181232
```

It has 2 electrons more than the nominal charges would give. It started from PET-MAD's structure, with the bonds round one or two ions bent to hold the extra charge, slightly shaken. In 29 steps F fell by 1.42 eV, E0 ended at −1428.8918 eV, and the largest force ended at 0.035 eV/Å. The cell's moment is 0.00 μB, against 0.00 without the defect. The relaxation and the second sampling of k took 148 min of wall time on 16 CPU cores.

Its atoms are O 1 to 8, Al 9 to 17, Cr 18 to 25, Ga 26 to 33, Br 34 to 97 and Ag 98 to 105. These are the relaxed atoms nearest to the defect, and any others that moved far, with the moments that VASP found in their spheres.

| Atom | From the defect (Å) | Offset x, y, z (Å) | Moved (Å) | Moment (μB) |
|---|---|---|---|---|
| Al17 (the defect's) | 0.00 | 0.00 0.00 0.00 |  | 0.00 |
| Br76 | 2.34 | 0.88 2.17 −0.02 | 0.52 | 0.01 |
| Br47 | 2.34 | −0.97 −1.82 1.10 | 0.25 | −0.01 |
| Br49 | 2.43 | −0.06 −0.44 −2.39 | 1.06 | 0.00 |
| Br75 | 2.63 | 2.37 −0.67 0.92 | 0.22 | 0.02 |
| Br48 | 2.65 | −2.49 0.91 −0.17 | 0.29 | −0.02 |
| Al9 | 3.33 | −1.90 1.18 −2.46 | 0.32 | 0.00 |
| Cr22 | 3.84 | 1.23 −3.33 1.45 | 0.32 | 3.45 |
| Br78 | 3.84 | 0.25 0.70 3.77 | 0.38 | 0.00 |
| Cr19 | 3.86 | −1.22 3.61 −0.60 | 0.40 | −3.45 |
| Al14 | 3.91 | 1.86 −0.91 3.32 | 0.17 | 0.00 |
| O1 | 3.94 | −1.30 2.78 −2.48 | 0.23 | 0.00 |
| Br72 | 4.23 | 1.23 −3.92 −0.99 | 0.29 | −0.04 |
| O6 | 4.39 | 1.31 −2.54 3.33 | 0.14 | 0.00 |
| Br37 | 4.75 | −1.27 4.18 1.84 | 0.37 | 0.04 |
| Br71 | 4.97 | 3.43 2.62 2.47 | 0.30 | 0.03 |
| Ag99 | 5.03 | −1.52 −1.07 4.68 | 1.10 | 0.00 |
| Br77 | 5.23 | 3.65 0.98 −3.62 | 0.58 | 0.00 |
| Br82 | 5.81 | 0.35 5.42 −2.04 | 0.68 | −0.02 |
| Br80 | 5.81 | 5.73 0.86 −0.46 | 0.38 | 0.03 |
| Br56 | 5.91 | −3.50 4.68 −0.89 | 0.36 | 0.03 |
| Ag102 | 5.94 | 3.04 3.76 −3.46 | 2.49 | 0.00 |
| Br55 | 6.01 | −0.03 −5.34 2.76 | 0.49 | 0.02 |
| Br86 | 6.17 | 0.93 3.39 −5.07 | 0.42 | 0.00 |

VASP's levels round the last filled one were these, in eV.

```
 spin component 1
 k-point     1 :       0.2720   -0.2300    0.2920
  band No.  band energies     occupation
    408       0.1568      1.00000
    409       0.1688      1.00000
    410       0.1798      1.00000
    411       0.2380      1.00000
    412       0.2574      1.00000
    413       1.0403      1.00000
    414       2.2329      0.00000
    415       2.2699      0.00000
    416       2.3022      0.00000
    417       2.7765      0.00000
    418       2.8255      0.00000
    419       2.8844      0.00000
 spin component 2
 k-point     1 :       0.2720   -0.2300    0.2920
  band No.  band energies     occupation
    408       0.1172      1.00000
    409       0.1557      1.00000
    410       0.1757      1.00000
    411       0.1953      1.00000
    412       0.2754      1.00000
    413       0.9096      1.00000
    414       1.9957      0.00000
    415       2.1437      0.00000
    416       2.3928      0.00000
    417       2.5016      0.00000
    418       2.5769      0.00000
    419       2.9508      0.00000
```

The mean potential at the atoms differs from the perfect cell's so that −0.134 eV is added to each, and the perfect cell's highest filled level, −0.016 eV, is taken away. The shares are from VASP's projections on the atoms.

| Spin | Band | Level (eV) | Filling | Atoms spanned | Largest shares |
|---|---|---|---|---|---|
| up | 411 | 0.12 | 1.00 | 9.8 | Ag100 21%, Cr22 13%, Ag104 12% |
| up | 412 | 0.14 | 1.00 | 3.5 | Cr22 51%, Br85 12%, Ag100 7% |
| up | 413 | 0.92 | 1.00 | 1.9 | Cr22 72%, Br55 11%, Br85 6% |
| up | 414 | 2.12 | 0.00 | 2.9 | Cr18 56%, Cr21 14%, Br87 6% |
| down | 412 | 0.16 | 1.00 | 7.3 | Ag105 29%, Cr19 15%, Br95 11% |
| down | 413 | 0.79 | 1.00 | 1.8 | Cr19 73%, Br82 11%, Br48 5% |
| down | 414 | 1.88 | 0.00 | 1.9 | Cr23 71%, Br80 7%, Br50 7% |

VASP's potentials at the atoms were these, in eV.

```
       1 -78.2164       2 -78.2857       3 -78.2635       4 -78.1249       5 -78.5585
       6 -78.2293       7 -78.1654       8 -78.3415       9 -83.1036      10 -82.4563
      11 -82.3602      12 -82.2594      13 -82.5871      14 -82.8516      15 -82.3248
      16 -82.3741      17 -84.1800      18-160.9946      19-158.5928      20-160.8395
      21-160.9755      22-158.5802      23-161.2275      24-161.1264      25-160.9020
      26 -74.0864      27 -74.1492      28 -74.1321      29 -74.1187      30 -74.1546
      31 -74.0811      32 -74.2027      33 -74.6181      34 -69.4223      35 -69.0605
      36 -68.6859      37 -68.8651      38 -69.1410      39 -69.2959      40 -69.0126
      41 -68.6959      42 -69.2112      43 -69.4153      44 -68.6645      45 -69.6091
      46 -68.8618      47 -69.8517      48 -70.1699      49 -70.4333      50 -69.7001
      51 -69.4300      52 -68.6479      53 -69.0670      54 -69.4908      55 -69.0551
      56 -68.7925      57 -68.6603      58 -69.0224      59 -69.2580      60 -68.5518
      61 -69.1381      62 -68.7237      63 -68.4117      64 -69.3583      65 -68.7854
      66 -69.3257      67 -69.1437      68 -68.6569      69 -69.1165      70 -69.1017
      71 -69.4558      72 -68.9032      73 -68.6464      74 -69.3996      75 -70.1623
      76 -69.7609      77 -69.1748      78 -69.6330      79 -68.5203      80 -69.5337
      81 -69.1509      82 -69.1376      83 -69.1533      84 -68.8156      85 -68.7296
      86 -69.2979      87 -69.3698      88 -69.5858      89 -69.7227      90 -69.0633
      91 -69.4157      92 -68.4509      93 -69.0283      94 -68.7876      95 -68.6705
      96 -69.2980      97 -68.8318      98 -81.2627      99 -81.5802     100 -80.9604
     101 -80.8805     102 -81.5077     103 -81.0498     104 -80.9453     105 -80.9791
```

The point-charge model gives +0.305 eV for the images. Beyond 7.61 Å the 36 far atoms' potentials differ from the model's by −0.054 V, with a scatter of 0.215 V. So E_corr = 0.305 − (+1)(−0.054) = +0.358 eV.

E_defect − E_perfect = −1428.8918 − (−1420.4327) = −8.459 eV.

With the second sampling of k the same atoms gave this.

```
   1 F= -.14288927E+04 E0= -.14288927E+04  d E =-.160795E-20  mag=    -0.0001
```

There the difference is −1428.8927 − (−1420.4321) = −8.461 eV. The error bar is √(0.002² + 0.215² + 0.003²), which is rounded to 0.22 eV.

Against the pure elements, with E_F = 0, E_f = −8.459 + (0.358) − (−6.668) + (+1)(−0.006) = −1.44 ± 0.22 eV. It becomes −1.44 − (−4.91) = 3.47 eV when O-rich and −1.44 − (−2.08) = 0.64 eV when O-poor.

##### Charge 0

VASP printed this energy after each step of the relaxation, in eV, and then these last iterations.

```
   1 F= -.14253737E+04 E0= -.14253678E+04  d E =-.119179E-01  mag=    -0.3437
   1 F= -.14253772E+04 E0= -.14253714E+04  d E =-.114432E-01  mag=    -0.5252
   1 F= -.14263410E+04 E0= -.14263368E+04  d E =-.142634E+04  mag=    -0.7002
   2 F= -.14266338E+04 E0= -.14266338E+04  d E =-.142663E+04  mag=    -0.7909
   3 F= -.14268167E+04 E0= -.14268167E+04  d E =-.142682E+04  mag=    -0.8105
   4 F= -.14266838E+04 E0= -.14266838E+04  d E =-.142668E+04  mag=    -0.9630
   5 F= -.14262663E+04 E0= -.14262663E+04  d E =-.142627E+04  mag=    -0.9991
   6 F= -.14267851E+04 E0= -.14267851E+04  d E =-.142679E+04  mag=    -0.9990
   7 F= -.14269034E+04 E0= -.14269034E+04  d E =-.142690E+04  mag=    -1.0003
   8 F= -.14269592E+04 E0= -.14269592E+04  d E =-.142696E+04  mag=    -1.0011
   9 F= -.14269995E+04 E0= -.14269995E+04  d E =-.142700E+04  mag=    -1.0001
  10 F= -.14270365E+04 E0= -.14270365E+04  d E =-.142704E+04  mag=    -0.9993
  11 F= -.14270709E+04 E0= -.14270709E+04  d E =-.142707E+04  mag=    -0.9996
  12 F= -.14271152E+04 E0= -.14271152E+04  d E =-.142712E+04  mag=    -0.9999
  13 F= -.14271585E+04 E0= -.14271585E+04  d E =-.142716E+04  mag=    -0.9999
  14 F= -.14271942E+04 E0= -.14271942E+04  d E =-.142719E+04  mag=    -1.0001
  15 F= -.14272144E+04 E0= -.14272144E+04  d E =-.142721E+04  mag=    -1.0001
  16 F= -.14272260E+04 E0= -.14272260E+04  d E =-.142723E+04  mag=    -1.0003
  17 F= -.14272328E+04 E0= -.14272328E+04  d E =-.142723E+04  mag=    -0.9999
  18 F= -.14272374E+04 E0= -.14272374E+04  d E =-.142724E+04  mag=    -1.0001
  19 F= -.14272392E+04 E0= -.14272392E+04  d E =-.142724E+04  mag=    -0.9997
  20 F= -.14272395E+04 E0= -.14272395E+04  d E =-.142724E+04  mag=    -1.0000
  21 F= -.14272421E+04 E0= -.14272421E+04  d E =-.142724E+04  mag=    -0.9999
   1 F= -.14272413E+04 E0= -.14272413E+04  d E =-.322391E-67  mag=    -1.0000

       N       E                     dE             d eps       ncg     rms          rms(c)
...
DAV:   7    -0.142724544983E+04    0.36770E-02   -0.71532E-03  2610   0.280E-01    0.451E-01
DAV:   8    -0.142724260563E+04    0.28442E-02   -0.51415E-03  2295   0.262E-01    0.147E-01
DAV:   9    -0.142724206362E+04    0.54202E-03   -0.41280E-03  2580   0.173E-01    0.121E-01
DAV:  10    -0.142724170405E+04    0.35957E-03   -0.11202E-03  1725   0.923E-02    0.866E-02
DAV:  11    -0.142724147049E+04    0.23356E-03   -0.34609E-04  1095   0.970E-02    0.561E-02
DAV:  12    -0.142724129759E+04    0.17290E-03   -0.15885E-03  1905   0.121E-01
   1 F= -.14272413E+04 E0= -.14272413E+04  d E =-.322391E-67  mag=    -1.0000

  free  energy   TOTEN  =     -1427.24129759 eV
  energy  without entropy=    -1427.24129759  energy(sigma->0) =    -1427.24129759
```

It has 3 electrons more than the nominal charges would give. It started from PET-MAD's structure, with the bonds round one or two ions bent to hold the extra charge, slightly shaken. In 24 steps F fell by 1.87 eV, E0 ended at −1427.2413 eV, and the largest force ended at 0.053 eV/Å. The cell's moment is −1.00 μB, against 0.00 without the defect. The last 23 of those steps, a run of their own, and the second sampling of k took 66 min of wall time on 60 CPU cores.

Its atoms are O 1 to 8, Al 9 to 17, Cr 18 to 25, Ga 26 to 33, Br 34 to 97 and Ag 98 to 105. These are the relaxed atoms nearest to the defect, and any others that moved far, with the moments that VASP found in their spheres.

| Atom | From the defect (Å) | Offset x, y, z (Å) | Moved (Å) | Moment (μB) |
|---|---|---|---|---|
| Al17 (the defect's) | 0.00 | 0.00 0.00 0.00 |  | 0.00 |
| Br47 | 2.34 | −0.97 −1.82 1.10 | 0.26 | −0.01 |
| Br76 | 2.34 | 0.89 2.16 −0.02 | 0.54 | 0.01 |
| Br49 | 2.43 | −0.04 −0.43 −2.39 | 1.06 | 0.00 |
| Br75 | 2.62 | 2.36 −0.67 0.93 | 0.21 | 0.02 |
| Br48 | 2.65 | −2.48 0.91 −0.18 | 0.30 | −0.02 |
| Al9 | 3.33 | −1.89 1.18 −2.47 | 0.32 | 0.00 |
| Cr22 | 3.82 | 1.23 −3.32 1.42 | 0.31 | 3.45 |
| Cr19 | 3.85 | −1.21 3.60 −0.59 | 0.40 | −3.45 |
| Br78 | 3.87 | 0.27 0.67 3.80 | 0.34 | 0.00 |
| Al14 | 3.93 | 1.87 −0.94 3.32 | 0.19 | 0.00 |
| O1 | 3.93 | −1.28 2.78 −2.48 | 0.23 | 0.00 |
| Br72 | 4.22 | 1.25 −3.89 −1.03 | 0.27 | −0.04 |
| Br34 | 4.39 | −3.19 −2.48 −1.71 | 0.10 | −0.03 |
| Br37 | 4.73 | −1.26 4.17 1.85 | 0.37 | 0.04 |
| Ag99 | 5.27 | −1.39 −1.05 4.98 | 1.41 | 0.00 |
| Br77 | 5.32 | 3.70 1.03 −3.69 | 0.59 | 0.00 |
| Br80 | 5.66 | 5.60 0.62 −0.48 | 0.40 | −0.02 |
| Br82 | 5.81 | 0.33 5.44 −2.01 | 0.62 | −0.02 |
| Br56 | 5.91 | −3.46 4.71 −0.90 | 0.40 | 0.03 |
| Ag102 | 5.92 | 3.10 3.75 −3.38 | 2.49 | 0.00 |
| Br55 | 6.01 | 0.01 −5.37 2.68 | 0.45 | 0.02 |
| Br86 | 6.18 | 0.99 3.43 −5.04 | 0.36 | 0.00 |
| Br44 | 6.70 | −6.25 2.27 −0.81 | 0.51 | 0.01 |
| Cr23 | 7.50 | 6.76 3.18 −0.73 | 0.30 | −3.45 |

VASP's levels round the last filled one were these, in eV.

```
 spin component 1
 k-point     1 :       0.2720   -0.2300    0.2920
  band No.  band energies     occupation
    408       0.1372      1.00000
    409       0.1575      1.00000
    410       0.1835      1.00000
    411       0.1971      1.00000
    412       0.2365      1.00000
    413       0.9999      1.00000
    414       2.1906      0.00000
    415       2.2208      0.00000
    416       2.2534      0.00000
    417       2.7402      0.00000
    418       2.7705      0.00000
    419       2.8100      0.00000
 spin component 2
 k-point     1 :       0.2720   -0.2300    0.2920
  band No.  band energies     occupation
    409       0.2262      1.00000
    410       0.3498      1.00000
    411       0.3930      1.00000
    412       0.7268      1.00000
    413       0.8952      1.00000
    414       1.4726      1.00000
    415       2.2166      0.00000
    416       2.3351      0.00000
    417       2.6817      0.00000
    418       2.8932      0.00000
    419       3.4180      0.00000
    420       3.4646      0.00000
```

The mean potential at the atoms differs from the perfect cell's so that −0.177 eV is added to each, and the perfect cell's highest filled level, −0.016 eV, is taken away. The shares are from VASP's projections on the atoms.

| Spin | Band | Level (eV) | Filling | Atoms spanned | Largest shares |
|---|---|---|---|---|---|
| up | 413 | 0.84 | 1.00 | 1.9 | Cr22 71%, Br55 11%, Br85 6% |
| up | 414 | 2.03 | 0.00 | 3.4 | Cr21 50%, Cr18 19%, Br34 5% |
| down | 410 | 0.19 | 1.00 | 4.6 | Cr23 41%, Ag98 14%, Br44 12% |
| down | 411 | 0.23 | 1.00 | 4.8 | Cr23 38%, Ag98 16%, Br44 14% |
| down | 412 | 0.57 | 1.00 | 2.5 | Cr23 59%, Br44 22%, Cr19 7% |
| down | 413 | 0.73 | 1.00 | 2.1 | Cr19 67%, Br82 11%, Br56 4% |
| down | 414 | 1.31 | 1.00 | 1.8 | Cr23 73%, Br80 9%, Br50 7% |
| down | 415 | 2.06 | 0.00 | 1.9 | Cr24 71%, Br71 8%, Br91 8% |

E_defect − E_perfect = −1427.2413 − (−1420.4327) = −6.809 eV.

With the second sampling of k the same atoms gave this.

```
   1 F= -.14272430E+04 E0= -.14272430E+04  d E =-.769406-105  mag=    -1.0001
```

There the difference is −1427.2430 − (−1420.4321) = −6.811 eV. The error bar is √(0.002² + 0.002²), which is rounded to 0.01 eV.

Against the pure elements, with E_F = 0, E_f = −6.809 − (−6.668) = −0.14 ± 0.01 eV. It becomes −0.14 − (−4.91) = 4.77 eV when O-rich and −0.14 − (−2.08) = 1.94 eV when O-poor.

##### Its transition levels

Its lowest states cross where E_F = (−1.44 − (−1.50))/2 = 0.03 eV, from +3 to +1 and E_F = (−0.14 − (−1.44))/1 = 1.30 eV, from +1 to 0. This leaves out charges +2 and −1, for which no run reached a usable energy, and which could add a level or replace one.

#### The Al-on-Cr antisite, on site Cr1

##### Charge +1

VASP printed this energy after each step of the relaxation, in eV, and then these last iterations.

```
   1 F= -.14140071E+04 E0= -.14140006E+04  d E =-.129136E-01  mag=    -2.9282
   1 F= -.14145119E+04 E0= -.14145056E+04  d E =-.141451E+04  mag=    -2.9289
   2 F= -.14145639E+04 E0= -.14145578E+04  d E =-.141456E+04  mag=    -2.9505
   3 F= -.14145902E+04 E0= -.14145841E+04  d E =-.141459E+04  mag=    -2.9280
   4 F= -.14145988E+04 E0= -.14145927E+04  d E =-.141460E+04  mag=    -2.9440
   5 F= -.14146016E+04 E0= -.14145956E+04  d E =-.141460E+04  mag=    -2.9412
   6 F= -.14146021E+04 E0= -.14145961E+04  d E =-.141460E+04  mag=    -2.9379
   7 F= -.14146029E+04 E0= -.14145969E+04  d E =-.141460E+04  mag=    -2.9369
   8 F= -.14146023E+04 E0= -.14145962E+04  d E =-.141460E+04  mag=    -2.9356
   9 F= -.14146043E+04 E0= -.14145982E+04  d E =-.141460E+04  mag=    -2.9342
  10 F= -.14146042E+04 E0= -.14145982E+04  d E =-.141460E+04  mag=    -2.9349
  11 F= -.14146052E+04 E0= -.14145992E+04  d E =-.141461E+04  mag=    -2.9324
   1 F= -.14146054E+04 E0= -.14145993E+04  d E =-.121141E-01  mag=    -2.9219

       N       E                     dE             d eps       ncg     rms          rms(c)
...
DAV:   5    -0.141460848601E+04    0.16133E-01   -0.73653E-02  2416   0.875E-01    0.631E-01
DAV:   6    -0.141460604029E+04    0.24457E-02   -0.28998E-02  2576   0.527E-01    0.387E-01
DAV:   7    -0.141460619261E+04   -0.15232E-03   -0.90945E-03  2720   0.229E-01    0.300E-01
DAV:   8    -0.141460595268E+04    0.23993E-03   -0.14461E-03  1416   0.130E-01    0.223E-01
DAV:   9    -0.141460556227E+04    0.39041E-03   -0.16816E-03  1456   0.127E-01    0.139E-01
DAV:  10    -0.141460536988E+04    0.19239E-03   -0.82386E-04  1072   0.115E-01
   1 F= -.14146054E+04 E0= -.14145993E+04  d E =-.121141E-01  mag=    -2.9219

  free  energy   TOTEN  =     -1414.60536988 eV
  energy  without entropy=    -1414.59325575  energy(sigma->0) =    -1414.59931281
```

It started from the perfect crystal's positions, with the bonds round one or two ions bent to hold the extra charge, slightly shaken. In 13 steps F fell by 0.60 eV, E0 ended at −1414.5993 eV, and the largest force ended at 0.037 eV/Å. The cell's moment is −2.93 μB, against 0.00 without the defect. The relaxation and the second sampling of k took 147 min of wall time on 16 CPU cores.

Its atoms are O 1 to 8, Al 9 to 17, Cr 18 to 24, Ga 25 to 32, Br 33 to 96 and Ag 97 to 104. These are the relaxed atoms nearest to the defect, and any others that moved far, with the moments that VASP found in their spheres.

| Atom | From the defect (Å) | Offset x, y, z (Å) | Moved (Å) | Moment (μB) |
|---|---|---|---|---|
| Al15 (the defect's) | 0.00 | 0.00 0.00 0.00 | 0.03 | 0.00 |
| O6 | 1.84 | 0.15 0.49 1.76 | 0.12 | 0.00 |
| Br46 | 2.44 | −2.22 0.96 −0.32 | 0.05 | −0.02 |
| Br71 | 2.45 | −0.01 −0.59 −2.38 | 0.06 | −0.03 |
| Br84 | 2.53 | 2.30 −1.05 0.12 | 0.03 | −0.02 |
| Br54 | 2.58 | −0.99 −2.21 0.90 | 0.05 | 0.00 |
| Br74 | 2.63 | 1.15 2.33 −0.39 | 0.05 | 0.00 |
| Al14 | 2.96 | 0.65 2.17 1.91 | 0.06 | 0.00 |
| Ga31 | 3.04 | −0.40 −0.95 2.86 | 0.06 | 0.00 |
| Cr24 | 3.65 | 2.30 −1.66 −2.29 | 0.02 | 2.79 |
| Ag98 | 3.99 | −3.00 1.60 2.08 | 0.09 | −0.03 |
| Br77 | 4.54 | −1.02 3.56 2.62 | 0.06 | −0.01 |
| Br95 | 4.57 | 1.20 −3.96 −1.93 | 0.02 | −0.03 |
| Br59 | 4.58 | −3.13 −2.64 −2.05 | 0.03 | −0.05 |

These pairs are much closer than any of their kind in the perfect crystal: Al–Al at 2.96 Å.

VASP's levels round the last filled one were these, in eV.

```
 spin component 1
 k-point     1 :       0.2720   -0.2300    0.2920
  band No.  band energies     occupation
    400      -0.2199      1.00000
    401      -0.2003      1.00000
    402      -0.1965      1.00000
    403      -0.1551      1.00000
    404      -0.1017      0.99420
    405      -0.0675      0.54229
    406       2.0035      0.00000
    407       2.0225      0.00000
    408       2.0487      0.00000
    409       2.5828      0.00000
    410       2.5958      0.00000
    411       2.6123      0.00000
 spin component 2
 k-point     1 :       0.2720   -0.2300    0.2920
  band No.  band energies     occupation
    402      -0.2240      1.00000
    403      -0.1996      1.00000
    404      -0.1785      1.00000
    405      -0.1685      1.00000
    406      -0.1458      1.00000
    407      -0.0956      0.98171
    408      -0.0654      0.48180
    409       2.0119      0.00000
    410       2.0264      0.00000
    411       2.0446      0.00000
    412       2.0647      0.00000
    413       2.5807      0.00000
```

The mean potential at the atoms differs from the perfect cell's so that +0.037 eV is added to each, and the perfect cell's highest filled level, −0.016 eV, is taken away. The shares are from VASP's projections on the atoms.

| Spin | Band | Level (eV) | Filling | Atoms spanned | Largest shares |
|---|---|---|---|---|---|
| up | 405 | −0.02 | 0.54 | 14 | Ag103 12%, Ag102 11%, Ag99 11% |
| up | 406 | 2.06 | 0.00 | 3.3 | Cr24 51%, Cr18 19%, Br65 6% |
| down | 407 | −0.04 | 0.98 | 14.2 | Ag104 12%, Ag100 12%, Ag97 11% |
| down | 408 | −0.01 | 0.48 | 14.5 | Ag97 11%, Ag101 11%, Ag100 11% |

The orbital that holds the hole, or part of it, spans 14 atoms and lies near the valence band's edge, so the hole has gone to the band. From this start the defect doesn't localise that carrier, so this isn't counted as a charge state of its own. The carrier is taken as free, which leaves out any weaker binding.

##### Charge 0

VASP printed this energy after each step of the relaxation, in eV, and then these last iterations.

```
   1 F= -.14128982E+04 E0= -.14128982E+04  d E =-.877483E-13  mag=    -3.0000
   1 F= -.14141203E+04 E0= -.14141203E+04  d E =-.141412E+04  mag=    -3.0002
   2 F= -.14145189E+04 E0= -.14145189E+04  d E =-.141452E+04  mag=    -3.0000
   3 F= -.14145996E+04 E0= -.14145996E+04  d E =-.141460E+04  mag=    -3.0000
   4 F= -.14146207E+04 E0= -.14146207E+04  d E =-.141462E+04  mag=    -3.0002
   5 F= -.14146300E+04 E0= -.14146300E+04  d E =-.141463E+04  mag=    -3.0001
   6 F= -.14146344E+04 E0= -.14146344E+04  d E =-.141463E+04  mag=    -3.0000
   7 F= -.14146389E+04 E0= -.14146389E+04  d E =-.141464E+04  mag=    -3.0000
   8 F= -.14146398E+04 E0= -.14146398E+04  d E =-.141464E+04  mag=    -3.0001
   9 F= -.14146403E+04 E0= -.14146403E+04  d E =-.141464E+04  mag=    -2.9999
  10 F= -.14146408E+04 E0= -.14146408E+04  d E =-.141464E+04  mag=    -3.0000
  11 F= -.14146414E+04 E0= -.14146414E+04  d E =-.141464E+04  mag=    -3.0000
  12 F= -.14146414E+04 E0= -.14146414E+04  d E =-.141464E+04  mag=    -3.0000
  13 F= -.14146419E+04 E0= -.14146419E+04  d E =-.141464E+04  mag=    -3.0000
  14 F= -.14146421E+04 E0= -.14146421E+04  d E =-.141464E+04  mag=    -3.0000
   1 F= -.14146426E+04 E0= -.14146426E+04  d E =-.491101E-63  mag=    -3.0000

       N       E                     dE             d eps       ncg     rms          rms(c)
...
DAV:   4    -0.141464117900E+04    0.23671E-01   -0.96993E-02  2368   0.110E+00    0.285E-01
DAV:   5    -0.141464405386E+04   -0.28749E-02   -0.36249E-02  2304   0.471E-01    0.386E-01
DAV:   6    -0.141464396160E+04    0.92261E-04   -0.40771E-03  2672   0.208E-01    0.257E-01
DAV:   7    -0.141464349855E+04    0.46304E-03   -0.70027E-04  1096   0.973E-02    0.195E-01
DAV:   8    -0.141464263153E+04    0.86702E-03   -0.24034E-03  2016   0.207E-01    0.870E-02
DAV:   9    -0.141464260437E+04    0.27164E-04   -0.15082E-03  1848   0.865E-02
   1 F= -.14146426E+04 E0= -.14146426E+04  d E =-.491101E-63  mag=    -3.0000

  free  energy   TOTEN  =     -1414.64260437 eV
  energy  without entropy=    -1414.64260437  energy(sigma->0) =    -1414.64260437
```

At this charge every ion could keep its nominal one. It started from PET-MAD's structure, slightly shaken. In 16 steps F fell by 1.74 eV, E0 ended at −1414.6426 eV, and the largest force ended at 0.028 eV/Å. The cell's moment is −3.00 μB, against 0.00 without the defect. The relaxation and the second sampling of k took 143 min of wall time on 16 CPU cores.

Its atoms are O 1 to 8, Al 9 to 17, Cr 18 to 24, Ga 25 to 32, Br 33 to 96 and Ag 97 to 104. These are the relaxed atoms nearest to the defect, and any others that moved far, with the moments that VASP found in their spheres.

| Atom | From the defect (Å) | Offset x, y, z (Å) | Moved (Å) | Moment (μB) |
|---|---|---|---|---|
| Al15 (the defect's) | 0.00 | 0.00 0.00 0.00 | 0.07 | 0.00 |
| O6 | 1.84 | 0.16 0.49 1.77 | 0.09 | 0.00 |
| Br46 | 2.43 | −2.21 0.96 −0.31 | 0.00 | 0.00 |
| Br71 | 2.46 | 0.00 −0.60 −2.38 | 0.10 | −0.03 |
| Br84 | 2.54 | 2.31 −1.05 0.12 | 0.06 | −0.01 |
| Br54 | 2.58 | −0.97 −2.21 0.92 | 0.04 | 0.00 |
| Br74 | 2.63 | 1.16 2.33 −0.39 | 0.05 | 0.00 |
| Al14 | 2.97 | 0.68 2.17 1.91 | 0.02 | 0.00 |
| Ga31 | 3.04 | −0.36 −0.95 2.87 | 0.02 | 0.00 |
| Cr24 | 3.66 | 2.31 −1.68 −2.30 | 0.05 | 2.80 |
| Ag98 | 3.96 | −2.95 1.57 2.12 | 0.03 | 0.00 |
| Br77 | 4.55 | −0.97 3.56 2.66 | 0.07 | 0.00 |
| Br95 | 4.59 | 1.21 −3.98 −1.94 | 0.04 | −0.03 |
| Br59 | 4.59 | −3.10 −2.67 −2.08 | 0.02 | −0.03 |

These pairs are much closer than any of their kind in the perfect crystal: Al–Al at 2.97 Å.

VASP's levels round the last filled one were these, in eV.

```
 spin component 1
 k-point     1 :       0.2720   -0.2300    0.2920
  band No.  band energies     occupation
    400      -0.1429      1.00000
    401      -0.1220      1.00000
    402      -0.1119      1.00000
    403      -0.0785      1.00000
    404      -0.0594      1.00000
    405      -0.0319      1.00000
    406       2.0055      0.00000
    407       2.0212      0.00000
    408       2.0466      0.00000
    409       2.5832      0.00000
    410       2.6019      0.00000
    411       2.6088      0.00000
 spin component 2
 k-point     1 :       0.2720   -0.2300    0.2920
  band No.  band energies     occupation
    403      -0.1231      1.00000
    404      -0.1157      1.00000
    405      -0.0887      1.00000
    406      -0.0809      1.00000
    407      -0.0477      1.00000
    408      -0.0197      1.00000
    409       2.0109      0.00000
    410       2.0263      0.00000
    411       2.0461      0.00000
    412       2.0673      0.00000
    413       2.5922      0.00000
    414       2.6089      0.00000
```

The mean potential at the atoms differs from the perfect cell's so that +0.011 eV is added to each, and the perfect cell's highest filled level, −0.016 eV, is taken away. The shares are from VASP's projections on the atoms.

| Spin | Band | Level (eV) | Filling | Atoms spanned | Largest shares |
|---|---|---|---|---|---|
| up | 405 | 0.00 | 1.00 | 12.6 | Ag103 17%, Ag102 13%, Br91 9% |
| up | 406 | 2.03 | 0.00 | 4.8 | Cr18 33%, Cr24 28%, Cr21 12% |
| down | 408 | 0.01 | 1.00 | 14 | Ag97 14%, Ag101 13%, Ag104 9% |
| down | 409 | 2.04 | 0.00 | 6 | Cr23 31%, Cr22 18%, Cr20 14% |

E_defect − E_perfect = −1414.6426 − (−1420.4327) = 5.790 eV.

With the second sampling of k the same atoms gave this.

```
   1 F= -.14146423E+04 E0= -.14146423E+04  d E =-.226856E-28  mag=    -3.0002
```

There the difference is −1414.6423 − (−1420.4321) = 5.790 eV. The error bar is √(0.000² + 0.001²), which is rounded to 0.01 eV.

Against the pure elements, with E_F = 0, E_f = 5.790 − (−6.668) + (−12.004) = 0.45 ± 0.01 eV. It becomes 0.45 − (−4.91) + (−5.72) = −0.36 eV when O-rich and 0.45 − (−2.08) + (−2.89) = −0.36 eV when O-poor.

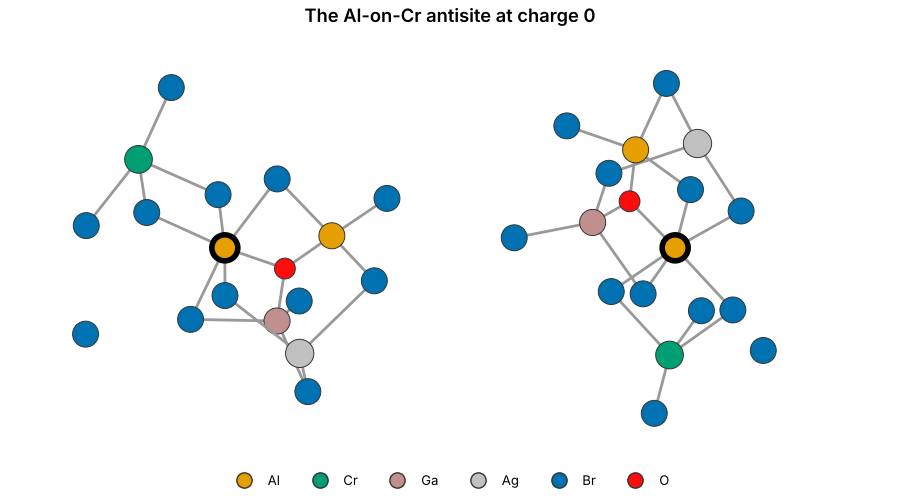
The relaxed atoms within 4.9 Å of the Al-on-Cr antisite at charge 0, in two views. The defect's own atom has a thick black ring. No atom here has moved over 0.1 Å.

#### The Al-on-Ga antisite, on site Ga1

##### Charge +1

VASP printed this energy after each step of the relaxation, in eV, and then these last iterations.

```
   1 F= -.14155651E+04 E0= -.14155585E+04  d E =-.132593E-01  mag=     0.0075
   1 F= -.14174728E+04 E0= -.14174663E+04  d E =-.141747E+04  mag=     0.0152
   2 F= -.14177583E+04 E0= -.14177520E+04  d E =-.141776E+04  mag=    -0.0320
   3 F= -.14177972E+04 E0= -.14177910E+04  d E =-.141780E+04  mag=    -0.0568
   4 F= -.14178104E+04 E0= -.14178042E+04  d E =-.141781E+04  mag=    -0.0625
   5 F= -.14178166E+04 E0= -.14178104E+04  d E =-.141782E+04  mag=    -0.0511
   6 F= -.14178176E+04 E0= -.14178113E+04  d E =-.141782E+04  mag=    -0.0430
   7 F= -.14178179E+04 E0= -.14178116E+04  d E =-.141782E+04  mag=    -0.0423
   8 F= -.14178184E+04 E0= -.14178121E+04  d E =-.141782E+04  mag=    -0.0444
   9 F= -.14178184E+04 E0= -.14178121E+04  d E =-.141782E+04  mag=    -0.0442
  10 F= -.14178191E+04 E0= -.14178128E+04  d E =-.141782E+04  mag=    -0.0449
   1 F= -.14178188E+04 E0= -.14178126E+04  d E =-.125293E-01  mag=    -0.0485

       N       E                     dE             d eps       ncg     rms          rms(c)
...
DAV:   6    -0.141781894326E+04    0.42967E-02   -0.21075E-02  2808   0.586E-01    0.356E-01
DAV:   7    -0.141781945269E+04   -0.50943E-03   -0.14413E-02  2616   0.266E-01    0.277E-01
DAV:   8    -0.141781944498E+04    0.77030E-05   -0.25233E-03  1784   0.129E-01    0.217E-01
DAV:   9    -0.141781919012E+04    0.25486E-03   -0.62008E-04   992   0.101E-01    0.146E-01
DAV:  10    -0.141781890347E+04    0.28665E-03   -0.13139E-03  1560   0.134E-01    0.870E-02
DAV:  11    -0.141781884418E+04    0.59287E-04   -0.54661E-04   936   0.982E-02
   1 F= -.14178188E+04 E0= -.14178126E+04  d E =-.125293E-01  mag=    -0.0485

  free  energy   TOTEN  =     -1417.81884418 eV
  energy  without entropy=    -1417.80631483  energy(sigma->0) =    -1417.81257951
```

It started from the perfect crystal's positions, with the bonds round one or two ions bent to hold the extra charge, slightly shaken. In 12 steps F fell by 2.25 eV, E0 ended at −1417.8126 eV, and the largest force ended at 0.045 eV/Å. The cell's moment is −0.05 μB, against 0.00 without the defect. The relaxation and the second sampling of k took 161 min of wall time on 16 CPU cores.

Its atoms are O 1 to 8, Al 9 to 17, Cr 18 to 25, Ga 26 to 32, Br 33 to 96 and Ag 97 to 104. These are the relaxed atoms nearest to the defect, and any others that moved far, with the moments that VASP found in their spheres.

| Atom | From the defect (Å) | Offset x, y, z (Å) | Moved (Å) | Moment (μB) |
|---|---|---|---|---|
| Al15 (the defect's) | 0.00 | 0.00 0.00 0.00 | 0.08 | 0.00 |
| O8 | 1.76 | 0.53 1.38 −0.95 | 0.03 | 0.00 |
| Br67 | 2.25 | 1.64 −0.95 1.21 | 0.08 | 0.00 |
| Br66 | 2.30 | −1.96 0.47 1.11 | 0.06 | 0.00 |
| Br70 | 2.39 | −0.58 −1.29 −1.93 | 0.02 | 0.03 |
| Cr24 | 3.03 | 0.41 0.87 −2.88 | 0.01 | −2.80 |
| Al17 | 3.35 | 1.01 3.06 −0.91 | 0.02 | 0.00 |
| Ag104 | 3.67 | −2.63 2.45 −0.72 | 0.06 | 0.04 |
| Br68 | 3.86 | 2.71 −0.19 −2.74 | 0.01 | 0.04 |
| Br94 | 4.08 | −1.86 1.85 −3.13 | 0.01 | 0.05 |
| Br37 | 4.17 | 1.02 2.29 3.33 | 0.07 | 0.00 |
| Br73 | 4.43 | 0.03 −4.42 0.33 | 0.03 | 0.00 |
| Br93 | 4.52 | −0.67 4.46 −0.24 | 0.05 | 0.01 |
| Br89 | 4.57 | 2.89 3.52 0.33 | 0.03 | 0.00 |

VASP's levels round the last filled one were these, in eV.

```
 spin component 1
 k-point     1 :       0.2720   -0.2300    0.2920
  band No.  band energies     occupation
    401      -0.2138      1.00000
    402      -0.1893      1.00000
    403      -0.1763      1.00000
    404      -0.1668      1.00000
    405      -0.1316      1.00000
    406      -0.0800      0.98312
    407      -0.0498      0.49341
    408       2.0185      0.00000
    409       2.0333      0.00000
    410       2.0502      0.00000
    411       2.0697      0.00000
    412       2.5884      0.00000
 spin component 2
 k-point     1 :       0.2720   -0.2300    0.2920
  band No.  band energies     occupation
    402      -0.1896      1.00000
    403      -0.1814      1.00000
    404      -0.1653      1.00000
    405      -0.1345      1.00000
    406      -0.0790      0.97991
    407      -0.0516      0.54356
    408       1.9863      0.00000
    409       2.0236      0.00000
    410       2.0404      0.00000
    411       2.0662      0.00000
    412       2.5144      0.00000
    413       2.5948      0.00000
```

The mean potential at the atoms differs from the perfect cell's so that +0.021 eV is added to each, and the perfect cell's highest filled level, −0.016 eV, is taken away. The shares are from VASP's projections on the atoms.

| Spin | Band | Level (eV) | Filling | Atoms spanned | Largest shares |
|---|---|---|---|---|---|
| up | 406 | −0.04 | 0.98 | 14.2 | Ag99 12%, Ag98 12%, Ag102 12% |
| up | 407 | −0.01 | 0.49 | 14.4 | Ag99 12%, Ag98 11%, Ag103 11% |
| down | 407 | −0.02 | 0.54 | 14.3 | Ag101 11%, Ag97 11%, Ag100 11% |
| down | 408 | 2.02 | 0.00 | 2.6 | Cr24 60%, Cr23 10%, Br70 7% |

The orbital that holds the hole, or part of it, spans 14.3 atoms and lies near the valence band's edge, so the hole has gone to the band. From this start the defect doesn't localise that carrier, so this isn't counted as a charge state of its own. The carrier is taken as free, which leaves out any weaker binding.

##### Charge 0

VASP printed this energy after each step of the relaxation, in eV, and then these last iterations.

```
   1 F= -.14177550E+04 E0= -.14177550E+04  d E =-.784779E-24  mag=     0.0000
   1 F= -.14178170E+04 E0= -.14178170E+04  d E =-.141782E+04  mag=     0.0000
   2 F= -.14178359E+04 E0= -.14178359E+04  d E =-.141784E+04  mag=     0.0000
   3 F= -.14178379E+04 E0= -.14178379E+04  d E =-.141784E+04  mag=    -0.0000
   4 F= -.14178392E+04 E0= -.14178392E+04  d E =-.141784E+04  mag=     0.0000
   5 F= -.14178391E+04 E0= -.14178391E+04  d E =-.141784E+04  mag=     0.0000
   6 F= -.14178397E+04 E0= -.14178397E+04  d E =-.141784E+04  mag=     0.0000
   1 F= -.14178399E+04 E0= -.14178399E+04  d E =-.106829E-30  mag=     0.0000

       N       E                     dE             d eps       ncg     rms          rms(c)
...
DAV:   4    -0.141783793044E+04    0.23309E-01   -0.11235E-01  2432   0.111E+00    0.335E-01
DAV:   5    -0.141784088960E+04   -0.29592E-02   -0.32144E-02  2280   0.466E-01    0.441E-01
DAV:   6    -0.141784087503E+04    0.14562E-04   -0.47049E-03  2688   0.220E-01    0.261E-01
DAV:   7    -0.141784058547E+04    0.28957E-03   -0.72652E-04  1088   0.961E-02    0.209E-01
DAV:   8    -0.141783989890E+04    0.68657E-03   -0.17744E-03  1936   0.173E-01    0.881E-02
DAV:   9    -0.141783986662E+04    0.32282E-04   -0.11349E-03  1512   0.820E-02
   1 F= -.14178399E+04 E0= -.14178399E+04  d E =-.106829E-30  mag=     0.0000

  free  energy   TOTEN  =     -1417.83986662 eV
  energy  without entropy=    -1417.83986662  energy(sigma->0) =    -1417.83986662
```

At this charge every ion could keep its nominal one. It started from PET-MAD's structure, slightly shaken. In 8 steps F fell by 0.08 eV, E0 ended at −1417.8399 eV, and the largest force ended at 0.024 eV/Å. The cell's moment is 0.00 μB, against 0.00 without the defect. The relaxation and the second sampling of k took 49 min of wall time on 16 CPU cores.

Its atoms are O 1 to 8, Al 9 to 17, Cr 18 to 25, Ga 26 to 32, Br 33 to 96 and Ag 97 to 104. These are the relaxed atoms nearest to the defect, and any others that moved far, with the moments that VASP found in their spheres.

| Atom | From the defect (Å) | Offset x, y, z (Å) | Moved (Å) | Moment (μB) |
|---|---|---|---|---|
| Al15 (the defect's) | 0.00 | 0.00 0.00 0.00 | 0.08 | 0.00 |
| O8 | 1.76 | 0.51 1.39 −0.95 | 0.03 | 0.00 |
| Br67 | 2.25 | 1.65 −0.95 1.19 | 0.06 | 0.00 |
| Br66 | 2.30 | −1.94 0.45 1.14 | 0.06 | 0.00 |
| Br70 | 2.39 | −0.60 −1.28 −1.93 | 0.02 | 0.03 |
| Cr24 | 3.03 | 0.39 0.87 −2.88 | 0.01 | −2.80 |
| Al17 | 3.35 | 1.00 3.07 −0.91 | 0.01 | 0.00 |
| Ag104 | 3.62 | −2.62 2.41 −0.70 | 0.03 | 0.00 |
| Br68 | 3.85 | 2.70 −0.19 −2.74 | 0.00 | 0.04 |
| Br94 | 4.10 | −1.87 1.86 −3.14 | 0.01 | 0.03 |
| Br37 | 4.13 | 0.98 2.31 3.28 | 0.02 | 0.00 |
| Br73 | 4.45 | 0.03 −4.44 0.31 | 0.01 | 0.00 |
| Br93 | 4.53 | −0.66 4.48 −0.23 | 0.01 | 0.00 |
| Br89 | 4.56 | 2.90 3.51 0.31 | 0.01 | 0.00 |

VASP's levels round the last filled one were these, in eV.

```
 spin component 1
 k-point     1 :       0.2720   -0.2300    0.2920
  band No.  band energies     occupation
    402      -0.1121      1.00000
    403      -0.1076      1.00000
    404      -0.0781      1.00000
    405      -0.0764      1.00000
    406      -0.0375      1.00000
    407      -0.0069      1.00000
    408       2.0212      0.00000
    409       2.0365      0.00000
    410       2.0557      0.00000
    411       2.0757      0.00000
    412       2.5999      0.00000
    413       2.6150      0.00000
 spin component 2
 k-point     1 :       0.2720   -0.2300    0.2920
  band No.  band energies     occupation
    402      -0.1139      1.00000
    403      -0.1048      1.00000
    404      -0.0901      1.00000
    405      -0.0652      1.00000
    406      -0.0442      1.00000
    407      -0.0180      1.00000
    408       1.9913      0.00000
    409       2.0320      0.00000
    410       2.0460      0.00000
    411       2.0730      0.00000
    412       2.5217      0.00000
    413       2.6013      0.00000
```

The mean potential at the atoms differs from the perfect cell's so that −0.005 eV is added to each, and the perfect cell's highest filled level, −0.016 eV, is taken away. The shares are from VASP's projections on the atoms.

| Spin | Band | Level (eV) | Filling | Atoms spanned | Largest shares |
|---|---|---|---|---|---|
| up | 407 | 0.00 | 1.00 | 12 | Ag99 17%, Ag103 16%, Br59 8% |
| up | 408 | 2.03 | 0.00 | 6.7 | Cr22 24%, Cr25 21%, Cr18 18% |
| down | 407 | −0.01 | 1.00 | 15.3 | Ag100 14%, Ag104 10%, Ag97 10% |
| down | 408 | 2.00 | 0.00 | 2.5 | Cr24 62%, Cr23 8%, Br70 7% |

E_defect − E_perfect = −1417.8399 − (−1420.4327) = 2.593 eV.

With the second sampling of k the same atoms gave this.

```
   1 F= -.14178394E+04 E0= -.14178394E+04  d E =-.397849E-27  mag=    -0.0001
```

There the difference is −1417.8394 − (−1420.4321) = 2.593 eV. The error bar is √(0.000² + 0.001²), which is rounded to 0.01 eV.

Against the pure elements, with E_F = 0, E_f = 2.593 − (−6.668) + (−11.032) = −1.77 ± 0.01 eV. It becomes −1.77 − (−4.91) + (−3.58) = −0.45 eV when O-rich and −1.77 − (−2.08) + (−0.73) = −0.42 eV when O-poor.

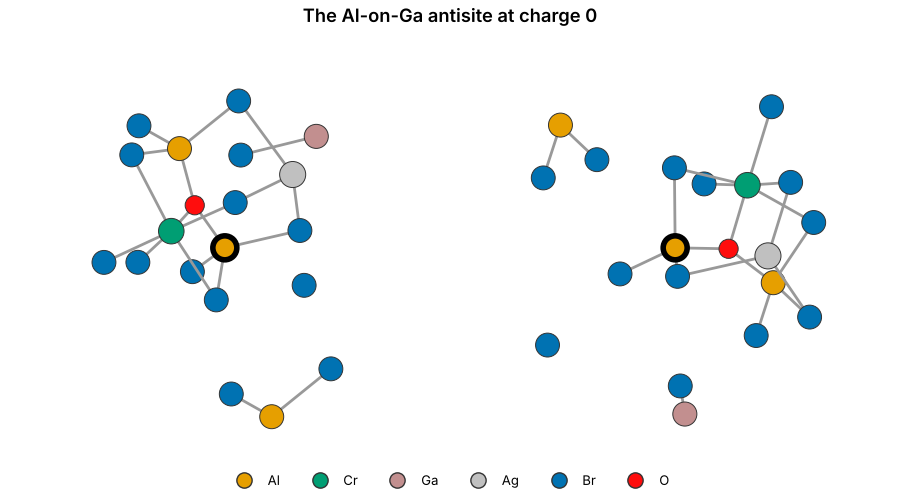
The relaxed atoms within 5.4 Å of the Al-on-Ga antisite at charge 0, in two views. The defect's own atom has a thick black ring. No atom here has moved over 0.1 Å.

#### The Al-on-Ag antisite, on site Ag1

##### Charge +2

VASP printed this energy after each step of the relaxation, in eV, and then these last iterations.

```
   1 F= -.14070811E+04 E0= -.14070794E+04  d E =-.349921E-02  mag=    -0.0000
   1 F= -.14085771E+04 E0= -.14085771E+04  d E =-.140858E+04  mag=     0.0000
   2 F= -.14090071E+04 E0= -.14090071E+04  d E =-.140901E+04  mag=    -0.0000
   3 F= -.14091600E+04 E0= -.14091600E+04  d E =-.140916E+04  mag=     0.0000
   4 F= -.14092094E+04 E0= -.14092094E+04  d E =-.140921E+04  mag=     0.0000
   5 F= -.14092687E+04 E0= -.14092687E+04  d E =-.140927E+04  mag=     0.0000
   6 F= -.14092786E+04 E0= -.14092786E+04  d E =-.140928E+04  mag=     0.0000
   7 F= -.14092912E+04 E0= -.14092912E+04  d E =-.140929E+04  mag=     0.0000
   8 F= -.14092558E+04 E0= -.14092558E+04  d E =-.140926E+04  mag=    -0.0000
   9 F= -.14093019E+04 E0= -.14093019E+04  d E =-.140930E+04  mag=     0.0000
  10 F= -.14092918E+04 E0= -.14092918E+04  d E =-.140929E+04  mag=    -0.0000
  11 F= -.14093065E+04 E0= -.14093065E+04  d E =-.140931E+04  mag=    -0.0000
  12 F= -.14092914E+04 E0= -.14092914E+04  d E =-.140929E+04  mag=    -0.0000
  13 F= -.14093096E+04 E0= -.14093096E+04  d E =-.140931E+04  mag=    -0.0000
  14 F= -.14092973E+04 E0= -.14092973E+04  d E =-.140930E+04  mag=    -0.0000
  15 F= -.14093117E+04 E0= -.14093117E+04  d E =-.140931E+04  mag=    -0.0000
  16 F= -.14093088E+04 E0= -.14093088E+04  d E =-.140931E+04  mag=    -0.0000
  17 F= -.14093162E+04 E0= -.14093162E+04  d E =-.140932E+04  mag=     0.0000
  18 F= -.14092965E+04 E0= -.14092965E+04  d E =-.140930E+04  mag=    -0.0000
  19 F= -.14093190E+04 E0= -.14093190E+04  d E =-.140932E+04  mag=    -0.0000
  20 F= -.14093111E+04 E0= -.14093111E+04  d E =-.140931E+04  mag=    -0.0000
  21 F= -.14093212E+04 E0= -.14093212E+04  d E =-.140932E+04  mag=    -0.0000
  22 F= -.14093099E+04 E0= -.14093099E+04  d E =-.140931E+04  mag=    -0.0000
  23 F= -.14093222E+04 E0= -.14093222E+04  d E =-.140932E+04  mag=    -0.0000
  24 F= -.14093144E+04 E0= -.14093144E+04  d E =-.140931E+04  mag=    -0.0000
  25 F= -.14093244E+04 E0= -.14093244E+04  d E =-.140932E+04  mag=    -0.0000
  26 F= -.14093176E+04 E0= -.14093176E+04  d E =-.140932E+04  mag=    -0.0000
   1 F= -.14093193E+04 E0= -.14093193E+04  d E =-.227478E-19  mag=    -0.0000

       N       E                     dE             d eps       ncg     rms          rms(c)
DAV:   1    -0.140931925715E+04   -0.14093E+04   -0.20802E-04   888   0.398E-02    0.347E-02
DAV:   2    -0.140931926353E+04   -0.63802E-05   -0.53706E-05   864   0.400E-02    0.249E-02
DAV:   3    -0.140931926590E+04   -0.23681E-05   -0.27657E-05   864   0.229E-02
   1 F= -.14093193E+04 E0= -.14093193E+04  d E =-.227478E-19  mag=    -0.0000

  free  energy   TOTEN  =     -1409.31926590 eV
  energy  without entropy=    -1409.31926590  energy(sigma->0) =    -1409.31926590
```

At this charge every ion could keep its nominal one. It started from the perfect crystal's positions, slightly shaken. In 28 steps F fell by 2.24 eV, E0 ended at −1409.3193 eV, and the largest force ended at 0.124 eV/Å. The cell's moment is 0.00 μB, against 0.00 without the defect. The relaxation and the second sampling of k took 220 min of wall time on 16 CPU cores.

Its atoms are O 1 to 8, Al 9 to 17, Cr 18 to 25, Ga 26 to 33, Br 34 to 97 and Ag 98 to 104. These are the relaxed atoms nearest to the defect, and any others that moved far, with the moments that VASP found in their spheres.

| Atom | From the defect (Å) | Offset x, y, z (Å) | Moved (Å) | Moment (μB) |
|---|---|---|---|---|
| Al15 (the defect's) | 0.00 | 0.00 0.00 0.00 | 0.30 | 0.00 |
| Br76 | 2.31 | −0.20 0.53 2.24 | 0.44 | 0.02 |
| Br77 | 2.35 | 2.05 −0.93 −0.68 | 0.47 | 0.00 |
| Br86 | 2.36 | −0.22 1.84 −1.46 | 0.31 | 0.00 |
| Br49 | 2.39 | −1.54 −1.76 −0.49 | 0.38 | 0.00 |
| O1 | 3.04 | −2.81 1.08 0.38 | 0.08 | 0.00 |
| Al9 | 3.54 | −3.48 −0.53 0.32 | 0.18 | 0.00 |
| Ga29 | 3.60 | −2.38 2.65 −0.54 | 0.19 | 0.00 |
| Cr19 | 3.89 | −2.71 1.57 2.31 | 0.02 | −2.82 |
| Br52 | 4.00 | 0.37 −1.23 −3.79 | 0.06 | 0.00 |
| Al13 | 4.28 | 4.22 −0.57 0.48 | 0.20 | 0.00 |
| Br82 | 4.39 | −1.72 3.76 1.46 | 0.08 | 0.03 |
| Br88 | 4.44 | 2.70 2.77 2.17 | 0.16 | 0.04 |
| Br48 | 4.55 | −3.62 −0.80 2.64 | 0.22 | 0.03 |
| Br81 | 5.94 | 5.55 −2.06 −0.56 | 0.52 | 0.00 |
| Ag98 | 7.67 | 7.67 −0.18 −0.03 | 0.38 | 0.00 |

VASP's levels round the last filled one were these, in eV.

```
 spin component 1
 k-point     1 :       0.2720   -0.2300    0.2920
  band No.  band energies     occupation
    402       0.0494      1.00000
    403       0.1086      1.00000
    404       0.1128      1.00000
    405       0.1488      1.00000
    406       0.1626      1.00000
    407       0.2262      1.00000
    408       2.1868      0.00000
    409       2.2079      0.00000
    410       2.2326      0.00000
    411       2.2562      0.00000
    412       2.7792      0.00000
    413       2.8029      0.00000
 spin component 2
 k-point     1 :       0.2720   -0.2300    0.2920
  band No.  band energies     occupation
    402       0.0084      1.00000
    403       0.0537      1.00000
    404       0.0942      1.00000
    405       0.1026      1.00000
    406       0.1544      1.00000
    407       0.1785      1.00000
    408       1.1811      0.00000
    409       1.7968      0.00000
    410       1.9373      0.00000
    411       2.0402      0.00000
    412       2.1850      0.00000
    413       2.5274      0.00000
```

The mean potential at the atoms differs from the perfect cell's so that +0.019 eV is added to each, and the perfect cell's highest filled level, −0.016 eV, is taken away. The shares are from VASP's projections on the atoms.

| Spin | Band | Level (eV) | Filling | Atoms spanned | Largest shares |
|---|---|---|---|---|---|
| up | 403 | 0.14 | 1.00 | 6.7 | Ag101 28%, Ag104 21%, Br63 8% |
| up | 404 | 0.15 | 1.00 | 11.4 | Br60 21%, Br92 11%, Ag100 11% |
| up | 405 | 0.18 | 1.00 | 8 | Ag100 25%, Br60 16%, Ag103 15% |
| up | 406 | 0.20 | 1.00 | 8 | Ag102 24%, Ag99 19%, Br79 11% |
| up | 407 | 0.26 | 1.00 | 7 | Ag103 27%, Ag100 19%, Br92 11% |
| up | 408 | 2.22 | 0.00 | 2.9 | Cr18 56%, Cr25 10%, Br87 6% |
| down | 404 | 0.13 | 1.00 | 9.3 | Ag100 24%, Br60 13%, Ag103 13% |
| down | 405 | 0.14 | 1.00 | 9 | Ag102 22%, Ag99 19%, Br79 9% |
| down | 406 | 0.19 | 1.00 | 10.6 | Ag101 22%, Ag104 14%, Ag103 9% |
| down | 407 | 0.21 | 1.00 | 11.4 | Ag103 20%, Ag100 14%, Ag101 9% |
| down | 408 | 1.22 | 0.00 | 1.9 | Cr19 71%, Br56 10%, Br82 6% |
| down | 409 | 1.83 | 0.00 | 1.9 | Cr19 72%, Br37 8%, O1 5% |

VASP's potentials at the atoms were these, in eV.

```
       1 -79.4185       2 -78.2720       3 -78.2064       4 -78.3687       5 -78.6247
       6 -78.2593       7 -78.2489       8 -78.2644       9 -83.6073      10 -82.3887
      11 -82.3183      12 -82.4087      13 -83.2011      14 -82.4244      15 -84.6548
      16 -82.3533      17 -82.3591      18-160.9977      19-161.9083      20-161.2130
      21-160.9507      22-161.0062      23-161.2569      24-161.0578      25-160.9904
      26 -74.1476      27 -74.1176      28 -74.2529      29 -75.2792      30 -74.1269
      31 -74.1419      32 -74.1575      33 -74.3566      34 -69.3846      35 -69.1211
      36 -68.6499      37 -69.5120      38 -69.1360      39 -69.4597      40 -69.0030
      41 -68.6912      42 -69.1933      43 -69.4057      44 -68.7728      45 -69.8951
      46 -68.8500      47 -68.5284      48 -70.3202      49 -71.0089      50 -69.5889
      51 -69.1629      52 -68.9290      53 -68.9662      54 -69.3794      55 -69.3679
      56 -69.7771      57 -69.5925      58 -69.0865      59 -69.4537      60 -68.4426
      61 -69.0568      62 -68.8307      63 -68.7053      64 -69.3098      65 -68.7831
      66 -69.4160      67 -69.0938      68 -68.6624      69 -69.1323      70 -69.1047
      71 -69.4034      72 -69.0085      73 -68.7606      74 -69.1957      75 -69.4695
      76 -70.5431      77 -70.8873      78 -68.8857      79 -68.5641      80 -69.8809
      81 -69.5063      82 -70.3681      83 -69.2870      84 -68.7274      85 -69.0143
      86 -71.0316      87 -69.4612      88 -69.2606      89 -68.8534      90 -69.0969
      91 -69.3699      92 -68.5025      93 -69.1196      94 -68.8359      95 -68.6254
      96 -69.3515      97 -68.8500      98 -81.4129      99 -80.9980     100 -80.9300
     101 -81.0094     102 -81.0600     103 -80.9468     104 -80.9689
```

The point-charge model gives +1.218 eV for the images. Beyond 7.61 Å the 44 far atoms' potentials differ from the model's by +0.018 V, with a scatter of 0.072 V. So E_corr = 1.218 − (+2)(0.018) = +1.183 eV.

E_defect − E_perfect = −1409.3193 − (−1420.4327) = 11.113 eV.

With the second sampling of k the same atoms gave this.

```
   1 F= -.14093201E+04 E0= -.14093201E+04  d E =-.383271E-31  mag=    -0.0000
```

There the difference is −1409.3201 − (−1420.4321) = 11.112 eV. The error bar is √(0.002² + 0.145² + 0.011²), which is rounded to 0.15 eV.

Against the pure elements, with E_F = 0, E_f = 11.113 + (1.183) − (−6.668) + (−21.035) + (+2)(−0.006) = −2.08 ± 0.15 eV. It becomes −2.08 − (−4.91) + (−0.83) = 2.00 eV when O-rich and −2.08 − (−2.08) + (0.09) = 0.09 eV when O-poor.

##### Charge +1

VASP printed this energy after each step of the relaxation, in eV, and then these last iterations.

```
   1 F= -.14063641E+04 E0= -.14063641E+04  d E =-.446211E-15  mag=     0.9996
   1 F= -.14069103E+04 E0= -.14069103E+04  d E =-.140691E+04  mag=    -1.0006
   2 F= -.14075023E+04 E0= -.14075023E+04  d E =-.140750E+04  mag=    -0.9998
   3 F= -.14070230E+04 E0= -.14070230E+04  d E =-.140702E+04  mag=    -1.0057
   4 F= -.14076931E+04 E0= -.14076931E+04  d E =-.140769E+04  mag=    -0.9976
   5 F= -.14078866E+04 E0= -.14078866E+04  d E =-.140789E+04  mag=    -0.9994
   6 F= -.14080523E+04 E0= -.14080523E+04  d E =-.140805E+04  mag=    -0.9979
   7 F= -.14080837E+04 E0= -.14080837E+04  d E =-.140808E+04  mag=    -1.0005
   8 F= -.14082458E+04 E0= -.14082458E+04  d E =-.140825E+04  mag=    -1.0009
   9 F= -.14080767E+04 E0= -.14080767E+04  d E =-.140808E+04  mag=    -1.0008
  10 F= -.14083396E+04 E0= -.14083396E+04  d E =-.140834E+04  mag=    -0.9993
  11 F= -.14083285E+04 E0= -.14083285E+04  d E =-.140833E+04  mag=    -1.0008
  12 F= -.14083781E+04 E0= -.14083781E+04  d E =-.140838E+04  mag=    -1.0011
  13 F= -.14083805E+04 E0= -.14083805E+04  d E =-.140838E+04  mag=    -0.9993
  14 F= -.14083842E+04 E0= -.14083842E+04  d E =-.140838E+04  mag=    -1.0002
  15 F= -.14083869E+04 E0= -.14083869E+04  d E =-.140839E+04  mag=    -0.9996
  16 F= -.14083900E+04 E0= -.14083900E+04  d E =-.140839E+04  mag=    -0.9998
  17 F= -.14083917E+04 E0= -.14083917E+04  d E =-.140839E+04  mag=    -1.0001
   1 F= -.14083927E+04 E0= -.14083927E+04  d E =-.173113E-36  mag=    -1.0000

       N       E                     dE             d eps       ncg     rms          rms(c)
...
DAV:   7    -0.140839620177E+04    0.25826E-02   -0.11376E-02  2568   0.364E-01    0.644E-01
DAV:   8    -0.140839382926E+04    0.23725E-02   -0.95842E-03  2504   0.355E-01    0.206E-01
DAV:   9    -0.140839347705E+04    0.35221E-03   -0.50119E-03  2800   0.226E-01    0.162E-01
DAV:  10    -0.140839302244E+04    0.45461E-03   -0.13952E-03  1640   0.115E-01    0.101E-01
DAV:  11    -0.140839273177E+04    0.29067E-03   -0.93279E-04  1320   0.131E-01    0.615E-02
DAV:  12    -0.140839268425E+04    0.47522E-04   -0.17087E-03  1608   0.116E-01
   1 F= -.14083927E+04 E0= -.14083927E+04  d E =-.173113E-36  mag=    -1.0000

  free  energy   TOTEN  =     -1408.39268425 eV
  energy  without entropy=    -1408.39268425  energy(sigma->0) =    -1408.39268425
```

It has 1 electron more than the nominal charges would give. It started from the perfect crystal's positions, with the bonds round one or two ions bent to hold the extra charge, slightly shaken. In 19 steps F fell by 2.03 eV, E0 ended at −1408.3927 eV, and the largest force ended at 0.062 eV/Å. The cell's moment is −1.00 μB, against 0.00 without the defect. The relaxation and the second sampling of k took 114 min of wall time on 16 CPU cores.

Its atoms are O 1 to 8, Al 9 to 17, Cr 18 to 25, Ga 26 to 33, Br 34 to 97 and Ag 98 to 104. These are the relaxed atoms nearest to the defect, and any others that moved far, with the moments that VASP found in their spheres.

| Atom | From the defect (Å) | Offset x, y, z (Å) | Moved (Å) | Moment (μB) |
|---|---|---|---|---|
| Al15 (the defect's) | 0.00 | 0.00 0.00 0.00 | 0.28 | 0.00 |
| Br76 | 2.26 | −0.04 0.47 2.21 | 0.61 | 0.00 |
| Br86 | 2.35 | −0.24 1.81 −1.49 | 0.32 | 0.00 |
| Br49 | 2.38 | −1.56 −1.73 −0.51 | 0.39 | 0.00 |
| Br77 | 2.40 | 2.08 −0.93 −0.76 | 0.39 | 0.00 |
| O1 | 3.05 | −2.79 1.12 0.46 | 0.12 | 0.01 |
| Al9 | 3.53 | −3.47 −0.47 0.42 | 0.19 | 0.00 |
| Ga29 | 3.61 | −2.38 2.68 −0.43 | 0.25 | 0.00 |
| Cr19 | 4.00 | −2.72 1.64 2.44 | 0.13 | −3.46 |
| Br52 | 4.06 | 0.36 −1.25 −3.85 | 0.08 | 0.00 |
| Al13 | 4.26 | 4.20 −0.54 0.43 | 0.17 | 0.00 |
| Br82 | 4.43 | −1.55 3.92 1.35 | 0.27 | −0.01 |
| Br88 | 4.49 | 2.72 2.83 2.17 | 0.21 | 0.04 |
| Br48 | 4.63 | −3.68 −0.94 2.65 | 0.28 | −0.01 |
| Br81 | 5.99 | 5.61 −2.03 −0.53 | 0.43 | 0.00 |

VASP's levels round the last filled one were these, in eV.

```
 spin component 1
 k-point     1 :       0.2720   -0.2300    0.2920
  band No.  band energies     occupation
    402      -0.0195      1.00000
    403       0.0123      1.00000
    404       0.0438      1.00000
    405       0.0607      1.00000
    406       0.1106      1.00000
    407       0.1296      1.00000
    408       2.1063      0.00000
    409       2.1255      0.00000
    410       2.1493      0.00000
    411       2.1770      0.00000
    412       2.6914      0.00000
    413       2.7123      0.00000
 spin component 2
 k-point     1 :       0.2720   -0.2300    0.2920
  band No.  band energies     occupation
    403       0.0073      1.00000
    404       0.0500      1.00000
    405       0.0640      1.00000
    406       0.1070      1.00000
    407       0.1626      1.00000
    408       0.8761      1.00000
    409       1.9170      0.00000
    410       2.1197      0.00000
    411       2.2317      0.00000
    412       2.5149      0.00000
    413       2.6757      0.00000
    414       2.7837      0.00000
```

The mean potential at the atoms differs from the perfect cell's so that −0.027 eV is added to each, and the perfect cell's highest filled level, −0.016 eV, is taken away. The shares are from VASP's projections on the atoms.

| Spin | Band | Level (eV) | Filling | Atoms spanned | Largest shares |
|---|---|---|---|---|---|
| up | 407 | 0.12 | 1.00 | 10.9 | Ag101 20%, Ag103 14%, Ag100 10% |
| up | 408 | 2.09 | 0.00 | 3.7 | Cr18 48%, Cr25 15%, Cr22 6% |
| down | 407 | 0.15 | 1.00 | 5.4 | Ag101 36%, Br63 17%, Ag104 11% |
| down | 408 | 0.86 | 1.00 | 2 | Cr19 70%, Br56 11%, Br48 7% |
| down | 409 | 1.91 | 0.00 | 1.8 | Cr23 73%, Br50 9%, Br80 7% |

VASP's potentials at the atoms were these, in eV.

```
       1 -78.7325       2 -78.3766       3 -78.3099       4 -78.2236       5 -78.6378
       6 -78.3701       7 -78.3427       8 -78.3548       9 -83.0910      10 -82.4876
      11 -82.4298      12 -82.3657      13 -83.1733      14 -82.5304      15 -84.2502
      16 -82.4443      17 -82.4480      18-161.0912      19-158.7469      20-160.9668
      21-161.0506      22-161.0957      23-161.2767      24-161.1152      25-161.0813
      26 -74.1100      27 -74.2219      28 -74.3230      29 -74.7721      30 -74.2439
      31 -74.2521      32 -74.2895      33 -74.4118      34 -69.4602      35 -69.1185
      36 -68.6552      37 -68.8828      38 -69.2380      39 -69.3579      40 -69.1063
      41 -68.7858      42 -69.2757      43 -69.4909      44 -68.7956      45 -69.6967
      46 -68.9439      47 -68.6325      48 -69.4259      49 -70.6814      50 -69.6418
      51 -69.2811      52 -68.9735      53 -69.0915      54 -69.4277      55 -69.4940
      56 -68.7408      57 -69.2722      58 -69.1392      59 -69.3596      60 -68.5847
      61 -69.1802      62 -68.8537      63 -68.5122      64 -69.4309      65 -68.9017
      66 -69.5076      67 -69.2207      68 -68.7682      69 -69.1946      70 -69.2284
      71 -69.5033      72 -69.1298      73 -68.8567      74 -69.2891      75 -69.5517
      76 -69.8726      77 -70.7176      78 -69.0029      79 -68.6558      80 -69.8737
      81 -69.4313      82 -69.5199      83 -69.3287      84 -68.8472      85 -69.1076
      86 -70.6003      87 -69.5459      88 -69.2664      89 -68.9211      90 -69.1819
      91 -69.4611      92 -68.6039      93 -69.1578      94 -68.8967      95 -68.6737
      96 -69.4574      97 -68.9068      98 -81.3908      99 -81.1226     100 -81.0510
     101 -80.9944     102 -81.1509     103 -81.0606     104 -81.0617
```

The point-charge model gives +0.305 eV for the images. Beyond 7.61 Å the 44 far atoms' potentials differ from the model's by −0.023 V, with a scatter of 0.066 V. So E_corr = 0.305 − (+1)(−0.023) = +0.327 eV.

E_defect − E_perfect = −1408.3927 − (−1420.4327) = 12.040 eV.

With the second sampling of k the same atoms gave this.

```
   1 F= -.14083946E+04 E0= -.14083946E+04  d E =-.224827E-20  mag=    -1.0000
```

There the difference is −1408.3946 − (−1420.4321) = 12.038 eV. The error bar is √(0.003² + 0.066² + 0.003²), which is rounded to 0.07 eV.

Against the pure elements, with E_F = 0, E_f = 12.040 + (0.327) − (−6.668) + (−21.035) + (+1)(−0.006) = −2.01 ± 0.07 eV. It becomes −2.01 − (−4.91) + (−0.83) = 2.07 eV when O-rich and −2.01 − (−2.08) + (0.09) = 0.16 eV when O-poor.

##### Its transition levels

Its lowest states cross where E_F = (−2.01 − (−2.08))/1 = 0.08 eV, from +2 to +1. This leaves out charge 0, for which no run reached a usable energy, and which could add a level or replace one.

#### The Cr vacancy, on site Cr1

##### Charge 0

VASP printed this energy after each step of the relaxation, in eV, and then these last iterations.

```
   1 F= -.13975880E+04 E0= -.13975825E+04  d E =-.109026E-01  mag=    -3.2143
   1 F= -.13995646E+04 E0= -.13995625E+04  d E =-.139956E+04  mag=    -2.0006
   2 F= -.13996816E+04 E0= -.13996814E+04  d E =-.139968E+04  mag=    -1.9936
   3 F= -.13998753E+04 E0= -.13998751E+04  d E =-.139988E+04  mag=    -2.0024
   4 F= -.13999178E+04 E0= -.13999174E+04  d E =-.139992E+04  mag=    -1.9993
   5 F= -.14000778E+04 E0= -.14000777E+04  d E =-.140008E+04  mag=    -2.0002
   6 F= -.14000967E+04 E0= -.14000967E+04  d E =-.140010E+04  mag=    -2.0002
   7 F= -.14001134E+04 E0= -.14001134E+04  d E =-.140011E+04  mag=    -2.0003
   8 F= -.14001211E+04 E0= -.14001211E+04  d E =-.140012E+04  mag=    -2.0000
   9 F= -.14001273E+04 E0= -.14001273E+04  d E =-.140013E+04  mag=    -2.0004
  10 F= -.14001294E+04 E0= -.14001294E+04  d E =-.140013E+04  mag=    -1.9997
  11 F= -.14001333E+04 E0= -.14001333E+04  d E =-.140013E+04  mag=    -1.9999
  12 F= -.14001343E+04 E0= -.14001343E+04  d E =-.140013E+04  mag=    -1.9998
  13 F= -.14001348E+04 E0= -.14001348E+04  d E =-.140013E+04  mag=    -2.0003
  14 F= -.14001370E+04 E0= -.14001370E+04  d E =-.140014E+04  mag=    -2.0000
  15 F= -.14001360E+04 E0= -.14001360E+04  d E =-.140014E+04  mag=    -1.9996
  16 F= -.14001375E+04 E0= -.14001375E+04  d E =-.140014E+04  mag=    -2.0003
  17 F= -.14001372E+04 E0= -.14001372E+04  d E =-.140014E+04  mag=    -2.0000
  18 F= -.14001391E+04 E0= -.14001391E+04  d E =-.140014E+04  mag=    -2.0001
   1 F= -.14001394E+04 E0= -.14001394E+04  d E =-.294575E-10  mag=    -2.0000

       N       E                     dE             d eps       ncg     rms          rms(c)
...
DAV:   4    -0.140013693216E+04    0.24135E-01   -0.11379E-01  2304   0.117E+00    0.283E-01
DAV:   5    -0.140014027897E+04   -0.33468E-02   -0.34462E-02  2308   0.483E-01    0.379E-01
DAV:   6    -0.140014020688E+04    0.72094E-04   -0.44407E-03  2776   0.226E-01    0.231E-01
DAV:   7    -0.140013991534E+04    0.29154E-03   -0.97778E-04  1088   0.108E-01    0.183E-01
DAV:   8    -0.140013945688E+04    0.45846E-03   -0.14718E-03  1776   0.161E-01    0.799E-02
DAV:   9    -0.140013941717E+04    0.39708E-04   -0.64758E-04  1120   0.818E-02
   1 F= -.14001394E+04 E0= -.14001394E+04  d E =-.294575E-10  mag=    -2.0000

  free  energy   TOTEN  =     -1400.13941717 eV
  energy  without entropy=    -1400.13941717  energy(sigma->0) =    -1400.13941717
```

It has 3 holes more than the nominal charges would give. It started from PET-MAD's structure, with the bonds round one or two ions bent to hold the extra charge, slightly shaken. In 20 steps F fell by 2.55 eV, E0 ended at −1400.1394 eV, and the largest force ended at 0.030 eV/Å. The cell's moment is −2.00 μB, against 0.00 without the defect. The relaxation and the second sampling of k took 222 min of wall time on 16 CPU cores.

Its atoms are O 1 to 8, Al 9 to 16, Cr 17 to 23, Ga 24 to 31, Br 32 to 95 and Ag 96 to 103. These are the relaxed atoms nearest to the defect, and any others that moved far, with the moments that VASP found in their spheres.

| Atom | From the defect (Å) | Offset x, y, z (Å) | Moved (Å) | Moment (μB) |
|---|---|---|---|---|
| Br70 | 2.09 | 0.07 −0.68 −1.97 | 0.46 | −0.37 |
| Br83 | 2.38 | 2.14 −1.03 0.10 | 0.18 | −0.35 |
| O6 | 2.49 | −0.49 0.80 2.31 | 0.79 | 0.20 |
| Br73 | 2.61 | 0.83 2.46 −0.34 | 0.30 | 0.04 |
| Br53 | 2.89 | −1.27 −2.34 1.12 | 0.37 | 0.01 |
| Al14 | 2.93 | 0.42 2.22 1.87 | 0.23 | 0.00 |
| Ga30 | 3.06 | −0.57 −0.97 2.84 | 0.21 | 0.00 |
| Br45 | 3.17 | −3.02 0.97 0.02 | 0.81 | 0.51 |
| Cr23 | 3.66 | 2.30 −1.73 −2.26 | 0.06 | 2.79 |
| Ag97 | 3.96 | −2.54 1.53 2.63 | 0.62 | 0.32 |
| Br82 | 4.47 | 1.32 −1.64 3.94 | 0.25 | 0.01 |
| Br58 | 4.50 | −3.05 −2.53 −2.14 | 0.21 | −0.04 |
| Br64 | 4.57 | 3.24 0.47 −3.18 | 0.06 | −0.03 |
| Br94 | 4.65 | 1.23 −4.05 −1.93 | 0.09 | −0.03 |
| Br49 | 4.98 | −2.52 −0.62 4.25 | 0.32 | 0.08 |

These pairs are much closer than any of their kind in the perfect crystal: Br–Br at 2.95 Å.

VASP's levels round the last filled one were these, in eV.

```
 spin component 1
 k-point     1 :       0.2720   -0.2300    0.2920
  band No.  band energies     occupation
    399      -0.2118      1.00000
    400      -0.1940      1.00000
    401      -0.1805      1.00000
    402      -0.1599      1.00000
    403      -0.1296      1.00000
    404      -0.1078      1.00000
    405       0.5664      0.00000
    406       1.7274      0.00000
    407       1.8011      0.00000
    408       2.1295      0.00000
    409       2.2626      0.00000
    410       2.2910      0.00000
 spin component 2
 k-point     1 :       0.2720   -0.2300    0.2920
  band No.  band energies     occupation
    401      -0.2045      1.00000
    402      -0.1807      1.00000
    403      -0.1440      1.00000
    404      -0.1209      1.00000
    405      -0.0999      1.00000
    406      -0.0583      1.00000
    407       0.1196      0.00000
    408       0.3390      0.00000
    409       1.9506      0.00000
    410       1.9627      0.00000
    411       1.9834      0.00000
    412       2.0120      0.00000
```

The mean potential at the atoms differs from the perfect cell's so that +0.107 eV is added to each, and the perfect cell's highest filled level, −0.016 eV, is taken away. The shares are from VASP's projections on the atoms.

| Spin | Band | Level (eV) | Filling | Atoms spanned | Largest shares |
|---|---|---|---|---|---|
| up | 404 | 0.01 | 1.00 | 9.3 | Ag99 26%, Br60 10%, Ag103 10% |
| up | 405 | 0.69 | 0.00 | 2.6 | Br70 44%, Br83 43%, Br90 3% |
| up | 406 | 1.85 | 0.00 | 2.4 | Cr17 63%, Cr20 10%, Br85 6% |
| up | 407 | 1.92 | 0.00 | 2.5 | Cr20 62%, Cr17 10%, Br32 7% |
| down | 406 | 0.06 | 1.00 | 8.9 | Ag99 24%, Ag103 16%, Br61 10% |
| down | 407 | 0.24 | 0.00 | 5.3 | Ag97 36%, O6 17%, Br76 9% |
| down | 408 | 0.46 | 0.00 | 2.7 | Br45 56%, Br51 23%, Ag97 7% |

E_defect − E_perfect = −1400.1394 − (−1420.4327) = 20.293 eV.

With the second sampling of k the same atoms gave this.

```
   1 F= -.13996932E+04 E0= -.13996834E+04  d E =-.195692E-01  mag=    -2.0572
```

There the difference is −1399.6834 − (−1420.4321) = 20.749 eV. The error bar is √(0.455² + 0.001²), which is rounded to 0.46 eV.

Against the pure elements, with E_F = 0, E_f = 20.293 + (−12.004) = 8.29 ± 0.46 eV. It becomes 8.29 + (−5.72) = 2.57 eV when O-rich and 8.29 + (−2.89) = 5.40 eV when O-poor.

##### Charge −1

VASP printed this energy after each step of the relaxation, in eV, and then these last iterations.

```
   1 F= -.13987066E+04 E0= -.13987066E+04  d E =-.104320E-05  mag=    -0.9994
   1 F= -.13994547E+04 E0= -.13994547E+04  d E =-.139945E+04  mag=    -3.0044
   2 F= -.13997418E+04 E0= -.13997418E+04  d E =-.139974E+04  mag=    -3.0006
   3 F= -.13999119E+04 E0= -.13999119E+04  d E =-.139991E+04  mag=    -2.9997
   4 F= -.13999962E+04 E0= -.13999962E+04  d E =-.140000E+04  mag=    -2.9998
   5 F= -.14000611E+04 E0= -.14000611E+04  d E =-.140006E+04  mag=    -2.9994
   6 F= -.14001028E+04 E0= -.14001028E+04  d E =-.140010E+04  mag=    -3.0008
   7 F= -.14001258E+04 E0= -.14001258E+04  d E =-.140013E+04  mag=    -3.0004
   8 F= -.14001389E+04 E0= -.14001389E+04  d E =-.140014E+04  mag=    -3.0000
   9 F= -.14001481E+04 E0= -.14001481E+04  d E =-.140015E+04  mag=    -2.9989
  10 F= -.14001555E+04 E0= -.14001555E+04  d E =-.140016E+04  mag=    -3.0002
  11 F= -.14001616E+04 E0= -.14001616E+04  d E =-.140016E+04  mag=    -3.0006
  12 F= -.14001657E+04 E0= -.14001657E+04  d E =-.140017E+04  mag=    -2.9995
  13 F= -.14001702E+04 E0= -.14001702E+04  d E =-.140017E+04  mag=    -3.0007
  14 F= -.14001741E+04 E0= -.14001741E+04  d E =-.140017E+04  mag=    -2.9994
  15 F= -.14001826E+04 E0= -.14001826E+04  d E =-.140018E+04  mag=    -2.9999
  16 F= -.14001971E+04 E0= -.14001971E+04  d E =-.140020E+04  mag=    -3.0000
  17 F= -.14001759E+04 E0= -.14001759E+04  d E =-.140018E+04  mag=    -3.0002
  18 F= -.14002141E+04 E0= -.14002141E+04  d E =-.140021E+04  mag=    -3.0003
  19 F= -.14002309E+04 E0= -.14002309E+04  d E =-.140023E+04  mag=    -3.0002
  20 F= -.14002400E+04 E0= -.14002400E+04  d E =-.140024E+04  mag=    -3.0002
  21 F= -.14002492E+04 E0= -.14002492E+04  d E =-.140025E+04  mag=    -3.0001
  22 F= -.14002531E+04 E0= -.14002531E+04  d E =-.140025E+04  mag=    -3.0002
  23 F= -.14002584E+04 E0= -.14002584E+04  d E =-.140026E+04  mag=    -3.0000
  24 F= -.14002608E+04 E0= -.14002608E+04  d E =-.140026E+04  mag=    -2.9999
  25 F= -.14002660E+04 E0= -.14002660E+04  d E =-.140027E+04  mag=    -2.9998
  26 F= -.14002664E+04 E0= -.14002664E+04  d E =-.140027E+04  mag=    -2.9998
  27 F= -.14002687E+04 E0= -.14002687E+04  d E =-.140027E+04  mag=    -3.0000
  28 F= -.14002699E+04 E0= -.14002699E+04  d E =-.140027E+04  mag=    -3.0002
  29 F= -.14002738E+04 E0= -.14002738E+04  d E =-.140027E+04  mag=    -2.9999
  30 F= -.14002740E+04 E0= -.14002740E+04  d E =-.140027E+04  mag=    -2.9999
  31 F= -.14002802E+04 E0= -.14002802E+04  d E =-.140028E+04  mag=    -2.9999
  32 F= -.14003021E+04 E0= -.14003021E+04  d E =-.140030E+04  mag=    -3.0000
  33 F= -.14003389E+04 E0= -.14003389E+04  d E =-.140034E+04  mag=    -3.0000
  34 F= -.14003532E+04 E0= -.14003532E+04  d E =-.140035E+04  mag=    -3.0000
  35 F= -.14003522E+04 E0= -.14003522E+04  d E =-.140035E+04  mag=    -3.0000
  36 F= -.14003941E+04 E0= -.14003941E+04  d E =-.140039E+04  mag=    -3.0000
  37 F= -.14004124E+04 E0= -.14004124E+04  d E =-.140041E+04  mag=    -2.9999
  38 F= -.14004263E+04 E0= -.14004263E+04  d E =-.140043E+04  mag=    -3.0001
  39 F= -.14004343E+04 E0= -.14004343E+04  d E =-.140043E+04  mag=    -3.0000
  40 F= -.14004402E+04 E0= -.14004402E+04  d E =-.140044E+04  mag=    -3.0000
   1 F= -.14004403E+04 E0= -.14004403E+04  d E =-.384214E-18  mag=    -3.0000
   1 F= -.14005007E+04 E0= -.14005007E+04  d E =-.164934E-14  mag=    -5.0007
   1 F= -.14005078E+04 E0= -.14005078E+04  d E =-.140051E+04  mag=    -5.0000
   2 F= -.14005106E+04 E0= -.14005106E+04  d E =-.140051E+04  mag=    -5.0000
   3 F= -.14005109E+04 E0= -.14005109E+04  d E =-.140051E+04  mag=    -5.0000
   4 F= -.14005120E+04 E0= -.14005120E+04  d E =-.140051E+04  mag=    -5.0000
   5 F= -.14005126E+04 E0= -.14005126E+04  d E =-.140051E+04  mag=    -5.0000
   6 F= -.14005125E+04 E0= -.14005125E+04  d E =-.140051E+04  mag=    -5.0000
   7 F= -.14005133E+04 E0= -.14005133E+04  d E =-.140051E+04  mag=    -5.0000
   8 F= -.14005129E+04 E0= -.14005129E+04  d E =-.140051E+04  mag=    -5.0000
   9 F= -.14005140E+04 E0= -.14005140E+04  d E =-.140051E+04  mag=    -5.0000
   1 F= -.14005144E+04 E0= -.14005144E+04  d E =-.425933E-15  mag=    -5.0000

       N       E                     dE             d eps       ncg     rms          rms(c)
...
DAV:   5    -0.140051624421E+04   -0.51951E-02   -0.56496E-02  2272   0.626E-01    0.525E-01
DAV:   6    -0.140051612382E+04    0.12039E-03   -0.77998E-03  3128   0.287E-01    0.333E-01
DAV:   7    -0.140051547939E+04    0.64443E-03   -0.18859E-03  1696   0.128E-01    0.225E-01
DAV:   8    -0.140051495860E+04    0.52080E-03   -0.85312E-04  1256   0.118E-01    0.161E-01
DAV:   9    -0.140051449650E+04    0.46210E-03   -0.21225E-03  2008   0.167E-01    0.727E-02
DAV:  10    -0.140051438512E+04    0.11138E-03   -0.70270E-04  1144   0.811E-02
   1 F= -.14005144E+04 E0= -.14005144E+04  d E =-.425933E-15  mag=    -5.0000

  free  energy   TOTEN  =     -1400.51438512 eV
  energy  without entropy=    -1400.51438512  energy(sigma->0) =    -1400.51438512
```

It has 2 holes more than the nominal charges would give. It started from the perfect crystal's positions, with the bonds round one or two ions bent to hold the extra charge, slightly shaken. In 53 steps F fell by 1.81 eV, E0 ended at −1400.5144 eV, and the largest force ended at 0.040 eV/Å. The cell's moment is −5.00 μB, against 0.00 without the defect. The last 11 of those steps, a run of their own, and the second sampling of k took 147 min of wall time on 16 CPU cores.

Its atoms are O 1 to 8, Al 9 to 16, Cr 17 to 23, Ga 24 to 31, Br 32 to 95 and Ag 96 to 103. These are the relaxed atoms nearest to the defect, and any others that moved far, with the moments that VASP found in their spheres.

| Atom | From the defect (Å) | Offset x, y, z (Å) | Moved (Å) | Moment (μB) |
|---|---|---|---|---|
| Br53 | 2.32 | −0.50 −2.10 0.84 | 0.52 | −0.30 |
| Br70 | 2.57 | −0.08 −0.60 −2.50 | 0.04 | −0.03 |
| Br73 | 2.66 | 1.37 2.26 −0.27 | 0.34 | 0.00 |
| Br83 | 2.66 | 2.28 −1.36 0.16 | 0.31 | −0.39 |
| O6 | 2.73 | 0.08 0.83 2.60 | 0.82 | 0.00 |
| Br45 | 2.98 | −2.69 1.14 0.60 | 1.02 | −0.32 |
| Al14 | 3.02 | 0.72 2.23 1.91 | 0.12 | 0.00 |
| Ga30 | 3.03 | −0.22 −0.89 2.89 | 0.21 | 0.01 |
| Cr23 | 3.57 | 2.14 −1.70 −2.30 | 0.13 | 2.79 |
| Ag97 | 4.24 | −2.38 1.74 3.04 | 1.12 | −0.26 |
| Br64 | 4.54 | 3.18 0.50 −3.20 | 0.11 | −0.03 |
| Br76 | 4.62 | −0.97 3.88 2.30 | 0.40 | −0.11 |
| Br94 | 4.65 | 1.16 −4.04 −1.99 | 0.06 | −0.03 |
| Br49 | 4.66 | −2.39 −0.86 3.91 | 0.45 | −0.07 |
| Ag98 | 4.80 | −1.67 −2.13 −3.96 | 1.46 | 0.00 |
| Br72 | 5.07 | 2.52 2.99 3.24 | 0.36 | 0.00 |
| Br91 | 6.81 | −0.45 −4.18 −5.36 | 0.30 | 0.00 |
| Br87 | 6.87 | −2.80 2.70 5.66 | 0.52 | −0.03 |

These pairs are much closer than any of their kind in the perfect crystal: Br–Br at 2.95 Å.

VASP's levels round the last filled one were these, in eV.

```
 spin component 1
 k-point     1 :       0.2720   -0.2300    0.2920
  band No.  band energies     occupation
    398      -0.1590      1.00000
    399      -0.0784      1.00000
    400      -0.0232      1.00000
    401       0.0172      1.00000
    402       0.0884      1.00000
    403       0.2513      1.00000
    404       0.6640      0.00000
    405       0.6783      0.00000
    406       1.9278      0.00000
    407       1.9820      0.00000
    408       2.0369      0.00000
    409       2.4991      0.00000
 spin component 2
 k-point     1 :       0.2720   -0.2300    0.2920
  band No.  band energies     occupation
    403      -0.1638      1.00000
    404      -0.1593      1.00000
    405      -0.1211      1.00000
    406      -0.0634      1.00000
    407      -0.0036      1.00000
    408       0.1505      1.00000
    409       1.7704      0.00000
    410       1.8493      0.00000
    411       1.8770      0.00000
    412       1.9086      0.00000
    413       2.3199      0.00000
    414       2.4248      0.00000
```

The mean potential at the atoms differs from the perfect cell's so that +0.082 eV is added to each, and the perfect cell's highest filled level, −0.016 eV, is taken away. The shares are from VASP's projections on the atoms.

| Spin | Band | Level (eV) | Filling | Atoms spanned | Largest shares |
|---|---|---|---|---|---|
| up | 401 | 0.12 | 1.00 | 4.9 | Br45 39%, Ag101 19%, Br77 6% |
| up | 402 | 0.19 | 1.00 | 2.3 | Br45 65%, Br51 8%, Ag97 6% |
| up | 403 | 0.35 | 1.00 | 3.9 | Ag98 39%, Br70 25%, Br58 19% |
| up | 404 | 0.76 | 0.00 | 5.3 | Ag97 28%, Br45 28%, Br83 10% |
| up | 405 | 0.78 | 0.00 | 4.4 | Br83 36%, Br53 28%, Br45 10% |
| down | 408 | 0.25 | 1.00 | 3.8 | Ag98 41%, Br70 24%, Br58 18% |
| down | 409 | 1.87 | 0.00 | 2 | Cr21 69%, Br78 8%, Br48 8% |

VASP's potentials at the atoms were these, in eV.

```
       1 -78.6285       2 -78.5507       3 -78.5106       4 -78.6361       5 -78.7993
       6 -76.9298       7 -78.4761       8 -78.6024       9 -82.7314      10 -82.6129
      11 -82.5797      12 -82.7640      13 -82.8586      14 -81.7470      15 -82.6567
      16 -82.7577      17-161.2949      18-161.3377      19-161.3649      20-161.2341
      21-161.4510      22-161.3495      23-161.1762      24 -74.5537      25 -74.4744
      26 -74.4666      27 -74.4995      28 -74.4630      29 -74.4234      30 -73.7697
      31 -74.7917      32 -69.7405      33 -69.5333      34 -69.0896      35 -69.4177
      36 -69.4704      37 -69.7877      38 -69.3131      39 -69.0189      40 -69.0448
      41 -69.6639      42 -69.0035      43 -69.5099      44 -69.0932      45 -68.3633
      46 -69.7255      47 -69.1832      48 -69.9450      49 -69.1866      50 -69.0139
      51 -69.3120      52 -69.5624      53 -69.4830      54 -69.4123      55 -69.0014
      56 -69.4747      57 -69.7556      58 -68.6720      59 -69.4016      60 -69.2251
      61 -68.9484      62 -69.6651      63 -68.6887      64 -69.6277      65 -69.4791
      66 -68.9650      67 -69.4745      68 -69.4227      69 -69.7302      70 -68.5120
      71 -68.9975      72 -68.9552      73 -68.2461      74 -68.8926      75 -69.5620
      76 -69.1349      77 -68.9146      78 -69.8156      79 -69.3419      80 -69.7533
      81 -69.3924      82 -68.5736      83 -69.5414      84 -69.4757      85 -69.7035
      86 -69.4797      87 -69.7540      88 -69.5222      89 -69.7817      90 -68.7844
      91 -69.2892      92 -69.2376      93 -68.9428      94 -69.6613      95 -69.2372
      96 -81.4584      97 -82.3746      98 -81.1377      99 -81.4304     100 -81.4021
     101 -81.2083     102 -81.3823     103 -81.3935
```

The point-charge model gives +0.305 eV for the images. Beyond 7.61 Å the 43 far atoms' potentials differ from the model's by +0.054 V, with a scatter of 0.110 V. So E_corr = 0.305 − (−1)(0.054) = +0.359 eV.

E_defect − E_perfect = −1400.5144 − (−1420.4327) = 19.918 eV.

With the second sampling of k the same atoms gave this.

```
   1 F= -.14005155E+04 E0= -.14005155E+04  d E =-.632279E-15  mag=    -4.9992
```

There the difference is −1400.5155 − (−1420.4321) = 19.917 eV. The error bar is √(0.002² + 0.110² + 0.001²), which is rounded to 0.11 eV.

Against the pure elements, with E_F = 0, E_f = 19.918 + (0.359) + (−12.004) + (−1)(−0.006) = 8.28 ± 0.11 eV. It becomes 8.28 + (−5.72) = 2.56 eV when O-rich and 8.28 + (−2.89) = 5.39 eV when O-poor.

##### Charge −2

VASP printed this energy after each step of the relaxation, in eV, and then these last iterations.

```
   1 F= -.13980641E+04 E0= -.13980641E+04  d E =-.848648E-14  mag=    -2.0000
   1 F= -.13990407E+04 E0= -.13990407E+04  d E =-.139904E+04  mag=    -2.0017
   2 F= -.13994861E+04 E0= -.13994861E+04  d E =-.139949E+04  mag=    -1.9979
   3 F= -.13996026E+04 E0= -.13996026E+04  d E =-.139960E+04  mag=    -1.9995
   4 F= -.13996665E+04 E0= -.13996665E+04  d E =-.139967E+04  mag=    -2.0002
   5 F= -.13997118E+04 E0= -.13997118E+04  d E =-.139971E+04  mag=    -2.0000
   6 F= -.13997358E+04 E0= -.13997358E+04  d E =-.139974E+04  mag=    -2.0005
   7 F= -.13997538E+04 E0= -.13997538E+04  d E =-.139975E+04  mag=    -1.9999
   8 F= -.13997638E+04 E0= -.13997638E+04  d E =-.139976E+04  mag=    -1.9999
   9 F= -.13997715E+04 E0= -.13997715E+04  d E =-.139977E+04  mag=    -2.0008
  10 F= -.13997753E+04 E0= -.13997753E+04  d E =-.139978E+04  mag=    -2.0001
  11 F= -.13997852E+04 E0= -.13997852E+04  d E =-.139979E+04  mag=    -1.9999
  12 F= -.13997947E+04 E0= -.13997947E+04  d E =-.139979E+04  mag=    -2.0000
  13 F= -.13998261E+04 E0= -.13998261E+04  d E =-.139983E+04  mag=    -1.9999
  14 F= -.13998749E+04 E0= -.13998749E+04  d E =-.139987E+04  mag=    -2.0001
  15 F= -.13999048E+04 E0= -.13999048E+04  d E =-.139990E+04  mag=    -1.9998
  16 F= -.13999841E+04 E0= -.13999841E+04  d E =-.139998E+04  mag=    -2.0001
  17 F= -.14000708E+04 E0= -.14000708E+04  d E =-.140007E+04  mag=    -2.0001
  18 F= -.14001617E+04 E0= -.14001617E+04  d E =-.140016E+04  mag=    -1.9999
  19 F= -.14002098E+04 E0= -.14002098E+04  d E =-.140021E+04  mag=    -1.9999
  20 F= -.14002589E+04 E0= -.14002589E+04  d E =-.140026E+04  mag=    -2.0000
  21 F= -.14002955E+04 E0= -.14002955E+04  d E =-.140030E+04  mag=    -1.9998
  22 F= -.14003110E+04 E0= -.14003110E+04  d E =-.140031E+04  mag=    -2.0000
  23 F= -.14003157E+04 E0= -.14003157E+04  d E =-.140032E+04  mag=    -2.0000
  24 F= -.14003349E+04 E0= -.14003349E+04  d E =-.140033E+04  mag=    -1.9999
  25 F= -.14003408E+04 E0= -.14003408E+04  d E =-.140034E+04  mag=    -2.0000
  26 F= -.14003478E+04 E0= -.14003478E+04  d E =-.140035E+04  mag=    -2.0000
  27 F= -.14003530E+04 E0= -.14003530E+04  d E =-.140035E+04  mag=    -2.0000
  28 F= -.14003568E+04 E0= -.14003568E+04  d E =-.140036E+04  mag=    -2.0000
  29 F= -.14003576E+04 E0= -.14003576E+04  d E =-.140036E+04  mag=    -2.0001
  30 F= -.14003588E+04 E0= -.14003588E+04  d E =-.140036E+04  mag=    -1.9999
  31 F= -.14003583E+04 E0= -.14003583E+04  d E =-.140036E+04  mag=    -2.0000
  32 F= -.14003625E+04 E0= -.14003625E+04  d E =-.140036E+04  mag=    -2.0000
  33 F= -.14003633E+04 E0= -.14003633E+04  d E =-.140036E+04  mag=    -2.0000
   1 F= -.14003642E+04 E0= -.14003642E+04  d E =-.461328E-33  mag=    -2.0000

       N       E                     dE             d eps       ncg     rms          rms(c)
...
DAV:   4    -0.140035786921E+04    0.51767E-01   -0.26387E-01  2216   0.156E+00    0.419E-01
DAV:   5    -0.140036536470E+04   -0.74955E-02   -0.75752E-02  2336   0.698E-01    0.539E-01
DAV:   6    -0.140036557731E+04   -0.21261E-03   -0.98677E-03  2848   0.318E-01    0.319E-01
DAV:   7    -0.140036478686E+04    0.79045E-03   -0.37049E-03  2096   0.200E-01    0.230E-01
DAV:   8    -0.140036434555E+04    0.44131E-03   -0.15836E-03  1872   0.148E-01    0.732E-02
DAV:   9    -0.140036419641E+04    0.14914E-03   -0.58960E-04  1064   0.106E-01
   1 F= -.14003642E+04 E0= -.14003642E+04  d E =-.461328E-33  mag=    -2.0000

  free  energy   TOTEN  =     -1400.36419641 eV
  energy  without entropy=    -1400.36419641  energy(sigma->0) =    -1400.36419641
```

It has 1 hole more than the nominal charges would give. It started from the perfect crystal's positions, with the bonds round one or two ions bent to hold the extra charge, slightly shaken. In 35 steps F fell by 2.30 eV, E0 ended at −1400.3642 eV, and the largest force ended at 0.049 eV/Å. The cell's moment is −2.00 μB, against 0.00 without the defect. The relaxation and the second sampling of k took 402 min of wall time on 16 CPU cores.

Its atoms are O 1 to 8, Al 9 to 16, Cr 17 to 23, Ga 24 to 31, Br 32 to 95 and Ag 96 to 103. These are the relaxed atoms nearest to the defect, and any others that moved far, with the moments that VASP found in their spheres.

| Atom | From the defect (Å) | Offset x, y, z (Å) | Moved (Å) | Moment (μB) |
|---|---|---|---|---|
| O6 | 2.30 | −0.31 0.68 2.17 | 0.57 | 0.13 |
| Br70 | 2.32 | −0.05 −0.61 −2.24 | 0.23 | −0.03 |
| Br73 | 2.70 | 1.26 2.36 −0.34 | 0.18 | 0.01 |
| Br83 | 2.71 | 2.31 −1.37 0.34 | 0.42 | −0.01 |
| Al14 | 2.86 | 0.57 2.13 1.83 | 0.14 | 0.00 |
| Br53 | 2.94 | −1.29 −2.38 1.14 | 0.46 | 0.00 |
| Ga30 | 2.99 | −0.38 −1.04 2.77 | 0.17 | 0.00 |
| Br45 | 3.09 | −2.64 1.60 −0.10 | 0.74 | 0.23 |
| Cr23 | 3.48 | 2.20 −1.67 −2.11 | 0.24 | 2.80 |
| Ag97 | 3.60 | −2.49 1.14 2.33 | 0.69 | 0.32 |
| Ag101 | 4.15 | 3.82 0.44 1.58 | 1.55 | 0.00 |
| Br64 | 4.47 | 3.21 0.52 −3.07 | 0.22 | −0.03 |
| Br94 | 4.58 | 1.19 −4.03 −1.83 | 0.16 | −0.03 |
| Br82 | 4.58 | 1.43 −1.79 3.96 | 0.14 | 0.00 |
| Br72 | 4.59 | 2.56 2.24 3.09 | 0.44 | 0.01 |
| Ag98 | 4.66 | −1.52 −1.90 −3.98 | 1.68 | 0.00 |
| Br76 | 4.71 | −0.79 3.84 2.61 | 0.32 | 0.00 |
| Br58 | 4.88 | −3.29 −2.90 −2.15 | 0.31 | −0.03 |
| Br49 | 4.92 | −2.24 −0.60 4.34 | 0.43 | 0.05 |
| Br40 | 6.14 | −4.81 2.21 3.11 | 0.60 | 0.07 |
| Br56 | 6.50 | −0.35 −5.56 3.36 | 0.36 | 0.00 |
| Br60 | 6.59 | −3.93 −4.44 2.90 | 0.32 | 0.00 |
| Br91 | 6.69 | −0.44 −4.12 −5.25 | 0.38 | 0.00 |
| Br44 | 8.54 | 7.19 3.64 2.84 | 0.58 | 0.01 |

These pairs are much closer than any of their kind in the perfect crystal: Ag–Ga at 3.06 Å.

VASP's levels round the last filled one were these, in eV.

```
 spin component 1
 k-point     1 :       0.2720   -0.2300    0.2920
  band No.  band energies     occupation
    400       0.0745      1.00000
    401       0.0938      1.00000
    402       0.1129      1.00000
    403       0.1810      1.00000
    404       0.2873      1.00000
    405       0.3385      1.00000
    406       1.9157      0.00000
    407       1.9471      0.00000
    408       2.1456      0.00000
    409       2.5316      0.00000
    410       2.5429      0.00000
    411       2.7830      0.00000
 spin component 2
 k-point     1 :       0.2720   -0.2300    0.2920
  band No.  band energies     occupation
    402      -0.0618      1.00000
    403       0.0948      1.00000
    404       0.1613      1.00000
    405       0.1841      1.00000
    406       0.2471      1.00000
    407       0.2637      1.00000
    408       0.8071      0.00000
    409       1.7826      0.00000
    410       1.8035      0.00000
    411       1.8347      0.00000
    412       1.8564      0.00000
    413       2.3207      0.00000
```

The mean potential at the atoms differs from the perfect cell's so that +0.078 eV is added to each, and the perfect cell's highest filled level, −0.016 eV, is taken away. The shares are from VASP's projections on the atoms.

| Spin | Band | Level (eV) | Filling | Atoms spanned | Largest shares |
|---|---|---|---|---|---|
| up | 400 | 0.17 | 1.00 | 3.3 | Br45 52%, Ag97 14%, O6 5% |
| up | 401 | 0.19 | 1.00 | 9.6 | Br45 20%, Ag97 15%, Br83 15% |
| up | 402 | 0.21 | 1.00 | 3.9 | Br45 47%, Br73 13%, Ag97 10% |
| up | 403 | 0.27 | 1.00 | 9.6 | Ag101 19%, Br45 16%, Br83 14% |
| up | 404 | 0.38 | 1.00 | 5.6 | Ag101 34%, Br83 19%, Br77 14% |
| up | 405 | 0.43 | 1.00 | 5.9 | Ag98 31%, Br70 22%, Br58 13% |
| up | 406 | 2.01 | 0.00 | 3.6 | Cr17 38%, Cr20 35%, Br41 4% |
| down | 403 | 0.19 | 1.00 | 7.1 | Ag101 27%, Br83 19%, Br45 12% |
| down | 404 | 0.25 | 1.00 | 8.7 | Br45 22%, Ag101 19%, Br83 12% |
| down | 405 | 0.28 | 1.00 | 5.7 | Br45 37%, Ag101 13%, Br83 8% |
| down | 406 | 0.34 | 1.00 | 6.1 | Br45 31%, Ag98 19%, Br70 14% |
| down | 407 | 0.36 | 1.00 | 8.5 | Br45 25%, Ag98 13%, Ag101 11% |
| down | 408 | 0.90 | 0.00 | 3.9 | Ag97 41%, Br45 25%, O6 13% |
| down | 409 | 1.88 | 0.00 | 5.6 | Cr18 32%, Cr22 22%, Cr21 14% |
| down | 410 | 1.90 | 0.00 | 5.7 | Cr18 28%, Cr21 27%, Cr22 13% |
| down | 411 | 1.93 | 0.00 | 5.6 | Cr22 31%, Cr21 24%, Cr19 12% |

VASP's potentials at the atoms were these, in eV.

```
       1 -78.7321       2 -78.5463       3 -78.5744       4 -78.6626       5 -78.7299
       6 -77.6207       7 -78.3819       8 -78.7040       9 -82.8368      10 -82.6424
      11 -82.6268      12 -82.8565      13 -82.8979      14 -81.7400      15 -82.6016
      16 -82.8629      17-161.2753      18-161.4174      19-161.3972      20-161.2731
      21-161.4426      22-161.4227      23-160.9772      24 -74.5828      25 -74.5735
      26 -74.4834      27 -74.6019      28 -74.5541      29 -74.4355      30 -73.8384
      31 -74.5795      32 -69.8138      33 -69.5671      34 -69.0910      35 -69.5026
      36 -69.5576      37 -69.8365      38 -69.3533      39 -69.1304      40 -69.5229
      41 -69.7015      42 -69.0327      43 -69.5833      44 -68.8117      45 -68.0825
      46 -69.8374      47 -69.3048      48 -69.8082      49 -69.0624      50 -69.0624
      51 -69.3174      52 -69.5217      53 -68.5145      54 -69.4816      55 -69.0690
      56 -69.5480      57 -69.8291      58 -68.6281      59 -69.4143      60 -69.2572
      61 -69.0328      62 -69.7274      63 -68.7253      64 -69.6007      65 -69.5589
      66 -69.0472      67 -69.5234      68 -69.4298      69 -69.7649      70 -68.4259
      71 -69.0779      72 -68.7645      73 -68.1068      74 -68.9834      75 -69.6303
      76 -68.3053      77 -68.7156      78 -69.8093      79 -69.3635      80 -69.8646
      81 -69.3610      82 -68.7259      83 -68.4478      84 -69.6034      85 -69.7607
      86 -69.5369      87 -69.1015      88 -69.6355      89 -69.8642      90 -68.6516
      91 -69.2771      92 -69.3304      93 -69.0403      94 -69.5817      95 -69.2027
      96 -81.5034      97 -82.5445      98 -81.1463      99 -81.5053     100 -81.5209
     101 -80.9973     102 -81.3220     103 -81.5122
```

The point-charge model gives +1.218 eV for the images. Beyond 7.61 Å the 44 far atoms' potentials differ from the model's by −0.007 V, with a scatter of 0.129 V. So E_corr = 1.218 − (−2)(−0.007) = +1.204 eV.

E_defect − E_perfect = −1400.3642 − (−1420.4327) = 20.069 eV.

With the second sampling of k the same atoms gave this.

```
   1 F= -.14003676E+04 E0= -.14003676E+04  d E =-.185595E-34  mag=    -2.0000
```

There the difference is −1400.3676 − (−1420.4321) = 20.064 eV. The error bar is √(0.004² + 0.258² + 0.001²), which is rounded to 0.26 eV.

Against the pure elements, with E_F = 0, E_f = 20.069 + (1.204) + (−12.004) + (−2)(−0.006) = 9.28 ± 0.26 eV. It becomes 9.28 + (−5.72) = 3.56 eV when O-rich and 9.28 + (−2.89) = 6.39 eV when O-poor.

##### Charge −3

VASP printed this energy after each step of the relaxation, in eV, and then these last iterations.

```
   1 F= -.13970933E+04 E0= -.13970928E+04  d E =-.102140E-02  mag=    -2.9827
   1 F= -.13981669E+04 E0= -.13981669E+04  d E =-.139817E+04  mag=    -3.0020
   2 F= -.13986065E+04 E0= -.13986065E+04  d E =-.139861E+04  mag=    -2.9991
   3 F= -.13987089E+04 E0= -.13987089E+04  d E =-.139871E+04  mag=    -3.0011
   4 F= -.13987759E+04 E0= -.13987759E+04  d E =-.139878E+04  mag=    -3.0001
   5 F= -.13988414E+04 E0= -.13988414E+04  d E =-.139884E+04  mag=    -2.9999
   6 F= -.13989167E+04 E0= -.13989167E+04  d E =-.139892E+04  mag=    -2.9998
   7 F= -.13989675E+04 E0= -.13989675E+04  d E =-.139897E+04  mag=    -3.0000
   8 F= -.13990000E+04 E0= -.13990000E+04  d E =-.139900E+04  mag=    -2.9987
   9 F= -.13990575E+04 E0= -.13990575E+04  d E =-.139906E+04  mag=    -2.9993
  10 F= -.13991346E+04 E0= -.13991346E+04  d E =-.139913E+04  mag=    -3.0002
  11 F= -.13991829E+04 E0= -.13991829E+04  d E =-.139918E+04  mag=    -3.0002
  12 F= -.13992364E+04 E0= -.13992364E+04  d E =-.139924E+04  mag=    -3.0001
  13 F= -.13992900E+04 E0= -.13992900E+04  d E =-.139929E+04  mag=    -2.9999
  14 F= -.13993278E+04 E0= -.13993278E+04  d E =-.139933E+04  mag=    -3.0005
  15 F= -.13993566E+04 E0= -.13993566E+04  d E =-.139936E+04  mag=    -3.0002
  16 F= -.13993628E+04 E0= -.13993628E+04  d E =-.139936E+04  mag=    -2.9999
  17 F= -.13993905E+04 E0= -.13993905E+04  d E =-.139939E+04  mag=    -3.0000
  18 F= -.13993976E+04 E0= -.13993976E+04  d E =-.139940E+04  mag=    -3.0000
  19 F= -.13994038E+04 E0= -.13994038E+04  d E =-.139940E+04  mag=    -2.9999
  20 F= -.13994054E+04 E0= -.13994054E+04  d E =-.139941E+04  mag=    -3.0000
  21 F= -.13994088E+04 E0= -.13994088E+04  d E =-.139941E+04  mag=    -3.0001
  22 F= -.13994109E+04 E0= -.13994109E+04  d E =-.139941E+04  mag=    -2.9997
   1 F= -.13994121E+04 E0= -.13994121E+04  d E =-.289770E-19  mag=    -3.0000
   1 F= -.13994063E+04 E0= -.13994063E+04  d E =-.472828E-17  mag=    -3.0000
   1 F= -.13994137E+04 E0= -.13994137E+04  d E =-.585362E-15  mag=    -3.0000
   1 F= -.13994106E+04 E0= -.13994106E+04  d E =-.140272E-20  mag=    -3.0000

       N       E                     dE             d eps       ncg     rms          rms(c)
...
DAV:  10    -0.139941523830E+04   -0.38843E-02   -0.11638E-01  2328   0.690E-01    0.648E-01
DAV:  11    -0.139941542898E+04   -0.19067E-03   -0.19894E-02  2856   0.365E-01    0.549E-01
DAV:  12    -0.139941106604E+04    0.43629E-02   -0.45681E-03  1960   0.449E-01    0.407E-01
DAV:  13    -0.139940958197E+04    0.14841E-02   -0.15913E-02  2392   0.538E-01    0.268E-01
DAV:  14    -0.139941059647E+04   -0.10145E-02   -0.94749E-03  2200   0.209E-01    0.231E-01
DAV:  15    -0.139941061158E+04   -0.15109E-04   -0.60607E-04  1104   0.940E-02
   1 F= -.13994106E+04 E0= -.13994106E+04  d E =-.140272E-20  mag=    -3.0000

  free  energy   TOTEN  =     -1399.41061158 eV
  energy  without entropy=    -1399.41061158  energy(sigma->0) =    -1399.41061158
```

At this charge every ion could keep its nominal one. It started from the perfect crystal's positions, slightly shaken. In 27 steps F fell by 2.32 eV, E0 ended at −1399.4106 eV, and the largest force ended at 0.079 eV/Å. The cell's moment is −3.00 μB, against 0.00 without the defect. The relaxation and the second sampling of k took 165 min of wall time on 16 CPU cores.

Its atoms are O 1 to 8, Al 9 to 16, Cr 17 to 23, Ga 24 to 31, Br 32 to 95 and Ag 96 to 103. These are the relaxed atoms nearest to the defect, and any others that moved far, with the moments that VASP found in their spheres.

| Atom | From the defect (Å) | Offset x, y, z (Å) | Moved (Å) | Moment (μB) |
|---|---|---|---|---|
| Br70 | 2.31 | 0.02 −0.61 −2.22 | 0.25 | −0.03 |
| O6 | 2.34 | 0.08 0.60 2.26 | 0.42 | 0.00 |
| Br73 | 2.73 | 1.29 2.38 −0.35 | 0.22 | 0.00 |
| Br83 | 2.82 | 2.43 −1.39 0.32 | 0.43 | −0.01 |
| Br45 | 2.86 | −2.59 1.18 −0.27 | 0.38 | 0.02 |
| Al14 | 2.89 | 0.61 2.14 1.85 | 0.11 | 0.00 |
| Br53 | 2.97 | −1.17 −2.47 1.18 | 0.46 | 0.00 |
| Ga30 | 3.02 | −0.40 −1.00 2.83 | 0.11 | 0.00 |
| Cr23 | 3.53 | 2.25 −1.69 −2.12 | 0.22 | 2.81 |
| Ag97 | 3.72 | −2.66 1.30 2.25 | 0.44 | 0.00 |
| Ag101 | 3.93 | 3.59 0.75 1.40 | 1.57 | 0.00 |
| Br64 | 4.52 | 3.25 0.51 −3.10 | 0.17 | −0.03 |
| Br94 | 4.58 | 1.22 −4.03 −1.82 | 0.17 | −0.03 |
| Ag98 | 4.60 | −1.52 −1.87 −3.92 | 1.73 | 0.00 |
| Br56 | 6.53 | −0.35 −5.59 3.36 | 0.37 | 0.00 |
| Br91 | 6.66 | −0.44 −4.11 −5.22 | 0.41 | 0.00 |

VASP's levels round the last filled one were these, in eV.

```
 spin component 1
 k-point     1 :       0.2720   -0.2300    0.2920
  band No.  band energies     occupation
    400       0.2970      1.00000
    401       0.3299      1.00000
    402       0.3996      1.00000
    403       0.9860      1.00000
    404       1.0580      1.00000
    405       1.1115      1.00000
    406       1.9336      0.00000
    407       2.0282      0.00000
    408       2.1202      0.00000
    409       2.5649      0.00000
    410       2.6016      0.00000
    411       2.7910      0.00000
 spin component 2
 k-point     1 :       0.2720   -0.2300    0.2920
  band No.  band energies     occupation
    403       0.2329      1.00000
    404       0.2844      1.00000
    405       0.3422      1.00000
    406       0.9982      1.00000
    407       1.0591      1.00000
    408       1.1375      1.00000
    409       1.6609      0.00000
    410       1.7112      0.00000
    411       1.7391      0.00000
    412       1.7726      0.00000
    413       2.2010      0.00000
    414       2.2193      0.00000
```

The mean potential at the atoms differs from the perfect cell's so that +0.045 eV is added to each, and the perfect cell's highest filled level, −0.016 eV, is taken away. The shares are from VASP's projections on the atoms.

| Spin | Band | Level (eV) | Filling | Atoms spanned | Largest shares |
|---|---|---|---|---|---|
| up | 400 | 0.36 | 1.00 | 5.6 | Ag97 37%, O6 14%, Br76 9% |
| up | 401 | 0.39 | 1.00 | 5.6 | Ag98 30%, Br70 24%, Br58 13% |
| up | 402 | 0.46 | 1.00 | 5.2 | Ag101 35%, Br83 22%, Br77 9% |
| up | 403 | 1.05 | 1.00 | 2.8 | Ag97 43%, Br45 41%, O6 5% |
| up | 404 | 1.12 | 1.00 | 1.8 | Br45 72%, Ag97 15%, Br73 3% |
| up | 405 | 1.17 | 1.00 | 2.3 | Br45 61%, Ag97 24% |
| up | 406 | 1.99 | 0.00 | 1.9 | Cr20 71%, Br62 8%, Br32 8% |
| down | 403 | 0.29 | 1.00 | 6.2 | Ag98 29%, Br70 21%, Br58 11% |
| down | 404 | 0.34 | 1.00 | 10.5 | Ag97 20%, Br83 14%, Ag101 11% |
| down | 405 | 0.40 | 1.00 | 7.5 | Ag101 24%, Ag97 20%, Br83 9% |
| down | 406 | 1.06 | 1.00 | 2.9 | Ag97 44%, Br45 38%, O6 5% |
| down | 407 | 1.12 | 1.00 | 1.8 | Br45 73%, Ag97 14%, Br73 3% |
| down | 408 | 1.20 | 1.00 | 2.3 | Br45 62%, Ag97 23%, Cr18 3% |
| down | 409 | 1.72 | 0.00 | 2.6 | Cr22 60%, Cr21 11%, Br69 7% |
| down | 410 | 1.77 | 0.00 | 3.4 | Cr21 52%, Cr22 8%, Cr19 8% |
| down | 411 | 1.80 | 0.00 | 4.9 | Cr19 34%, Cr18 27%, Cr21 7% |
| down | 412 | 1.83 | 0.00 | 4.5 | Cr18 35%, Cr19 30%, Br46 5% |

VASP's potentials at the atoms were these, in eV.

```
       1 -78.7656       2 -78.4376       3 -78.5653       4 -78.7661       5 -78.8503
       6 -76.3134       7 -78.4528       8 -78.8312       9 -82.8772      10 -82.4198
      11 -82.6988      12 -82.9642      13 -82.9933      14 -81.3339      15 -82.7053
      16 -82.9766      17-161.1863      18-161.3149      19-161.4877      20-161.2528
      21-161.5458      22-161.5440      23-160.9553      24 -74.7327      25 -74.5320
      26 -74.4242      27 -74.6644      28 -74.6808      29 -74.5408      30 -73.2269
      31 -74.6988      32 -69.7922      33 -69.7223      34 -69.2458      35 -69.5866
      36 -69.5742      37 -69.9347      38 -69.3415      39 -69.1353      40 -68.9441
      41 -69.5383      42 -69.0928      43 -69.6004      44 -68.6399      45 -66.8108
      46 -69.8088      47 -69.3515      48 -69.8897      49 -68.5943      50 -69.0257
      51 -69.2101      52 -69.6222      53 -68.1460      54 -69.5799      55 -69.1474
      56 -69.5894      57 -69.9332      58 -68.6260      59 -69.5371      60 -69.3343
      61 -69.1427      62 -69.7925      63 -68.8459      64 -69.6876      65 -69.6617
      66 -69.1723      67 -69.6515      68 -69.5417      69 -69.9184      70 -68.4178
      71 -69.1952      72 -68.6152      73 -68.0501      74 -69.0238      75 -69.6988
      76 -68.2742      77 -68.6478      78 -69.9005      79 -69.4208      80 -69.8692
      81 -69.1907      82 -68.2286      83 -68.3629      84 -69.6590      85 -69.6677
      86 -69.6626      87 -69.1883      88 -69.7336      89 -69.9888      90 -68.6916
      91 -69.3655      92 -69.4315      93 -69.1789      94 -69.6784      95 -69.3454
      96 -81.5540      97 -80.3730      98 -81.1954      99 -81.6360     100 -81.5880
     101 -80.9323     102 -81.4493     103 -81.6347
```

The point-charge model gives +2.741 eV for the images. Beyond 7.61 Å the 44 far atoms' potentials differ from the model's by −0.041 V, with a scatter of 0.153 V. So E_corr = 2.741 − (−3)(−0.041) = +2.618 eV.

E_defect − E_perfect = −1399.4106 − (−1420.4327) = 21.022 eV.

With the second sampling of k the same atoms gave this.

```
   1 F= -.13994145E+04 E0= -.13994145E+04  d E =-.103548E-66  mag=    -3.0000
```

There the difference is −1399.4145 − (−1420.4321) = 21.018 eV. The error bar is √(0.005² + 0.459² + 0.006²), which is rounded to 0.46 eV.

Against the pure elements, with E_F = 0, E_f = 21.022 + (2.618) + (−12.004) + (−3)(−0.006) = 11.66 ± 0.46 eV. It becomes 11.66 + (−5.72) = 5.94 eV when O-rich and 11.66 + (−2.89) = 8.76 eV when O-poor.

##### Its transition levels

Its lowest states cross where E_F = (9.28 − (8.28))/1 = 1.00 eV, from −1 to −2.

#### The Cr interstitial, from void 3

##### Charge +3

VASP printed this energy after each step of the relaxation, in eV, and then these last iterations.

```
   1 F= -.14364451E+04 E0= -.14364407E+04  d E =-.877422E-02  mag=     3.0000
   1 F= -.14369776E+04 E0= -.14369739E+04  d E =-.143698E+04  mag=     3.0000
   2 F= -.14371168E+04 E0= -.14371133E+04  d E =-.143712E+04  mag=     3.0000
   3 F= -.14371657E+04 E0= -.14371622E+04  d E =-.143717E+04  mag=     3.0000
   4 F= -.14371896E+04 E0= -.14371862E+04  d E =-.143719E+04  mag=     3.0000
   5 F= -.14372022E+04 E0= -.14371987E+04  d E =-.143720E+04  mag=     3.0000
   6 F= -.14372082E+04 E0= -.14372047E+04  d E =-.143721E+04  mag=     3.0000
   7 F= -.14372133E+04 E0= -.14372097E+04  d E =-.143721E+04  mag=     3.0000
   8 F= -.14372171E+04 E0= -.14372135E+04  d E =-.143722E+04  mag=     3.0000
   9 F= -.14372197E+04 E0= -.14372161E+04  d E =-.143722E+04  mag=     3.0000
  10 F= -.14372197E+04 E0= -.14372160E+04  d E =-.143722E+04  mag=     3.0000
  11 F= -.14372218E+04 E0= -.14372180E+04  d E =-.143722E+04  mag=     3.0000
   1 F= -.14372227E+04 E0= -.14372190E+04  d E =-.759212E-02  mag=     3.0000

       N       E                     dE             d eps       ncg     rms          rms(c)
...
DAV:   6    -0.143722450758E+04   -0.24879E-02   -0.43336E-02  2608   0.501E-01    0.632E-01
DAV:   7    -0.143722433997E+04    0.16761E-03   -0.10018E-02  2600   0.322E-01    0.406E-01
DAV:   8    -0.143722387346E+04    0.46652E-03   -0.51642E-03  2496   0.195E-01    0.331E-01
DAV:   9    -0.143722312975E+04    0.74371E-03   -0.24316E-03  2016   0.216E-01    0.155E-01
DAV:  10    -0.143722274673E+04    0.38302E-03   -0.16208E-03  1856   0.155E-01    0.882E-02
DAV:  11    -0.143722274720E+04   -0.47129E-06   -0.67421E-04  1096   0.828E-02
   1 F= -.14372227E+04 E0= -.14372190E+04  d E =-.759212E-02  mag=     3.0000

  free  energy   TOTEN  =     -1437.22274720 eV
  energy  without entropy=    -1437.21515508  energy(sigma->0) =    -1437.21895114
```

It started from PET-MAD's structure, slightly shaken. In 13 steps F fell by 0.78 eV, E0 ended at −1437.2189 eV, and the largest force ended at 0.038 eV/Å. The cell's moment is 3.00 μB, against 0.00 without the defect. The relaxation and the second sampling of k took 63 min of wall time on 16 CPU cores.

Its atoms are O 1 to 8, Al 9 to 16, Cr 17 to 25, Ga 26 to 33, Br 34 to 97 and Ag 98 to 105. These are the relaxed atoms nearest to the defect, and any others that moved far, with the moments that VASP found in their spheres.

| Atom | From the defect (Å) | Offset x, y, z (Å) | Moved (Å) | Moment (μB) |
|---|---|---|---|---|
| Cr25 (the defect's) | 0.00 | 0.00 0.00 0.00 |  | 3.48 |
| Br76 | 2.53 | 0.99 2.27 −0.53 | 0.14 | 0.00 |
| Br47 | 2.54 | −1.03 −2.10 0.99 | 0.10 | −0.05 |
| Br75 | 2.61 | 2.33 −0.83 0.85 | 0.15 | −0.04 |
| Br48 | 2.63 | −2.41 0.99 −0.36 | 0.22 | 0.00 |
| Br49 | 2.90 | −0.15 −0.50 −2.85 | 0.74 | 0.01 |
| Al9 | 3.51 | −1.87 1.02 −2.79 | 0.10 | 0.00 |
| Br78 | 3.65 | 0.10 0.57 3.61 | 0.41 | 0.01 |
| Cr18 | 3.69 | −1.32 3.34 −0.84 | 0.15 | −2.80 |
| Cr21 | 3.69 | 1.28 −3.20 1.32 | 0.14 | 2.81 |
| Al14 | 3.88 | 1.82 −0.90 3.30 | 0.06 | 0.00 |
| O1 | 4.06 | −1.39 2.68 −2.71 | 0.12 | 0.00 |
| Br72 | 4.13 | 1.21 −3.79 −1.09 | 0.11 | −0.04 |
| O6 | 4.31 | 1.35 −2.56 3.18 | 0.08 | 0.00 |
| Ag102 | 4.79 | 2.59 2.87 −2.84 | 1.53 | 0.00 |

VASP's levels round the last filled one were these, in eV.

```
 spin component 1
 k-point     1 :       0.2720   -0.2300    0.2920
  band No.  band energies     occupation
    414      -0.0493      1.00000
    415      -0.0241      1.00000
    416      -0.0059      1.00000
    417       0.0028      1.00000
    418       0.0620      0.96721
    419       0.0723      0.86714
    420       0.1018      0.16565
    421       1.6299      0.00000
    422       2.1283      0.00000
    423       2.1521      0.00000
    424       2.2517      0.00000
    425       2.2667      0.00000
 spin component 2
 k-point     1 :       0.2720   -0.2300    0.2920
  band No.  band energies     occupation
    411      -0.0920      1.00000
    412      -0.0705      1.00000
    413      -0.0292      1.00000
    414       0.0039      1.00000
    415       0.0332      1.00000
    416       0.0669      1.00000
    417       1.6738      0.00000
    418       2.1548      0.00000
    419       2.1961      0.00000
    420       2.2233      0.00000
    421       2.2919      0.00000
    422       2.6330      0.00000
```

The mean potential at the atoms differs from the perfect cell's so that −0.036 eV is added to each, and the perfect cell's highest filled level, −0.016 eV, is taken away. The shares are from VASP's projections on the atoms.

| Spin | Band | Level (eV) | Filling | Atoms spanned | Largest shares |
|---|---|---|---|---|---|
| up | 419 | 0.05 | 0.87 | 13.5 | Ag105 16%, Ag101 14%, Ag103 8% |
| up | 420 | 0.08 | 0.17 | 16.2 | Ag100 13%, Ag104 11%, Ag105 8% |
| up | 421 | 1.61 | 0.00 | 1.9 | Cr21 72%, Br55 9%, Br75 6% |
| down | 416 | 0.05 | 1.00 | 5 | Ag98 35%, Br44 24%, Br81 9% |
| down | 417 | 1.65 | 0.00 | 1.8 | Cr18 73%, Br82 9%, Br48 6% |

The defect, or an ion beside it, has taken one or more electrons from the host, each of which leaves a hole. The orbital that holds the hole, or part of it, spans 16.2 atoms and lies near the valence band's edge, so the hole has gone to the band. From this start the defect doesn't localise that carrier, so this isn't counted as a charge state of its own. The carrier is taken as free, which leaves out any weaker binding.

##### Charge +3, another start, from void 7

VASP printed this energy after each step of the relaxation, in eV, and then these last iterations.

```
   1 F= -.14364898E+04 E0= -.14364846E+04  d E =-.103807E-01  mag=     3.0000
   1 F= -.14366694E+04 E0= -.14366652E+04  d E =-.143667E+04  mag=     3.0000
   2 F= -.14367437E+04 E0= -.14367399E+04  d E =-.143674E+04  mag=     3.0000
   3 F= -.14367881E+04 E0= -.14367845E+04  d E =-.143679E+04  mag=     3.0000
   4 F= -.14368158E+04 E0= -.14368123E+04  d E =-.143682E+04  mag=     3.0000
   5 F= -.14368366E+04 E0= -.14368332E+04  d E =-.143684E+04  mag=     3.0000
   6 F= -.14368493E+04 E0= -.14368458E+04  d E =-.143685E+04  mag=     3.0000
   7 F= -.14368569E+04 E0= -.14368535E+04  d E =-.143686E+04  mag=     3.0000
   8 F= -.14368617E+04 E0= -.14368583E+04  d E =-.143686E+04  mag=     3.0000
   9 F= -.14368648E+04 E0= -.14368615E+04  d E =-.143686E+04  mag=     3.0000
  10 F= -.14368658E+04 E0= -.14368626E+04  d E =-.143687E+04  mag=     3.0000
  11 F= -.14368677E+04 E0= -.14368645E+04  d E =-.143687E+04  mag=     3.0000
  12 F= -.14368688E+04 E0= -.14368655E+04  d E =-.143687E+04  mag=     3.0000
   1 F= -.14368696E+04 E0= -.14368665E+04  d E =-.625794E-02  mag=     3.0000

       N       E                     dE             d eps       ncg     rms          rms(c)
...
DAV:   7    -0.143687073067E+04   -0.41005E-03   -0.46790E-02  2768   0.613E-01    0.812E-01
DAV:   8    -0.143687105840E+04   -0.32773E-03   -0.17496E-02  2568   0.399E-01    0.492E-01
DAV:   9    -0.143687079472E+04    0.26369E-03   -0.53621E-03  2520   0.193E-01    0.350E-01
DAV:  10    -0.143687006727E+04    0.72745E-03   -0.28915E-03  2104   0.171E-01    0.217E-01
DAV:  11    -0.143686976809E+04    0.29918E-03   -0.12210E-03  1536   0.139E-01    0.123E-01
DAV:  12    -0.143686961458E+04    0.15351E-03   -0.64744E-04  1032   0.105E-01
   1 F= -.14368696E+04 E0= -.14368665E+04  d E =-.625794E-02  mag=     3.0000

  free  energy   TOTEN  =     -1436.86961458 eV
  energy  without entropy=    -1436.86335665  energy(sigma->0) =    -1436.86648562
```

It started from PET-OMat's structure, slightly shaken. In 14 steps F fell by 0.38 eV, E0 ended at −1436.8665 eV, and the largest force ended at 0.064 eV/Å. The cell's moment is 3.00 μB, against 0.00 without the defect. The relaxation and the second sampling of k took 110 min of wall time on 16 CPU cores.

Its atoms are O 1 to 8, Al 9 to 16, Cr 17 to 25, Ga 26 to 33, Br 34 to 97 and Ag 98 to 105. These are the relaxed atoms nearest to the defect, and any others that moved far, with the moments that VASP found in their spheres.

| Atom | From the defect (Å) | Offset x, y, z (Å) | Moved (Å) | Moment (μB) |
|---|---|---|---|---|
| Cr25 (the defect's) | 0.00 | 0.00 0.00 0.00 |  | 3.50 |
| Br49 | 2.59 | 0.01 1.26 2.26 | 0.27 | −0.03 |
| Br38 | 2.61 | −1.32 −2.09 0.83 | 0.44 | −0.02 |
| Br52 | 2.62 | 1.37 1.97 −1.05 | 0.86 | −0.03 |
| Br90 | 2.64 | 0.45 −1.36 −2.22 | 0.13 | −0.02 |
| Br73 | 2.91 | 2.68 −1.02 0.49 | 0.20 | 0.01 |
| Ga28 | 4.06 | −0.02 3.14 −2.58 | 0.43 | 0.01 |
| Br94 | 4.07 | −3.06 −0.22 −2.67 | 0.15 | 0.00 |
| Al16 | 4.18 | −1.54 −1.67 −3.51 | 0.11 | 0.00 |
| Al9 | 4.32 | −1.68 2.85 2.78 | 0.08 | 0.00 |
| Ga27 | 4.33 | −3.45 −1.76 1.93 | 0.24 | 0.01 |
| Br45 | 4.47 | −3.49 2.36 1.49 | 0.08 | 0.00 |
| Br83 | 4.56 | −2.00 3.77 −1.61 | 0.49 | 0.00 |
| Br87 | 4.91 | −0.27 1.82 −4.55 | 0.12 | −0.03 |
| Ag100 | 5.88 | −0.73 −5.00 3.01 | 0.73 | −0.04 |
| Ag102 | 6.04 | 2.66 4.59 2.90 | 1.31 | −0.01 |
| Ag103 | 7.29 | −2.36 5.92 −3.53 | 0.44 | −0.08 |

VASP's levels round the last filled one were these, in eV.

```
 spin component 1
 k-point     1 :       0.2720   -0.2300    0.2920
  band No.  band energies     occupation
    414      -0.0228      1.00000
    415      -0.0012      1.00000
    416       0.0156      0.99999
    417       0.0292      0.99956
    418       0.0422      0.99184
    419       0.0598      0.87627
    420       0.0920      0.13235
    421       1.8325      0.00000
    422       2.0108      0.00000
    423       2.0674      0.00000
    424       2.1328      0.00000
    425       2.2045      0.00000
 spin component 2
 k-point     1 :       0.2720   -0.2300    0.2920
  band No.  band energies     occupation
    411      -0.0666      1.00000
    412      -0.0060      1.00000
    413       0.0131      1.00000
    414       0.0401      1.00000
    415       0.0820      1.00000
    416       0.1067      1.00000
    417       2.1246      0.00000
    418       2.2121      0.00000
    419       2.2307      0.00000
    420       2.2840      0.00000
    421       2.6743      0.00000
    422       2.7780      0.00000
```

The mean potential at the atoms differs from the perfect cell's so that −0.046 eV is added to each, and the perfect cell's highest filled level, −0.016 eV, is taken away. The shares are from VASP's projections on the atoms.

| Spin | Band | Level (eV) | Filling | Atoms spanned | Largest shares |
|---|---|---|---|---|---|
| up | 419 | 0.03 | 0.88 | 12.5 | Ag98 19%, Br44 12%, Ag101 11% |
| up | 420 | 0.06 | 0.13 | 15.8 | Ag99 13%, Ag103 12%, Ag104 8% |
| up | 421 | 1.80 | 0.00 | 1.6 | Cr25 78%, Br49 4%, Br52 4% |
| down | 416 | 0.08 | 1.00 | 6 | Ag102 32%, Br76 22%, Br88 9% |
| down | 417 | 2.10 | 0.00 | 2 | Cr23 70%, Br71 8%, Br91 7% |

The defect, or an ion beside it, has taken one or more electrons from the host, each of which leaves a hole. The orbital that holds the hole, or part of it, spans 15.8 atoms and lies near the valence band's edge, so the hole has gone to the band. From this start the defect doesn't localise that carrier, so this isn't counted as a charge state of its own. The carrier is taken as free, which leaves out any weaker binding.

##### Charge +2

VASP printed this energy after each step of the relaxation, in eV, and then these last iterations.

```
   1 F= -.14365330E+04 E0= -.14365330E+04  d E =-.306218E-32  mag=     4.0000
   1 F= -.14368215E+04 E0= -.14368215E+04  d E =-.143682E+04  mag=     3.9996
   2 F= -.14369719E+04 E0= -.14369719E+04  d E =-.143697E+04  mag=     4.0002
   3 F= -.14370061E+04 E0= -.14370061E+04  d E =-.143701E+04  mag=     4.0005
   4 F= -.14370320E+04 E0= -.14370320E+04  d E =-.143703E+04  mag=     3.9998
   5 F= -.14370418E+04 E0= -.14370418E+04  d E =-.143704E+04  mag=     4.0000
   6 F= -.14370478E+04 E0= -.14370478E+04  d E =-.143705E+04  mag=     4.0002
   7 F= -.14370523E+04 E0= -.14370523E+04  d E =-.143705E+04  mag=     4.0000
   8 F= -.14370559E+04 E0= -.14370559E+04  d E =-.143706E+04  mag=     4.0000
   9 F= -.14370584E+04 E0= -.14370584E+04  d E =-.143706E+04  mag=     3.9999
  10 F= -.14370602E+04 E0= -.14370602E+04  d E =-.143706E+04  mag=     3.9999
  11 F= -.14370603E+04 E0= -.14370603E+04  d E =-.143706E+04  mag=     4.0002
   1 F= -.14370611E+04 E0= -.14370611E+04  d E =-.204878E-17  mag=     4.0000

       N       E                     dE             d eps       ncg     rms          rms(c)
...
DAV:   4    -0.143705464352E+04    0.41536E-01   -0.19642E-01  2560   0.164E+00    0.440E-01
DAV:   5    -0.143706131446E+04   -0.66709E-02   -0.61793E-02  2432   0.650E-01    0.465E-01
DAV:   6    -0.143706178731E+04   -0.47285E-03   -0.81680E-03  3168   0.317E-01    0.317E-01
DAV:   7    -0.143706137852E+04    0.40879E-03   -0.27269E-03  2016   0.173E-01    0.220E-01
DAV:   8    -0.143706114301E+04    0.23551E-03   -0.98343E-04  1464   0.124E-01    0.913E-02
DAV:   9    -0.143706105375E+04    0.89264E-04   -0.46559E-04   968   0.112E-01
   1 F= -.14370611E+04 E0= -.14370611E+04  d E =-.204878E-17  mag=     4.0000

  free  energy   TOTEN  =     -1437.06105375 eV
  energy  without entropy=    -1437.06105375  energy(sigma->0) =    -1437.06105375
```

It has 1 electron more than the nominal charges would give. It started from PET-MAD's structure, with the bonds round one or two ions bent to hold the extra charge, slightly shaken. In 13 steps F fell by 0.53 eV, E0 ended at −1437.0611 eV, and the largest force ended at 0.075 eV/Å. The cell's moment is 4.00 μB, against 0.00 without the defect. The relaxation and the second sampling of k took 154 min of wall time on 16 CPU cores.

Its atoms are O 1 to 8, Al 9 to 16, Cr 17 to 25, Ga 26 to 33, Br 34 to 97 and Ag 98 to 105. These are the relaxed atoms nearest to the defect, and any others that moved far, with the moments that VASP found in their spheres.

| Atom | From the defect (Å) | Offset x, y, z (Å) | Moved (Å) | Moment (μB) |
|---|---|---|---|---|
| Cr25 (the defect's) | 0.00 | 0.00 0.00 0.00 |  | 3.48 |
| Br76 | 2.53 | 0.98 2.27 −0.54 | 0.15 | 0.00 |
| Br47 | 2.54 | −1.02 −2.12 0.95 | 0.12 | −0.05 |
| Br75 | 2.61 | 2.34 −0.83 0.82 | 0.16 | −0.04 |
| Br48 | 2.63 | −2.41 0.99 −0.38 | 0.22 | 0.00 |
| Br49 | 2.91 | −0.14 −0.50 −2.86 | 0.75 | 0.01 |
| Al9 | 3.52 | −1.87 1.01 −2.81 | 0.11 | 0.00 |
| Br78 | 3.60 | 0.09 0.56 3.55 | 0.45 | 0.01 |
| Cr21 | 3.70 | 1.29 −3.21 1.29 | 0.15 | 2.81 |
| Cr18 | 3.70 | −1.33 3.34 −0.87 | 0.15 | −2.80 |
| Al14 | 3.85 | 1.82 −0.90 3.27 | 0.06 | 0.00 |
| O1 | 4.07 | −1.40 2.68 −2.73 | 0.12 | 0.00 |
| Br72 | 4.14 | 1.24 −3.79 −1.12 | 0.11 | −0.03 |
| O6 | 4.29 | 1.36 −2.57 3.15 | 0.08 | 0.00 |
| Ag102 | 4.79 | 2.58 2.86 −2.85 | 1.52 | 0.00 |

VASP's levels round the last filled one were these, in eV.

```
 spin component 1
 k-point     1 :       0.2720   -0.2300    0.2920
  band No.  band energies     occupation
    415       0.0700      1.00000
    416       0.0817      1.00000
    417       0.1334      1.00000
    418       0.1694      1.00000
    419       0.1772      1.00000
    420       0.2600      1.00000
    421       1.5841      0.00000
    422       2.0471      0.00000
    423       2.2145      0.00000
    424       2.2272      0.00000
    425       2.2640      0.00000
    426       2.3424      0.00000
 spin component 2
 k-point     1 :       0.2720   -0.2300    0.2920
  band No.  band energies     occupation
    411       0.0283      1.00000
    412       0.0961      1.00000
    413       0.1098      1.00000
    414       0.1505      1.00000
    415       0.1995      1.00000
    416       0.2374      1.00000
    417       1.6173      0.00000
    418       2.1102      0.00000
    419       2.2167      0.00000
    420       2.2380      0.00000
    421       2.2496      0.00000
    422       2.6368      0.00000
```

The mean potential at the atoms differs from the perfect cell's so that −0.061 eV is added to each, and the perfect cell's highest filled level, −0.016 eV, is taken away. The shares are from VASP's projections on the atoms.

| Spin | Band | Level (eV) | Filling | Atoms spanned | Largest shares |
|---|---|---|---|---|---|
| up | 418 | 0.12 | 1.00 | 10 | Ag104 24%, Br92 12%, Ag105 9% |
| up | 419 | 0.13 | 1.00 | 10.6 | Ag101 19%, Ag105 18%, Ag100 7% |
| up | 420 | 0.21 | 1.00 | 5.9 | Ag100 34%, Ag104 15%, Br60 14% |
| up | 421 | 1.54 | 0.00 | 1.9 | Cr21 72%, Br55 9%, Br85 6% |
| down | 414 | 0.10 | 1.00 | 8 | Ag101 21%, Ag105 21%, Br63 14% |
| down | 415 | 0.15 | 1.00 | 6.4 | Ag100 34%, Br60 13%, Ag104 12% |
| down | 416 | 0.19 | 1.00 | 8.5 | Ag101 22%, Ag105 21%, Br63 8% |
| down | 417 | 1.57 | 0.00 | 1.8 | Cr18 73%, Br82 9%, Br48 6% |

VASP's potentials at the atoms were these, in eV.

```
       1 -78.7369       2 -78.2286       3 -78.1552       4 -78.2228       5 -78.3473
       6 -78.7530       7 -78.2504       8 -78.2784       9 -83.0579      10 -82.3967
      11 -82.2475      12 -82.2995      13 -82.4644      14 -83.0475      15 -82.3201
      16 -82.3031      17-160.9686      18-161.5525      19-161.0208      20-160.9080
      21-161.5636      22-161.1015      23-161.0614      24-161.0408      25-159.7703
      26 -74.0583      27 -74.0413      28 -74.0844      29 -74.4648      30 -74.0915
      31 -74.0642      32 -74.4813      33 -74.2138      34 -69.3203      35 -69.0270
      36 -68.6115      37 -69.2935      38 -69.0374      39 -69.3438      40 -68.9287
      41 -68.5841      42 -69.2463      43 -69.3972      44 -68.6366      45 -69.5166
      46 -68.8819      47 -69.9998      48 -70.6388      49 -69.4712      50 -69.4482
      51 -69.5021      52 -68.6083      53 -69.0232      54 -69.2428      55 -69.8224
      56 -69.4008      57 -68.8874      58 -69.0417      59 -69.3220      60 -68.4553
      61 -68.9848      62 -68.7469      63 -68.5130      64 -69.2502      65 -68.7196
      66 -69.3485      67 -69.0731      68 -68.6062      69 -69.0318      70 -69.0392
      71 -69.3888      72 -69.3307      73 -68.5978      74 -69.5004      75 -70.6799
      76 -69.8507      77 -69.2376      78 -69.5094      79 -68.5188      80 -69.4755
      81 -68.9930      82 -69.8275      83 -69.1434      84 -68.9207      85 -69.4138
      86 -69.4952      87 -69.3403      88 -69.5454      89 -68.8058      90 -68.9916
      91 -69.3250      92 -68.5319      93 -69.0344      94 -68.7538      95 -68.5422
      96 -69.3432      97 -68.7706      98 -81.1443      99 -81.5185     100 -80.8790
     101 -80.8779     102 -81.5420     103 -81.0693     104 -80.8869     105 -80.9134
```

The point-charge model gives +1.218 eV for the images. Beyond 7.61 Å the 34 far atoms' potentials differ from the model's by −0.023 V, with a scatter of 0.070 V. So E_corr = 1.218 − (+2)(−0.023) = +1.264 eV.

E_defect − E_perfect = −1437.0611 − (−1420.4327) = −16.628 eV.

With the second sampling of k the same atoms gave this.

```
   1 F= -.14370597E+04 E0= -.14370597E+04  d E =-.164124E-53  mag=     4.0000
```

There the difference is −1437.0597 − (−1420.4321) = −16.628 eV. The error bar is √(0.001² + 0.141² + 0.001²), which is rounded to 0.14 eV.

Against the pure elements, with E_F = 0, E_f = −16.628 + (1.264) − (−12.004) + (+2)(−0.006) = −3.37 ± 0.14 eV. It becomes −3.37 − (−5.72) = 2.35 eV when O-rich and −3.37 − (−2.89) = −0.48 eV when O-poor.

#### The Cr-on-Al antisite, on site Al1

##### Charge +1

VASP printed this energy after each step of the relaxation, in eV, and then these last iterations.

```
   1 F= -.14232147E+04 E0= -.14232147E+04  d E =-.150217E-23  mag=     1.9995
   1 F= -.14245971E+04 E0= -.14245971E+04  d E =-.142460E+04  mag=     2.0008
   2 F= -.14247286E+04 E0= -.14247286E+04  d E =-.142473E+04  mag=     2.0015
   3 F= -.14247498E+04 E0= -.14247498E+04  d E =-.142475E+04  mag=     2.0001
   4 F= -.14247605E+04 E0= -.14247605E+04  d E =-.142476E+04  mag=     2.0001
   5 F= -.14247662E+04 E0= -.14247662E+04  d E =-.142477E+04  mag=     1.9998
   6 F= -.14247699E+04 E0= -.14247699E+04  d E =-.142477E+04  mag=     1.9999
   7 F= -.14247739E+04 E0= -.14247739E+04  d E =-.142477E+04  mag=     2.0000
   8 F= -.14247778E+04 E0= -.14247778E+04  d E =-.142478E+04  mag=     1.9999
   9 F= -.14247835E+04 E0= -.14247835E+04  d E =-.142478E+04  mag=     2.0000
  10 F= -.14247920E+04 E0= -.14247920E+04  d E =-.142479E+04  mag=     2.0001
  11 F= -.14248001E+04 E0= -.14248001E+04  d E =-.142480E+04  mag=     1.9999
  12 F= -.14248071E+04 E0= -.14248071E+04  d E =-.142481E+04  mag=     2.0001
  13 F= -.14248174E+04 E0= -.14248174E+04  d E =-.142482E+04  mag=     2.0000
  14 F= -.14248191E+04 E0= -.14248191E+04  d E =-.142482E+04  mag=     2.0000
  15 F= -.14248203E+04 E0= -.14248203E+04  d E =-.142482E+04  mag=     2.0000
  16 F= -.14248220E+04 E0= -.14248220E+04  d E =-.142482E+04  mag=     1.9999
  17 F= -.14248229E+04 E0= -.14248229E+04  d E =-.142482E+04  mag=     2.0001
  18 F= -.14248234E+04 E0= -.14248234E+04  d E =-.142482E+04  mag=     2.0000
   1 F= -.14248239E+04 E0= -.14248239E+04  d E =-.505082E-11  mag=     2.0000

       N       E                     dE             d eps       ncg     rms          rms(c)
...
DAV:   4    -0.142481453861E+04    0.78193E-01   -0.30846E-01  2536   0.217E+00    0.643E-01
DAV:   5    -0.142482478164E+04   -0.10243E-01   -0.10686E-01  2552   0.824E-01    0.611E-01
DAV:   6    -0.142482547411E+04   -0.69247E-03   -0.15110E-02  3104   0.381E-01    0.404E-01
DAV:   7    -0.142482453287E+04    0.94123E-03   -0.56474E-03  2616   0.272E-01    0.250E-01
DAV:   8    -0.142482402064E+04    0.51223E-03   -0.21904E-03  2200   0.159E-01    0.930E-02
DAV:   9    -0.142482385441E+04    0.16624E-03   -0.67012E-04  1208   0.103E-01
   1 F= -.14248239E+04 E0= -.14248239E+04  d E =-.505082E-11  mag=     2.0000

  free  energy   TOTEN  =     -1424.82385441 eV
  energy  without entropy=    -1424.82385441  energy(sigma->0) =    -1424.82385441
```

It has 1 hole more than the nominal charges would give. It started from the perfect crystal's positions, with the bonds round one or two ions bent to hold the extra charge, slightly shaken. In 20 steps F fell by 1.61 eV, E0 ended at −1424.8238 eV, and the largest force ended at 0.064 eV/Å. The cell's moment is 2.00 μB, against 0.00 without the defect. The relaxation and the second sampling of k took 220 min of wall time on 16 CPU cores.

Its atoms are O 1 to 8, Al 9 to 15, Cr 16 to 24, Ga 25 to 32, Br 33 to 96 and Ag 97 to 104. These are the relaxed atoms nearest to the defect, and any others that moved far, with the moments that VASP found in their spheres.

| Atom | From the defect (Å) | Offset x, y, z (Å) | Moved (Å) | Moment (μB) |
|---|---|---|---|---|
| Cr20 (the defect's) | 0.00 | 0.00 0.00 0.00 | 0.10 | 2.19 |
| O5 | 1.77 | 0.51 1.69 0.14 | 0.07 | −0.04 |
| Br80 | 2.25 | 1.62 −1.45 −0.59 | 0.02 | −0.10 |
| Br76 | 2.30 | −1.97 −0.36 −1.12 | 0.10 | −0.08 |
| Br79 | 2.37 | −0.53 −0.17 2.30 | 0.13 | −0.02 |
| Cr22 | 3.07 | 0.59 2.17 2.09 | 0.04 | −2.79 |
| Ga32 | 3.51 | 1.04 3.24 −0.88 | 0.14 | 0.00 |
| Br43 | 3.80 | 2.79 1.09 2.34 | 0.13 | 0.03 |
| Br65 | 4.00 | −1.25 −3.62 1.15 | 0.06 | −0.03 |
| Br87 | 4.11 | −1.70 3.21 1.91 | 0.05 | 0.04 |
| Br50 | 4.17 | 0.01 0.82 −4.09 | 0.05 | 0.00 |
| Ag101 | 4.37 | −4.34 0.53 −0.20 | 0.24 | −0.03 |
| Br53 | 4.54 | 3.02 2.76 −1.96 | 0.17 | 0.00 |
| Br88 | 4.56 | −0.75 4.04 −1.97 | 0.07 | 0.00 |
| Ag97 | 4.57 | 4.25 1.68 0.23 | 1.30 | 0.00 |

These pairs are much closer than any of their kind in the perfect crystal: Cr–Cr at 3.07 Å.

VASP's levels round the last filled one were these, in eV.

```
 spin component 1
 k-point     1 :       0.2720   -0.2300    0.2920
  band No.  band energies     occupation
    413      -0.0499      1.00000
    414      -0.0081      1.00000
    415      -0.0048      1.00000
    416       0.0262      1.00000
    417       0.0571      1.00000
    418       0.1004      1.00000
    419       0.4677      0.00000
    420       0.5604      0.00000
    421       1.1193      0.00000
    422       2.1164      0.00000
    423       2.1296      0.00000
    424       2.1529      0.00000
 spin component 2
 k-point     1 :       0.2720   -0.2300    0.2920
  band No.  band energies     occupation
    411      -0.0936      1.00000
    412      -0.0450      1.00000
    413      -0.0279      1.00000
    414      -0.0036      1.00000
    415       0.0357      1.00000
    416       0.0602      1.00000
    417       1.7015      0.00000
    418       1.9556      0.00000
    419       2.0106      0.00000
    420       2.0487      0.00000
    421       2.0776      0.00000
    422       2.2338      0.00000
```

The mean potential at the atoms differs from the perfect cell's so that +0.008 eV is added to each, and the perfect cell's highest filled level, −0.016 eV, is taken away. The shares are from VASP's projections on the atoms.

| Spin | Band | Level (eV) | Filling | Atoms spanned | Largest shares |
|---|---|---|---|---|---|
| up | 418 | 0.12 | 1.00 | 8.4 | Ag99 23%, Ag103 19%, Br59 11% |
| up | 419 | 0.49 | 0.00 | 2.3 | Cr20 63%, Br80 13%, Br79 8% |
| up | 420 | 0.58 | 0.00 | 2.7 | Cr20 58%, Br76 13%, Br80 10% |
| up | 421 | 1.14 | 0.00 | 2.1 | Cr20 68%, O5 8%, Br79 8% |
| down | 416 | 0.08 | 1.00 | 13.2 | Ag104 18%, Ag100 11%, Ag99 10% |
| down | 417 | 1.73 | 0.00 | 2.2 | Cr22 65%, Cr20 10%, Br49 8% |

VASP's potentials at the atoms were these, in eV.

```
       1 -78.5176       2 -78.3599       3 -78.3438       4 -78.4237       5 -79.5694
       6 -78.3500       7 -78.3584       8 -78.3978       9 -82.6484      10 -82.4838
      11 -82.4804      12 -82.5111      13 -82.4865      14 -82.4646      15 -82.4925
      16-161.0931      17-161.2635      18-161.2139      19-161.0744      20-162.7640
      21-161.0834      22-161.4660      23-161.1719      24-161.0771      25 -74.2539
      26 -74.2307      27 -74.2779      28 -74.3910      29 -74.2429      30 -74.2501
      31 -74.2527      32 -74.7487      33 -69.4625      34 -69.2401      35 -68.7731
      36 -69.2315      37 -69.2266      38 -69.5121      39 -69.1185      40 -68.8341
      41 -69.2514      42 -69.4802      43 -68.9016      44 -69.3525      45 -68.9386
      46 -68.6504      47 -69.6117      48 -69.2428      49 -69.9632      50 -69.2861
      51 -68.8799      52 -69.1150      53 -69.6594      54 -69.5150      55 -69.5711
      56 -68.9266      57 -69.2314      58 -69.5202      59 -68.6064      60 -69.2433
      61 -68.9664      62 -68.7126      63 -69.4725      64 -68.9495      65 -69.5011
      66 -69.2248      67 -68.7623      68 -69.3699      69 -69.2447      70 -69.5055
      71 -69.1090      72 -68.8342      73 -69.2159      74 -69.4984      75 -68.8396
      76 -70.2954      77 -68.9578      78 -68.6486      79 -70.3269      80 -69.9920
      81 -69.6072      82 -69.2704      83 -68.7863      84 -69.0949      85 -69.4391
      86 -69.5044      87 -69.3578      88 -69.1234      89 -69.2227      90 -69.5052
      91 -68.6042      92 -69.2021      93 -68.9262      94 -68.7009      95 -69.4617
      96 -68.9242      97 -81.4651      98 -81.1280      99 -81.0769     100 -81.1189
     101 -81.6419     102 -81.0974     103 -81.0838     104 -81.1121
```

The point-charge model gives +0.305 eV for the images. Beyond 7.61 Å the 40 far atoms' potentials differ from the model's by +0.024 V, with a scatter of 0.049 V. So E_corr = 0.305 − (+1)(0.024) = +0.281 eV.

E_defect − E_perfect = −1424.8238 − (−1420.4327) = −4.391 eV.

With the second sampling of k the same atoms gave this.

```
   1 F= -.14248241E+04 E0= -.14248241E+04  d E =-.132889E-30  mag=     1.9999
```

There the difference is −1424.8241 − (−1420.4321) = −4.392 eV. The error bar is √(0.001² + 0.049² + 0.001²), which is rounded to 0.05 eV.

Against the pure elements, with E_F = 0, E_f = −4.391 + (0.281) + (−6.668) − (−12.004) + (+1)(−0.006) = 1.22 ± 0.05 eV. It becomes 1.22 + (−4.91) − (−5.72) = 2.03 eV when O-rich and 1.22 + (−2.08) − (−2.89) = 2.03 eV when O-poor.

##### Charge 0

VASP printed this energy after each step of the relaxation, in eV, and then these last iterations.

```
   1 F= -.14234848E+04 E0= -.14234848E+04  d E =-.144239E-20  mag=     3.0000
   1 F= -.14245492E+04 E0= -.14245492E+04  d E =-.142455E+04  mag=     3.0000
   2 F= -.14247589E+04 E0= -.14247589E+04  d E =-.142476E+04  mag=     3.0000
   3 F= -.14248353E+04 E0= -.14248353E+04  d E =-.142484E+04  mag=     3.0000
   4 F= -.14248639E+04 E0= -.14248639E+04  d E =-.142486E+04  mag=     3.0000
   5 F= -.14248898E+04 E0= -.14248898E+04  d E =-.142489E+04  mag=     3.0000
   6 F= -.14249203E+04 E0= -.14249203E+04  d E =-.142492E+04  mag=     3.0000
   7 F= -.14249307E+04 E0= -.14249307E+04  d E =-.142493E+04  mag=     3.0000
   8 F= -.14249385E+04 E0= -.14249385E+04  d E =-.142494E+04  mag=     3.0000
   9 F= -.14249406E+04 E0= -.14249406E+04  d E =-.142494E+04  mag=     3.0000
  10 F= -.14249418E+04 E0= -.14249418E+04  d E =-.142494E+04  mag=     3.0000
  11 F= -.14249389E+04 E0= -.14249389E+04  d E =-.142494E+04  mag=     3.0000
  12 F= -.14249431E+04 E0= -.14249431E+04  d E =-.142494E+04  mag=     3.0000
  13 F= -.14249431E+04 E0= -.14249431E+04  d E =-.142494E+04  mag=     3.0000
   1 F= -.14249438E+04 E0= -.14249438E+04  d E =-.585539E-18  mag=     3.0000
   1 F= -.14248213E+04 E0= -.14248213E+04  d E =-.111243E-14  mag=     3.0000
   1 F= -.14249438E+04 E0= -.14249438E+04  d E =-.119460E-20  mag=     3.0000

       N       E                     dE             d eps       ncg     rms          rms(c)
...
DAV:  15    -0.142494545557E+04    0.35489E-03   -0.33775E-02  2856   0.489E-01    0.338E-01
DAV:  16    -0.142494531918E+04    0.13639E-03   -0.86480E-03  2784   0.254E-01    0.252E-01
DAV:  17    -0.142494431004E+04    0.10091E-02   -0.44294E-03  2016   0.284E-01    0.179E-01
DAV:  18    -0.142494378115E+04    0.52889E-03   -0.62072E-03  2688   0.256E-01    0.979E-02
DAV:  19    -0.142494385496E+04   -0.73809E-04   -0.31050E-03  2208   0.126E-01    0.112E-01
DAV:  20    -0.142494380706E+04    0.47897E-04   -0.26978E-04  1000   0.764E-02
   1 F= -.14249438E+04 E0= -.14249438E+04  d E =-.119460E-20  mag=     3.0000

  free  energy   TOTEN  =     -1424.94380706 eV
  energy  without entropy=    -1424.94380706  energy(sigma->0) =    -1424.94380706
```

At this charge every ion could keep its nominal one. It started from PET-MAD's structure, slightly shaken. In 17 steps F fell by 1.46 eV, E0 ended at −1424.9438 eV, and the largest force ended at 0.050 eV/Å. The cell's moment is 3.00 μB, against 0.00 without the defect. The relaxation and the second sampling of k took 98 min of wall time on 16 CPU cores.

Its atoms are O 1 to 8, Al 9 to 15, Cr 16 to 24, Ga 25 to 32, Br 33 to 96 and Ag 97 to 104. These are the relaxed atoms nearest to the defect, and any others that moved far, with the moments that VASP found in their spheres.

| Atom | From the defect (Å) | Offset x, y, z (Å) | Moved (Å) | Moment (μB) |
|---|---|---|---|---|
| Cr20 (the defect's) | 0.00 | 0.00 0.00 0.00 | 0.38 | 2.76 |
| O5 | 1.88 | −0.04 1.87 −0.19 | 0.27 | 0.01 |
| Br80 | 2.40 | 1.40 −1.31 −1.44 | 0.53 | −0.03 |
| Br76 | 2.44 | −1.98 −0.45 −1.36 | 0.25 | −0.04 |
| Br79 | 2.49 | −1.27 0.28 2.13 | 0.58 | 0.01 |
| Br43 | 2.69 | 2.06 0.68 1.60 | 0.97 | 0.01 |
| Cr22 | 2.89 | 0.10 2.35 1.68 | 0.26 | −2.78 |
| Ag97 | 3.44 | 3.27 0.62 −0.88 | 0.48 | 0.00 |
| Ga32 | 3.53 | 0.67 3.24 −1.22 | 0.09 | 0.00 |
| Br65 | 3.84 | −1.53 −3.42 0.84 | 0.04 | −0.03 |
| Ag101 | 4.21 | −4.13 0.71 −0.41 | 0.26 | 0.00 |
| Br87 | 4.49 | −2.01 3.69 1.57 | 0.29 | 0.04 |
| Br53 | 4.50 | 2.64 2.76 −2.39 | 0.12 | 0.00 |
| Br50 | 4.51 | −0.23 0.89 −4.42 | 0.04 | 0.00 |

These pairs are much closer than any of their kind in the perfect crystal: Cr–Cr at 2.89 Å.

VASP's levels round the last filled one were these, in eV.

```
 spin component 1
 k-point     1 :       0.2720   -0.2300    0.2920
  band No.  band energies     occupation
    414      -0.0963      1.00000
    415      -0.0868      1.00000
    416      -0.0701      1.00000
    417      -0.0176      1.00000
    418       0.0046      1.00000
    419       0.0849      1.00000
    420       1.9266      0.00000
    421       2.0087      0.00000
    422       2.0507      0.00000
    423       2.0951      0.00000
    424       2.1315      0.00000
    425       2.2625      0.00000
 spin component 2
 k-point     1 :       0.2720   -0.2300    0.2920
  band No.  band energies     occupation
    411      -0.1298      1.00000
    412      -0.1093      1.00000
    413      -0.0802      1.00000
    414      -0.0504      1.00000
    415      -0.0292      1.00000
    416       0.1223      1.00000
    417       1.9996      0.00000
    418       2.0191      0.00000
    419       2.0326      0.00000
    420       2.0827      0.00000
    421       2.5442      0.00000
    422       2.5965      0.00000
```

The mean potential at the atoms differs from the perfect cell's so that −0.014 eV is added to each, and the perfect cell's highest filled level, −0.016 eV, is taken away. The shares are from VASP's projections on the atoms.

| Spin | Band | Level (eV) | Filling | Atoms spanned | Largest shares |
|---|---|---|---|---|---|
| up | 419 | 0.09 | 1.00 | 4.5 | Ag101 43%, Br75 12%, Br76 10% |
| up | 420 | 1.93 | 0.00 | 3.5 | Cr20 49%, Cr24 20%, Br80 5% |
| down | 416 | 0.12 | 1.00 | 4.1 | Ag101 45%, Br75 15%, Br48 7% |
| down | 417 | 2.00 | 0.00 | 3.5 | Cr23 50%, Cr22 15%, Br70 5% |

E_defect − E_perfect = −1424.9438 − (−1420.4327) = −4.511 eV.

With the second sampling of k the same atoms gave this.

```
   1 F= -.14249416E+04 E0= -.14249416E+04  d E =-.277365E-59  mag=     3.0000
```

There the difference is −1424.9416 − (−1420.4321) = −4.509 eV. The error bar is √(0.002² + 0.002²), which is rounded to 0.01 eV.

Against the pure elements, with E_F = 0, E_f = −4.511 + (−6.668) − (−12.004) = 0.83 ± 0.01 eV. It becomes 0.83 + (−4.91) − (−5.72) = 1.64 eV when O-rich and 0.83 + (−2.08) − (−2.89) = 1.64 eV when O-poor.

##### Charge −1

VASP printed this energy after each step of the relaxation, in eV, and then these last iterations.

```
   1 F= -.14225136E+04 E0= -.14225084E+04  d E =-.104080E-01  mag=     3.7307
   1 F= -.14231111E+04 E0= -.14231096E+04  d E =-.142311E+04  mag=     4.0848
   2 F= -.14232279E+04 E0= -.14232279E+04  d E =-.142323E+04  mag=     4.4272
   3 F= -.14232857E+04 E0= -.14232857E+04  d E =-.142329E+04  mag=     4.0051
   4 F= -.14233220E+04 E0= -.14233220E+04  d E =-.142332E+04  mag=     4.0141
   5 F= -.14233490E+04 E0= -.14233490E+04  d E =-.142335E+04  mag=     4.0274
   6 F= -.14233577E+04 E0= -.14233577E+04  d E =-.142336E+04  mag=     4.0006
   7 F= -.14233735E+04 E0= -.14233735E+04  d E =-.142337E+04  mag=     3.9995
   8 F= -.14233770E+04 E0= -.14233770E+04  d E =-.142338E+04  mag=     3.9998
   9 F= -.14234070E+04 E0= -.14234070E+04  d E =-.142341E+04  mag=     3.9996
  10 F= -.14234233E+04 E0= -.14234233E+04  d E =-.142342E+04  mag=     3.9994
  11 F= -.14234361E+04 E0= -.14234361E+04  d E =-.142344E+04  mag=     3.9989
  12 F= -.14234431E+04 E0= -.14234431E+04  d E =-.142344E+04  mag=     3.9996
  13 F= -.14234482E+04 E0= -.14234482E+04  d E =-.142345E+04  mag=     4.0000
  14 F= -.14234525E+04 E0= -.14234525E+04  d E =-.142345E+04  mag=     3.9999
  15 F= -.14234549E+04 E0= -.14234549E+04  d E =-.142345E+04  mag=     4.0007
  16 F= -.14234561E+04 E0= -.14234561E+04  d E =-.142346E+04  mag=     4.0000
  17 F= -.14234564E+04 E0= -.14234564E+04  d E =-.142346E+04  mag=     3.9998
  18 F= -.14234570E+04 E0= -.14234570E+04  d E =-.142346E+04  mag=     4.0000
  19 F= -.14234565E+04 E0= -.14234565E+04  d E =-.142346E+04  mag=     4.0002
   1 F= -.14234585E+04 E0= -.14234585E+04  d E =-.457671E-14  mag=     4.0000
   1 F= -.14234419E+04 E0= -.14234419E+04  d E =-.321840E-11  mag=     3.9869
   1 F= -.14234584E+04 E0= -.14234584E+04  d E =-.211575-105  mag=     4.0000

       N       E                     dE             d eps       ncg     rms          rms(c)
...
DAV:  13    -0.142345686139E+04    0.15005E-01   -0.43341E-02  2448   0.101E+00    0.367E-01
DAV:  14    -0.142345843592E+04   -0.15745E-02   -0.62109E-02  2616   0.557E-01    0.291E-01
DAV:  15    -0.142345905824E+04   -0.62232E-03   -0.11145E-02  2416   0.264E-01    0.303E-01
DAV:  16    -0.142345871824E+04    0.33999E-03   -0.24535E-03  2096   0.239E-01    0.207E-01
DAV:  17    -0.142345840785E+04    0.31039E-03   -0.29453E-03  2344   0.151E-01    0.130E-01
DAV:  18    -0.142345842089E+04   -0.13035E-04   -0.77244E-04  1272   0.870E-02
   1 F= -.14234584E+04 E0= -.14234584E+04  d E =-.211575-105  mag=     4.0000

  free  energy   TOTEN  =     -1423.45842089 eV
  energy  without entropy=    -1423.45842089  energy(sigma->0) =    -1423.45842089
```

It has 1 electron more than the nominal charges would give. It started from the perfect crystal's positions, with the bonds round one or two ions bent to hold the extra charge, slightly shaken. In 23 steps F fell by 0.94 eV, E0 ended at −1423.4584 eV, and the largest force ended at 0.030 eV/Å. The cell's moment is 4.00 μB, against 0.00 without the defect. The relaxation and the second sampling of k took 415 min of wall time on 16 CPU cores.

Its atoms are O 1 to 8, Al 9 to 15, Cr 16 to 24, Ga 25 to 32, Br 33 to 96 and Ag 97 to 104. These are the relaxed atoms nearest to the defect, and any others that moved far, with the moments that VASP found in their spheres.

| Atom | From the defect (Å) | Offset x, y, z (Å) | Moved (Å) | Moment (μB) |
|---|---|---|---|---|
| Cr20 (the defect's) | 0.00 | 0.00 0.00 0.00 | 0.34 | 3.41 |
| O5 | 1.95 | 0.85 1.73 0.32 | 0.14 | −0.01 |
| Br76 | 2.47 | −1.98 −1.04 −1.06 | 0.66 | −0.01 |
| Br80 | 2.50 | 1.79 −1.36 −1.09 | 0.65 | −0.01 |
| Br79 | 2.60 | −0.44 0.04 2.56 | 0.28 | 0.03 |
| Cr22 | 3.19 | 0.86 2.16 2.18 | 0.03 | −2.77 |
| Ag97 | 3.51 | 3.49 0.34 0.02 | 0.46 | 0.00 |
| Ga32 | 3.52 | 1.42 3.15 −0.69 | 0.16 | 0.00 |
| Ag101 | 3.80 | −3.78 0.37 0.12 | 0.28 | 0.00 |
| Br65 | 3.99 | −1.08 −3.62 1.26 | 0.07 | −0.03 |
| Br50 | 4.01 | 0.30 0.75 −3.93 | 0.03 | 0.00 |
| Br43 | 4.12 | 3.08 1.10 2.50 | 0.11 | 0.03 |
| Br87 | 4.19 | −1.41 3.38 2.03 | 0.15 | 0.04 |
| Br88 | 4.51 | −0.29 4.08 −1.90 | 0.17 | 0.00 |
| Br72 | 5.84 | −3.57 −4.23 −1.87 | 0.38 | 0.00 |

VASP's levels round the last filled one were these, in eV.

```
 spin component 1
 k-point     1 :       0.2720   -0.2300    0.2920
  band No.  band energies     occupation
    415       0.1780      1.00000
    416       0.2670      1.00000
    417       0.4278      1.00000
    418       0.8469      1.00000
    419       1.0326      1.00000
    420       1.2925      1.00000
    421       1.9480      0.00000
    422       1.9764      0.00000
    423       1.9912      0.00000
    424       2.0307      0.00000
    425       2.5240      0.00000
    426       2.5486      0.00000
 spin component 2
 k-point     1 :       0.2720   -0.2300    0.2920
  band No.  band energies     occupation
    411      -0.0859      1.00000
    412      -0.0780      1.00000
    413      -0.0336      1.00000
    414       0.1926      1.00000
    415       0.2573      1.00000
    416       0.4176      1.00000
    417       1.9605      0.00000
    418       2.0309      0.00000
    419       2.0769      0.00000
    420       2.5416      0.00000
    421       2.5517      0.00000
    422       2.6037      0.00000
```

The mean potential at the atoms differs from the perfect cell's so that −0.026 eV is added to each, and the perfect cell's highest filled level, −0.016 eV, is taken away. The shares are from VASP's projections on the atoms.

| Spin | Band | Level (eV) | Filling | Atoms spanned | Largest shares |
|---|---|---|---|---|---|
| up | 415 | 0.17 | 1.00 | 4.1 | Ag97 43%, Br43 22%, Cr20 7% |
| up | 416 | 0.26 | 1.00 | 6.3 | Ag101 31%, Ag97 14%, Cr20 12% |
| up | 417 | 0.42 | 1.00 | 4.3 | Cr20 40%, Ag97 21%, Br80 14% |
| up | 418 | 0.84 | 1.00 | 1.8 | Cr20 74%, Br80 9%, O5 4% |
| up | 419 | 1.02 | 1.00 | 2.1 | Cr20 68%, Br80 11%, Br76 8% |
| up | 420 | 1.28 | 1.00 | 2 | Cr20 70%, Br80 10%, Br79 7% |
| up | 421 | 1.94 | 0.00 | 4.2 | Cr19 42%, Cr16 23%, Cr21 8% |
| down | 414 | 0.18 | 1.00 | 5.6 | Ag101 37%, Ag97 10%, Br75 10% |
| down | 415 | 0.25 | 1.00 | 4.2 | Ag97 41%, Br43 19%, Br80 18% |
| down | 416 | 0.41 | 1.00 | 4.3 | Ag97 39%, Br80 22%, Br43 14% |
| down | 417 | 1.95 | 0.00 | 2 | Cr18 70%, Br38 8%, Br58 7% |

VASP's potentials at the atoms were these, in eV.

```
       1 -78.4353       2 -78.5155       3 -78.5401       4 -78.5444       5 -77.5856
       6 -78.4880       7 -78.4795       8 -78.4577       9 -82.4992      10 -82.6604
      11 -82.6842      12 -82.7036      13 -82.6477      14 -82.6628      15 -82.6216
      16-161.2456      17-161.1928      18-161.2551      19-161.2643      20-158.0437
      21-161.2361      22-160.6476      23-161.1297      24-161.1959      25 -74.4545
      26 -74.4180      27 -74.3623      28 -74.3411      29 -74.3877      30 -74.3868
      31 -74.3857      32 -73.8881      33 -69.6557      34 -69.4544      35 -69.0050
      36 -69.2976      37 -69.4344      38 -69.6966      39 -69.3205      40 -68.9095
      41 -69.4094      42 -69.6529      43 -68.3883      44 -69.0881      45 -69.0955
      46 -68.8066      47 -69.5838      48 -68.9417      49 -69.1797      50 -69.3726
      51 -68.8678      52 -69.3171      53 -68.9131      54 -69.6203      55 -69.2530
      56 -68.8978      57 -69.4358      58 -69.6955      59 -68.8525      60 -69.3978
      61 -69.1330      62 -68.8071      63 -69.6863      64 -69.1364      65 -69.6115
      66 -69.4052      67 -68.9472      68 -68.9986      69 -69.4020      70 -69.5817
      71 -69.2969      72 -68.8997      73 -69.3928      74 -69.6245      75 -68.7495
      76 -68.4079      77 -69.1270      78 -68.8042      79 -68.6090      80 -68.0005
      81 -69.6021      82 -69.3691      83 -68.8534      84 -69.2979      85 -69.2270
      86 -69.6489      87 -68.9811      88 -68.6431      89 -69.4109      90 -69.6119
      91 -68.8145      92 -69.4317      93 -69.1358      94 -68.7417      95 -69.6535
      96 -69.1386      97 -80.7326      98 -81.2801      99 -81.3378     100 -81.3182
     101 -81.0289     102 -81.2836     103 -81.3119     104 -81.3072
```

The point-charge model gives +0.305 eV for the images. Beyond 7.61 Å the 41 far atoms' potentials differ from the model's by −0.027 V, with a scatter of 0.029 V. So E_corr = 0.305 − (−1)(−0.027) = +0.277 eV.

E_defect − E_perfect = −1423.4584 − (−1420.4327) = −3.026 eV.

With the second sampling of k the same atoms gave this.

```
   1 F= -.14234567E+04 E0= -.14234567E+04  d E =-.228287E-12  mag=     4.0001
```

There the difference is −1423.4567 − (−1420.4321) = −3.025 eV. The error bar is √(0.001² + 0.029² + 0.001²), which is rounded to 0.03 eV.

Against the pure elements, with E_F = 0, E_f = −3.026 + (0.277) + (−6.668) − (−12.004) + (−1)(−0.006) = 2.59 ± 0.03 eV. It becomes 2.59 + (−4.91) − (−5.72) = 3.41 eV when O-rich and 2.59 + (−2.08) − (−2.89) = 3.41 eV when O-poor.

##### Its transition levels

Its lowest states cross where E_F = (2.59 − (0.83))/1 = 1.77 eV, from 0 to −1.

#### The Cr-on-Ga antisite, on site Ga1

##### Charge +1

VASP printed this energy after each step of the relaxation, in eV, and then these last iterations.

```
   1 F= -.14199950E+04 E0= -.14199950E+04  d E =-.886640E-72  mag=     2.0000
   1 F= -.14219532E+04 E0= -.14219532E+04  d E =-.142195E+04  mag=     1.9984
   2 F= -.14220864E+04 E0= -.14220864E+04  d E =-.142209E+04  mag=     2.0003
   3 F= -.14221191E+04 E0= -.14221190E+04  d E =-.142212E+04  mag=     1.9998
   4 F= -.14221303E+04 E0= -.14221301E+04  d E =-.142213E+04  mag=     1.9996
   5 F= -.14221348E+04 E0= -.14221344E+04  d E =-.142213E+04  mag=     2.0000
   6 F= -.14221382E+04 E0= -.14221375E+04  d E =-.142214E+04  mag=     2.0000
   7 F= -.14221419E+04 E0= -.14221405E+04  d E =-.142214E+04  mag=     1.9998
   8 F= -.14221456E+04 E0= -.14221429E+04  d E =-.142215E+04  mag=     2.0022
   9 F= -.14221489E+04 E0= -.14221460E+04  d E =-.142215E+04  mag=     2.0031
  10 F= -.14221503E+04 E0= -.14221472E+04  d E =-.142215E+04  mag=     2.0023
  11 F= -.14221530E+04 E0= -.14221497E+04  d E =-.142215E+04  mag=     2.0069
  12 F= -.14221542E+04 E0= -.14221504E+04  d E =-.142215E+04  mag=     2.0114
  13 F= -.14221552E+04 E0= -.14221513E+04  d E =-.142216E+04  mag=     2.0152
   1 F= -.14221557E+04 E0= -.14221517E+04  d E =-.800956E-02  mag=     2.0204

       N       E                     dE             d eps       ncg     rms          rms(c)
...
DAV:   7    -0.142215811234E+04    0.10006E-02   -0.11770E-02  2264   0.373E-01    0.585E-01
DAV:   8    -0.142215655751E+04    0.15548E-02   -0.11371E-02  2944   0.366E-01    0.423E-01
DAV:   9    -0.142215639594E+04    0.16157E-03   -0.31996E-03  2280   0.183E-01    0.266E-01
DAV:  10    -0.142215594345E+04    0.45249E-03   -0.65940E-04  1192   0.143E-01    0.136E-01
DAV:  11    -0.142215571480E+04    0.22865E-03   -0.14530E-03  1696   0.147E-01    0.129E-01
DAV:  12    -0.142215568495E+04    0.29848E-04   -0.48743E-04  1016   0.892E-02
   1 F= -.14221557E+04 E0= -.14221517E+04  d E =-.800956E-02  mag=     2.0204

  free  energy   TOTEN  =     -1422.15568495 eV
  energy  without entropy=    -1422.14767539  energy(sigma->0) =    -1422.15168017
```

It started from the perfect crystal's positions, with the bonds round one or two ions bent to hold the extra charge, slightly shaken. In 15 steps F fell by 2.16 eV, E0 ended at −1422.1517 eV, and the largest force ended at 0.058 eV/Å. The cell's moment is 2.02 μB, against 0.00 without the defect. The relaxation and the second sampling of k took 190 min of wall time on 16 CPU cores.

Its atoms are O 1 to 8, Al 9 to 16, Cr 17 to 25, Ga 26 to 32, Br 33 to 96 and Ag 97 to 104. These are the relaxed atoms nearest to the defect, and any others that moved far, with the moments that VASP found in their spheres.

| Atom | From the defect (Å) | Offset x, y, z (Å) | Moved (Å) | Moment (μB) |
|---|---|---|---|---|
| Cr23 (the defect's) | 0.00 | 0.00 0.00 0.00 | 0.06 | 2.54 |
| O8 | 1.84 | 0.55 1.44 −1.00 | 0.02 | −0.01 |
| Br67 | 2.29 | 1.63 −1.03 1.23 | 0.15 | −0.09 |
| Br66 | 2.33 | −2.09 0.58 0.85 | 0.36 | −0.10 |
| Br70 | 2.40 | −0.61 −1.21 −1.98 | 0.08 | −0.03 |
| Cr24 | 3.10 | 0.47 0.93 −2.92 | 0.06 | −2.79 |
| Al16 | 3.43 | 1.05 3.14 −0.92 | 0.03 | 0.00 |
| Br68 | 3.89 | 2.75 −0.15 −2.75 | 0.01 | 0.04 |
| Ag104 | 3.89 | −2.73 2.62 −0.91 | 0.31 | −0.07 |
| Br37 | 4.06 | 0.99 2.25 3.24 | 0.08 | 0.00 |
| Br94 | 4.14 | −1.79 1.93 −3.20 | 0.07 | −0.02 |
| Br73 | 4.43 | 0.08 −4.42 0.29 | 0.02 | 0.00 |
| Br93 | 4.57 | −0.65 4.51 −0.26 | 0.05 | 0.00 |
| Br89 | 4.60 | 2.93 3.53 0.33 | 0.05 | 0.00 |

VASP's levels round the last filled one were these, in eV.

```
 spin component 1
 k-point     1 :       0.2720   -0.2300    0.2920
  band No.  band energies     occupation
    408      -0.0991      1.00000
    409      -0.0700      1.00000
    410      -0.0507      1.00000
    411      -0.0412      1.00000
    412      -0.0014      0.99815
    413       0.0268      0.81959
    414       0.0520      0.19154
    415       1.0325      0.00000
    416       1.5019      0.00000
    417       2.0813      0.00000
    418       2.1019      0.00000
    419       2.1185      0.00000
 spin component 2
 k-point     1 :       0.2720   -0.2300    0.2920
  band No.  band energies     occupation
    406      -0.1257      1.00000
    407      -0.1068      1.00000
    408      -0.0983      1.00000
    409      -0.0662      1.00000
    410      -0.0538      1.00000
    411       0.0064      0.99072
    412       1.8177      0.00000
    413       2.0546      0.00000
    414       2.0707      0.00000
    415       2.0970      0.00000
    416       2.3202      0.00000
    417       2.5955      0.00000
```

The mean potential at the atoms differs from the perfect cell's so that 0.000 eV is added to each, and the perfect cell's highest filled level, −0.016 eV, is taken away. The shares are from VASP's projections on the atoms.

| Spin | Band | Level (eV) | Filling | Atoms spanned | Largest shares |
|---|---|---|---|---|---|
| up | 413 | 0.04 | 0.82 | 13.5 | Ag98 15%, Ag102 13%, Ag103 8% |
| up | 414 | 0.07 | 0.19 | 8 | Cr23 27%, Ag104 12%, Br67 11% |
| up | 415 | 1.05 | 0.00 | 2 | Cr23 70%, Br70 10%, Br66 9% |
| up | 416 | 1.52 | 0.00 | 1.8 | Cr23 74%, O8 7%, Br67 7% |
| down | 411 | 0.02 | 0.99 | 5.5 | Ag97 36%, Br43 17%, Br80 10% |
| down | 412 | 1.83 | 0.00 | 1.9 | Cr24 71%, Br90 9%, Br70 7% |

The orbital that holds the hole, or part of it, spans 13.5 atoms and lies near the valence band's edge, so the hole has gone to the band. From this start the defect doesn't localise that carrier, so this isn't counted as a charge state of its own. The carrier is taken as free, which leaves out any weaker binding.

##### Charge 0

VASP printed this energy after each step of the relaxation, in eV, and then these last iterations.

```
   1 F= -.14204391E+04 E0= -.14204391E+04  d E =-.766873E-11  mag=     3.0000
   1 F= -.14216790E+04 E0= -.14216790E+04  d E =-.142168E+04  mag=     3.0000
   2 F= -.14219916E+04 E0= -.14219916E+04  d E =-.142199E+04  mag=     3.0000
   3 F= -.14220511E+04 E0= -.14220511E+04  d E =-.142205E+04  mag=     3.0000
   4 F= -.14220904E+04 E0= -.14220904E+04  d E =-.142209E+04  mag=     3.0000
   5 F= -.14220972E+04 E0= -.14220972E+04  d E =-.142210E+04  mag=     3.0000
   6 F= -.14221035E+04 E0= -.14221035E+04  d E =-.142210E+04  mag=     3.0000
   7 F= -.14221071E+04 E0= -.14221071E+04  d E =-.142211E+04  mag=     3.0000
   8 F= -.14221099E+04 E0= -.14221099E+04  d E =-.142211E+04  mag=     3.0000
   9 F= -.14221113E+04 E0= -.14221113E+04  d E =-.142211E+04  mag=     3.0000
  10 F= -.14221129E+04 E0= -.14221129E+04  d E =-.142211E+04  mag=     3.0000
   1 F= -.14221127E+04 E0= -.14221127E+04  d E =-.126134E-27  mag=     3.0000
   1 F= -.14221146E+04 E0= -.14221146E+04  d E =-.162797E-24  mag=     3.0000

       N       E                     dE             d eps       ncg     rms          rms(c)
...
DAV:   5    -0.142211643618E+04   -0.67113E-02   -0.70578E-02  2408   0.644E-01    0.573E-01
DAV:   6    -0.142211674202E+04   -0.30584E-03   -0.88598E-03  3088   0.280E-01    0.404E-01
DAV:   7    -0.142211618526E+04    0.55676E-03   -0.13932E-03  1640   0.126E-01    0.306E-01
DAV:   8    -0.142211519487E+04    0.99039E-03   -0.17155E-03  2008   0.169E-01    0.159E-01
DAV:   9    -0.142211471645E+04    0.47842E-03   -0.21162E-03  2120   0.185E-01    0.104E-01
DAV:  10    -0.142211459084E+04    0.12562E-03   -0.67354E-04  1104   0.804E-02
   1 F= -.14221146E+04 E0= -.14221146E+04  d E =-.162797E-24  mag=     3.0000

  free  energy   TOTEN  =     -1422.11459084 eV
  energy  without entropy=    -1422.11459084  energy(sigma->0) =    -1422.11459084
```

At this charge every ion could keep its nominal one. It started from PET-MAD's structure, slightly shaken. In 13 steps F fell by 1.68 eV, E0 ended at −1422.1146 eV, and the largest force ended at 0.069 eV/Å. The cell's moment is 3.00 μB, against 0.00 without the defect. The relaxation and the second sampling of k took 184 min of wall time on 16 CPU cores.

Its atoms are O 1 to 8, Al 9 to 16, Cr 17 to 25, Ga 26 to 32, Br 33 to 96 and Ag 97 to 104. These are the relaxed atoms nearest to the defect, and any others that moved far, with the moments that VASP found in their spheres.

| Atom | From the defect (Å) | Offset x, y, z (Å) | Moved (Å) | Moment (μB) |
|---|---|---|---|---|
| Cr23 (the defect's) | 0.00 | 0.00 0.00 0.00 | 0.09 | 2.73 |
| O8 | 1.88 | 0.53 1.45 −1.07 | 0.06 | 0.01 |
| Br67 | 2.34 | 2.00 −0.86 0.85 | 0.35 | −0.02 |
| Br66 | 2.40 | −2.17 0.52 0.88 | 0.27 | −0.01 |
| Br70 | 2.43 | −0.60 −1.23 −2.02 | 0.08 | −0.01 |
| Cr24 | 3.13 | 0.42 0.91 −2.96 | 0.05 | −2.79 |
| Al16 | 3.44 | 1.03 3.12 −1.01 | 0.04 | 0.00 |
| Ag104 | 3.76 | −2.62 2.55 −0.89 | 0.11 | 0.00 |
| Br37 | 3.89 | 0.93 2.24 3.05 | 0.16 | 0.00 |
| Br68 | 3.95 | 2.73 −0.16 −2.85 | 0.03 | 0.04 |
| Br94 | 4.22 | −1.82 1.92 −3.29 | 0.03 | 0.03 |
| Br73 | 4.37 | 0.08 −4.37 0.17 | 0.02 | 0.00 |
| Br93 | 4.60 | −0.62 4.55 −0.34 | 0.03 | 0.00 |
| Br89 | 4.62 | 2.94 3.56 0.20 | 0.04 | 0.00 |

VASP's levels round the last filled one were these, in eV.

```
 spin component 1
 k-point     1 :       0.2720   -0.2300    0.2920
  band No.  band energies     occupation
    409      -0.0879      1.00000
    410      -0.0729      1.00000
    411      -0.0573      1.00000
    412      -0.0379      1.00000
    413       0.0029      1.00000
    414       0.1123      1.00000
    415       1.6245      0.00000
    416       2.0097      0.00000
    417       2.0308      0.00000
    418       2.0468      0.00000
    419       2.0658      0.00000
    420       2.1074      0.00000
 spin component 2
 k-point     1 :       0.2720   -0.2300    0.2920
  band No.  band energies     occupation
    406      -0.1002      1.00000
    407      -0.0763      1.00000
    408      -0.0564      1.00000
    409      -0.0498      1.00000
    410      -0.0061      1.00000
    411       0.0486      1.00000
    412       2.0494      0.00000
    413       2.0663      0.00000
    414       2.0828      0.00000
    415       2.1055      0.00000
    416       2.6042      0.00000
    417       2.6316      0.00000
```

The mean potential at the atoms differs from the perfect cell's so that −0.022 eV is added to each, and the perfect cell's highest filled level, −0.016 eV, is taken away. The shares are from VASP's projections on the atoms.

| Spin | Band | Level (eV) | Filling | Atoms spanned | Largest shares |
|---|---|---|---|---|---|
| up | 414 | 0.11 | 1.00 | 6.9 | Ag104 26%, Cr23 17%, Br66 15% |
| up | 415 | 1.62 | 0.00 | 1.8 | Cr23 73%, Br70 11%, Br67 7% |
| down | 411 | 0.04 | 1.00 | 5.7 | Ag104 36%, Br94 15%, Ag100 11% |
| down | 412 | 2.04 | 0.00 | 5.4 | Cr18 34%, Cr19 21%, Cr24 12% |

E_defect − E_perfect = −1422.1146 − (−1420.4327) = −1.682 eV.

With the second sampling of k the same atoms gave this.

```
   1 F= -.14221129E+04 E0= -.14221129E+04  d E =-.571620E-12  mag=     3.0000
```

There the difference is −1422.1129 − (−1420.4321) = −1.681 eV. The error bar is √(0.001² + 0.003²), which is rounded to 0.01 eV.

Against the pure elements, with E_F = 0, E_f = −1.682 − (−12.004) + (−11.032) = −0.71 ± 0.01 eV. It becomes −0.71 − (−5.72) + (−3.58) = 1.43 eV when O-rich and −0.71 − (−2.89) + (−0.73) = 1.46 eV when O-poor.

##### Charge −1

VASP printed this energy after each step of the relaxation, in eV, and then these last iterations.

```
   1 F= -.14198022E+04 E0= -.14197968E+04  d E =-.107003E-01  mag=     3.7870
   1 F= -.14204132E+04 E0= -.14204132E+04  d E =-.142041E+04  mag=     4.0000
   1 F= -.14204286E+04 E0= -.14204286E+04  d E =-.341562E-05  mag=     4.0000
   1 F= -.14204282E+04 E0= -.14204282E+04  d E =-.173319E-05  mag=     3.9997
   1 F= -.14205043E+04 E0= -.14205043E+04  d E =-.142050E+04  mag=     4.0006
   2 F= -.14205568E+04 E0= -.14205568E+04  d E =-.142056E+04  mag=     3.9997
   3 F= -.14205726E+04 E0= -.14205726E+04  d E =-.142057E+04  mag=     4.0004
   4 F= -.14205827E+04 E0= -.14205827E+04  d E =-.142058E+04  mag=     4.0003
   5 F= -.14205913E+04 E0= -.14205913E+04  d E =-.142059E+04  mag=     4.0000
   6 F= -.14205982E+04 E0= -.14205982E+04  d E =-.142060E+04  mag=     3.9998
   7 F= -.14206030E+04 E0= -.14206030E+04  d E =-.142060E+04  mag=     4.0000
   8 F= -.14206059E+04 E0= -.14206059E+04  d E =-.142061E+04  mag=     4.0000
   9 F= -.14206087E+04 E0= -.14206087E+04  d E =-.142061E+04  mag=     3.9999
  10 F= -.14206102E+04 E0= -.14206102E+04  d E =-.142061E+04  mag=     4.0000
  11 F= -.14206111E+04 E0= -.14206111E+04  d E =-.142061E+04  mag=     3.9999
  12 F= -.14206123E+04 E0= -.14206123E+04  d E =-.142061E+04  mag=     4.0001
  13 F= -.14206115E+04 E0= -.14206115E+04  d E =-.142061E+04  mag=     3.9998
  14 F= -.14206130E+04 E0= -.14206130E+04  d E =-.142061E+04  mag=     4.0000
   1 F= -.14206133E+04 E0= -.14206133E+04  d E =-.279246E-27  mag=     4.0000

       N       E                     dE             d eps       ncg     rms          rms(c)
...
DAV:   5    -0.142061619265E+04   -0.60669E-02   -0.80907E-02  2340   0.669E-01    0.595E-01
DAV:   6    -0.142061623952E+04   -0.46866E-04   -0.10807E-02  3225   0.270E-01    0.417E-01
DAV:   7    -0.142061521134E+04    0.10282E-02   -0.14803E-03  1665   0.144E-01    0.272E-01
DAV:   8    -0.142061412206E+04    0.10893E-02   -0.13948E-03  1890   0.141E-01    0.140E-01
DAV:   9    -0.142061335557E+04    0.76649E-03   -0.17051E-03  2040   0.192E-01    0.739E-02
DAV:  10    -0.142061326452E+04    0.91046E-04   -0.14096E-03  1905   0.850E-02
   1 F= -.14206133E+04 E0= -.14206133E+04  d E =-.279246E-27  mag=     4.0000

  free  energy   TOTEN  =     -1420.61326452 eV
  energy  without entropy=    -1420.61326452  energy(sigma->0) =    -1420.61326452
```

It has 1 electron more than the nominal charges would give. It started from the perfect crystal's positions, with the bonds round one or two ions bent to hold the extra charge, slightly shaken. In 19 steps F fell by 0.81 eV, E0 ended at −1420.6133 eV, and the largest force ended at 0.063 eV/Å. The cell's moment is 4.00 μB, against 0.00 without the defect. The last 16 of those steps, a run of their own, and the second sampling of k took 36 min of wall time on 60 CPU cores.

Its atoms are O 1 to 8, Al 9 to 16, Cr 17 to 25, Ga 26 to 32, Br 33 to 96 and Ag 97 to 104. These are the relaxed atoms nearest to the defect, and any others that moved far, with the moments that VASP found in their spheres.

| Atom | From the defect (Å) | Offset x, y, z (Å) | Moved (Å) | Moment (μB) |
|---|---|---|---|---|
| Cr23 (the defect's) | 0.00 | 0.00 0.00 0.00 | 0.25 | 3.40 |
| O8 | 1.95 | 0.48 1.42 −1.25 | 0.05 | −0.01 |
| Br67 | 2.43 | 2.10 −0.84 0.87 | 0.43 | −0.01 |
| Br66 | 2.53 | −2.23 0.50 1.08 | 0.31 | 0.00 |
| Br70 | 2.72 | −0.70 −1.31 −2.28 | 0.10 | 0.04 |
| Cr24 | 3.20 | 0.31 0.81 −3.08 | 0.15 | −2.78 |
| Al16 | 3.45 | 0.96 3.08 −1.24 | 0.05 | 0.00 |
| Ag104 | 3.48 | −2.55 2.20 −0.88 | 0.30 | 0.00 |
| Br37 | 3.81 | 0.90 2.34 2.87 | 0.12 | 0.01 |
| Br68 | 4.00 | 2.64 −0.25 −2.99 | 0.11 | 0.04 |
| Br94 | 4.34 | −1.92 1.89 −3.40 | 0.05 | 0.03 |
| Br73 | 4.41 | 0.02 −4.40 0.02 | 0.01 | 0.00 |
| Br64 | 4.59 | −0.42 −1.71 4.24 | 0.13 | 0.00 |
| Br89 | 4.60 | 2.87 3.60 −0.02 | 0.06 | 0.00 |

VASP's levels round the last filled one were these, in eV.

```
 spin component 1
 k-point     1 :       0.2720   -0.2300    0.2920
  band No.  band energies     occupation
    410       0.1291      1.00000
    411       0.1447      1.00000
    412       0.3668      1.00000
    413       0.8160      1.00000
    414       1.3239      1.00000
    415       1.5392      1.00000
    416       1.9472      0.00000
    417       1.9699      0.00000
    418       1.9926      0.00000
    419       2.0166      0.00000
    420       2.5171      0.00000
    421       2.5228      0.00000
 spin component 2
 k-point     1 :       0.2720   -0.2300    0.2920
  band No.  band energies     occupation
    406      -0.0349      1.00000
    407      -0.0003      1.00000
    408       0.0756      1.00000
    409       0.1801      1.00000
    410       0.2091      1.00000
    411       0.2183      1.00000
    412       2.0125      0.00000
    413       2.0422      0.00000
    414       2.0937      0.00000
    415       2.5510      0.00000
    416       2.5923      0.00000
    417       2.6065      0.00000
```

The mean potential at the atoms differs from the perfect cell's so that −0.031 eV is added to each, and the perfect cell's highest filled level, −0.016 eV, is taken away. The shares are from VASP's projections on the atoms.

| Spin | Band | Level (eV) | Filling | Atoms spanned | Largest shares |
|---|---|---|---|---|---|
| up | 410 | 0.11 | 1.00 | 3.7 | Ag104 46%, Br94 21%, Br93 9% |
| up | 411 | 0.13 | 1.00 | 4.4 | Ag104 40%, Br94 19%, Br66 15% |
| up | 412 | 0.35 | 1.00 | 1.9 | Cr23 71%, Br67 11%, Br66 5% |
| up | 413 | 0.80 | 1.00 | 2.6 | Cr23 56%, Br67 24%, Br66 11% |
| up | 414 | 1.31 | 1.00 | 2 | Cr23 68%, Br67 14%, Br66 9% |
| up | 415 | 1.52 | 1.00 | 1.9 | Cr23 71%, Br70 11%, Br67 10% |
| up | 416 | 1.93 | 0.00 | 3.3 | Cr17 52%, Cr25 14%, Br86 6% |
| down | 409 | 0.16 | 1.00 | 2.2 | Br67 66%, Br70 9%, Br94 5% |
| down | 410 | 0.19 | 1.00 | 3.9 | Ag104 44%, Br94 20%, Br66 12% |
| down | 411 | 0.20 | 1.00 | 4.7 | Ag104 38%, Br94 20%, Br66 16% |
| down | 412 | 2.00 | 0.00 | 3.7 | Cr18 40%, Cr19 32%, Br81 4% |

VASP's potentials at the atoms were these, in eV.

```
       1 -78.5066       2 -78.5417       3 -78.5390       4 -78.4662       5 -78.4390
       6 -78.5171       7 -78.5376       8 -77.6031       9 -82.6613      10 -82.6420
      11 -82.6727      12 -82.5432      13 -82.6153      14 -82.6406      15 -82.5884
      16 -82.1745      17-161.2692      18-161.1938      19-161.1971      20-161.2508
      21-161.2032      22-161.1041      23-158.0366      24-160.6784      25-161.2499
      26 -74.3445      27 -74.3846      28 -74.4392      29 -74.4005      30 -74.4594
      31 -74.4265      32 -74.3900      33 -69.5990      34 -69.3392      35 -68.8726
      36 -69.2281      37 -69.3831      38 -69.5929      39 -69.3317      40 -68.8610
      41 -69.4090      42 -69.6768      43 -68.7276      44 -69.4096      45 -69.0976
      46 -68.8274      47 -69.6522      48 -69.1279      49 -69.6163      50 -69.4227
      51 -68.9768      52 -69.3158      53 -69.3904      54 -69.6451      55 -69.2632
      56 -68.9128      57 -69.1379      58 -69.5814      59 -68.7660      60 -69.3603
      61 -68.9915      62 -68.7660      63 -69.6246      64 -69.1388      65 -69.6740
      66 -68.2066      67 -67.4007      68 -68.9821      69 -69.4516      70 -68.3753
      71 -69.3067      72 -68.9886      73 -69.3591      74 -69.6346      75 -68.7489
      76 -69.4110      77 -69.0852      78 -68.8221      79 -69.5787      80 -69.1169
      81 -69.6449      82 -69.4105      83 -68.9546      84 -69.3111      85 -69.4212
      86 -69.6665      87 -69.0000      88 -68.9454      89 -69.1871      90 -69.2135
      91 -68.8257      92 -69.2661      93 -68.7459      94 -68.4293      95 -69.6340
      96 -69.0695      97 -81.2846      98 -81.3001      99 -81.2292     100 -81.1909
     101 -81.2870     102 -81.2870     103 -81.3127     104 -80.8641
```

The point-charge model gives +0.305 eV for the images. Beyond 7.61 Å the 51 far atoms' potentials differ from the model's by −0.036 V, with a scatter of 0.031 V. So E_corr = 0.305 − (−1)(−0.036) = +0.269 eV.

E_defect − E_perfect = −1420.6133 − (−1420.4327) = −0.181 eV.

With the second sampling of k the same atoms gave this.

```
   1 F= -.14206120E+04 E0= -.14206120E+04  d E =-.107920E-21  mag=     4.0001
```

There the difference is −1420.6120 − (−1420.4321) = −0.180 eV. The error bar is √(0.001² + 0.031² + 0.001²), which is rounded to 0.03 eV.

Against the pure elements, with E_F = 0, E_f = −0.181 + (0.269) − (−12.004) + (−11.032) + (−1)(−0.006) = 1.07 ± 0.03 eV. It becomes 1.07 − (−5.72) + (−3.58) = 3.21 eV when O-rich and 1.07 − (−2.89) + (−0.73) = 3.23 eV when O-poor.

##### Its transition levels

Its lowest states cross where E_F = (1.07 − (−0.71))/1 = 1.78 eV, from 0 to −1.

#### The Cr-on-Ag antisite, on site Ag1

##### Charge +2

VASP printed this energy after each step of the relaxation, in eV, and then these last iterations.

```
   1 F= -.14143153E+04 E0= -.14143109E+04  d E =-.892571E-02  mag=     3.0000
   1 F= -.14146162E+04 E0= -.14146119E+04  d E =-.141462E+04  mag=     3.0000
   2 F= -.14146742E+04 E0= -.14146700E+04  d E =-.141467E+04  mag=     3.0000
   3 F= -.14146949E+04 E0= -.14146907E+04  d E =-.141469E+04  mag=     3.0000
   4 F= -.14147109E+04 E0= -.14147067E+04  d E =-.141471E+04  mag=     3.0000
   5 F= -.14147216E+04 E0= -.14147173E+04  d E =-.141472E+04  mag=     3.0000
   6 F= -.14147279E+04 E0= -.14147236E+04  d E =-.141473E+04  mag=     3.0000
   7 F= -.14147337E+04 E0= -.14147292E+04  d E =-.141473E+04  mag=     3.0000
   8 F= -.14147401E+04 E0= -.14147353E+04  d E =-.141474E+04  mag=     3.0000
   9 F= -.14147452E+04 E0= -.14147403E+04  d E =-.141475E+04  mag=     3.0000
  10 F= -.14147505E+04 E0= -.14147457E+04  d E =-.141475E+04  mag=     3.0000
  11 F= -.14147540E+04 E0= -.14147492E+04  d E =-.141475E+04  mag=     3.0000
  12 F= -.14147567E+04 E0= -.14147519E+04  d E =-.141476E+04  mag=     3.0000
  13 F= -.14147580E+04 E0= -.14147531E+04  d E =-.141476E+04  mag=     3.0000
  14 F= -.14147607E+04 E0= -.14147559E+04  d E =-.141476E+04  mag=     3.0000
  15 F= -.14147617E+04 E0= -.14147569E+04  d E =-.141476E+04  mag=     3.0000
  16 F= -.14147632E+04 E0= -.14147583E+04  d E =-.141476E+04  mag=     3.0000
  17 F= -.14147638E+04 E0= -.14147590E+04  d E =-.141476E+04  mag=     3.0000
   1 F= -.14147644E+04 E0= -.14147596E+04  d E =-.968093E-02  mag=     3.0000

       N       E                     dE             d eps       ncg     rms          rms(c)
...
DAV:   7    -0.141476756403E+04   -0.79525E-03   -0.30575E-02  2736   0.386E-01    0.510E-01
DAV:   8    -0.141476696188E+04    0.60215E-03   -0.73326E-03  2800   0.226E-01    0.365E-01
DAV:   9    -0.141476537928E+04    0.15826E-02   -0.53795E-03  2392   0.276E-01    0.279E-01
DAV:  10    -0.141476480443E+04    0.57485E-03   -0.44758E-03  2240   0.177E-01    0.184E-01
DAV:  11    -0.141476448740E+04    0.31703E-03   -0.16069E-03  1592   0.133E-01    0.144E-01
DAV:  12    -0.141476439362E+04    0.93785E-04   -0.76031E-04  1136   0.935E-02
   1 F= -.14147644E+04 E0= -.14147596E+04  d E =-.968093E-02  mag=     3.0000

  free  energy   TOTEN  =     -1414.76439362 eV
  energy  without entropy=    -1414.75471268  energy(sigma->0) =    -1414.75955315
```

It started from the perfect crystal's positions, slightly shaken. In 19 steps F fell by 0.45 eV, E0 ended at −1414.7595 eV, and the largest force ended at 0.061 eV/Å. The cell's moment is 3.00 μB, against 0.00 without the defect. The relaxation and the second sampling of k took 94 min of wall time on 16 CPU cores.

Its atoms are O 1 to 8, Al 9 to 16, Cr 17 to 25, Ga 26 to 33, Br 34 to 97 and Ag 98 to 104. These are the relaxed atoms nearest to the defect, and any others that moved far, with the moments that VASP found in their spheres.

| Atom | From the defect (Å) | Offset x, y, z (Å) | Moved (Å) | Moment (μB) |
|---|---|---|---|---|
| Cr23 (the defect's) | 0.00 | 0.00 0.00 0.00 | 0.39 | 3.48 |
| Br76 | 2.48 | −0.90 0.71 2.20 | 0.17 | 0.00 |
| Br77 | 2.56 | 1.87 −0.98 −1.45 | 0.22 | −0.01 |
| Br86 | 2.63 | −0.44 2.01 −1.64 | 0.67 | −0.01 |
| Br49 | 2.66 | −1.81 −1.88 −0.49 | 0.49 | −0.01 |
| O1 | 3.43 | −3.25 1.09 0.04 | 0.13 | 0.00 |
| Al9 | 3.75 | −3.71 −0.59 −0.02 | 0.15 | 0.00 |
| Ga29 | 3.79 | −2.63 2.56 −0.93 | 0.23 | 0.00 |
| Br88 | 3.83 | 2.25 2.63 1.63 | 0.05 | 0.04 |
| Al13 | 3.94 | 3.88 −0.64 −0.25 | 0.11 | 0.00 |
| Br80 | 3.97 | 3.31 −0.77 2.04 | 0.20 | 0.03 |
| Cr18 | 4.12 | −3.25 1.63 1.94 | 0.16 | −2.79 |
| Br52 | 4.44 | −0.22 −1.27 −4.25 | 0.17 | 0.00 |
| O5 | 4.50 | 4.38 1.02 −0.17 | 0.09 | 0.00 |
| Br57 | 5.85 | −4.10 3.41 −2.40 | 0.39 | 0.00 |

VASP's levels round the last filled one were these, in eV.

```
 spin component 1
 k-point     1 :       0.2720   -0.2300    0.2920
  band No.  band energies     occupation
    409      -0.1434      1.00000
    410      -0.1226      1.00000
    411      -0.1042      1.00000
    412      -0.0813      1.00000
    413      -0.0273      0.98171
    414      -0.0075      0.75588
    415       0.0112      0.26241
    416       1.6849      0.00000
    417       2.0573      0.00000
    418       2.0860      0.00000
    419       2.1041      0.00000
    420       2.1395      0.00000
 spin component 2
 k-point     1 :       0.2720   -0.2300    0.2920
  band No.  band energies     occupation
    406      -0.1964      1.00000
    407      -0.1596      1.00000
    408      -0.1356      1.00000
    409      -0.1084      1.00000
    410      -0.0932      1.00000
    411      -0.0316      1.00000
    412       1.8172      0.00000
    413       2.0044      0.00000
    414       2.0935      0.00000
    415       2.1202      0.00000
    416       2.3740      0.00000
    417       2.6063      0.00000
```

The mean potential at the atoms differs from the perfect cell's so that +0.016 eV is added to each, and the perfect cell's highest filled level, −0.016 eV, is taken away. The shares are from VASP's projections on the atoms.

| Spin | Band | Level (eV) | Filling | Atoms spanned | Largest shares |
|---|---|---|---|---|---|
| up | 414 | 0.02 | 0.76 | 14 | Ag102 15%, Ag104 13%, Ag101 9% |
| up | 415 | 0.04 | 0.26 | 17.9 | Ag103 12%, Ag100 11%, Ag102 8% |
| up | 416 | 1.72 | 0.00 | 1.4 | Cr23 84%, Br76 4%, Br49 4% |
| down | 411 | 0.00 | 1.00 | 7.5 | Ag101 25%, Ag104 20%, Br63 11% |
| down | 412 | 1.85 | 0.00 | 1.9 | Cr18 72%, Br82 7%, Br48 7% |

The defect, or an ion beside it, has taken one or more electrons from the host, each of which leaves a hole. The orbital that holds the hole, or part of it, spans 14 atoms and lies near the valence band's edge, so the hole has gone to the band. From this start the defect doesn't localise that carrier, so this isn't counted as a charge state of its own. The carrier is taken as free, which leaves out any weaker binding.

##### Charge +1

VASP printed this energy after each step of the relaxation, in eV, and then these last iterations.

```
   1 F= -.14138364E+04 E0= -.14138364E+04  d E =-.247651E-06  mag=     3.9997
   1 F= -.14145545E+04 E0= -.14145545E+04  d E =-.141455E+04  mag=     3.9889
   2 F= -.14146039E+04 E0= -.14146039E+04  d E =-.141460E+04  mag=     3.9875
   3 F= -.14146433E+04 E0= -.14146433E+04  d E =-.141464E+04  mag=     3.9815
   4 F= -.14146571E+04 E0= -.14146571E+04  d E =-.141466E+04  mag=     3.9999
   5 F= -.14146674E+04 E0= -.14146674E+04  d E =-.141467E+04  mag=     3.9998
   6 F= -.14146734E+04 E0= -.14146734E+04  d E =-.141467E+04  mag=     3.9994
   7 F= -.14146774E+04 E0= -.14146774E+04  d E =-.141468E+04  mag=     4.0011
   8 F= -.14146824E+04 E0= -.14146824E+04  d E =-.141468E+04  mag=     4.0007
   9 F= -.14146877E+04 E0= -.14146877E+04  d E =-.141469E+04  mag=     4.0008
  10 F= -.14146927E+04 E0= -.14146927E+04  d E =-.141469E+04  mag=     4.0005
  11 F= -.14146963E+04 E0= -.14146963E+04  d E =-.141470E+04  mag=     4.0010
  12 F= -.14147001E+04 E0= -.14147001E+04  d E =-.141470E+04  mag=     3.9999
  13 F= -.14147015E+04 E0= -.14147015E+04  d E =-.141470E+04  mag=     4.0009
  14 F= -.14147025E+04 E0= -.14147025E+04  d E =-.141470E+04  mag=     3.9999
  15 F= -.14147038E+04 E0= -.14147038E+04  d E =-.141470E+04  mag=     4.0003
  16 F= -.14147043E+04 E0= -.14147043E+04  d E =-.141470E+04  mag=     3.9997
  17 F= -.14147039E+04 E0= -.14147039E+04  d E =-.141470E+04  mag=     3.9998
  18 F= -.14147050E+04 E0= -.14147050E+04  d E =-.141471E+04  mag=     4.0002
   1 F= -.14147054E+04 E0= -.14147054E+04  d E =-.218111E-33  mag=     4.0000

       N       E                     dE             d eps       ncg     rms          rms(c)
...
DAV:   5    -0.141470777320E+04   -0.11765E-01   -0.12676E-01  2412   0.907E-01    0.627E-01
DAV:   6    -0.141470798517E+04   -0.21197E-03   -0.16961E-02  3136   0.409E-01    0.420E-01
DAV:   7    -0.141470709602E+04    0.88916E-03   -0.47564E-03  2432   0.198E-01    0.322E-01
DAV:   8    -0.141470588308E+04    0.12129E-02   -0.23135E-03  2120   0.171E-01    0.120E-01
DAV:   9    -0.141470557143E+04    0.31165E-03   -0.22991E-03  2376   0.145E-01    0.836E-02
DAV:  10    -0.141470543735E+04    0.13408E-03   -0.38763E-04  1056   0.696E-02
   1 F= -.14147054E+04 E0= -.14147054E+04  d E =-.218111E-33  mag=     4.0000

  free  energy   TOTEN  =     -1414.70543735 eV
  energy  without entropy=    -1414.70543735  energy(sigma->0) =    -1414.70543735
```

It has 1 electron more than the nominal charges would give. It started from the perfect crystal's positions, with the bonds round one or two ions bent to hold the extra charge, slightly shaken. In 20 steps F fell by 0.87 eV, E0 ended at −1414.7054 eV, and the largest force ended at 0.043 eV/Å. The cell's moment is 4.00 μB, against 0.00 without the defect. The relaxation and the second sampling of k took 112 min of wall time on 16 CPU cores.

Its atoms are O 1 to 8, Al 9 to 16, Cr 17 to 25, Ga 26 to 33, Br 34 to 97 and Ag 98 to 104. These are the relaxed atoms nearest to the defect, and any others that moved far, with the moments that VASP found in their spheres.

| Atom | From the defect (Å) | Offset x, y, z (Å) | Moved (Å) | Moment (μB) |
|---|---|---|---|---|
| Cr23 (the defect's) | 0.00 | 0.00 0.00 0.00 | 0.34 | 3.48 |
| Br76 | 2.48 | −0.89 0.71 2.20 | 0.14 | 0.00 |
| Br77 | 2.56 | 1.90 −0.99 −1.41 | 0.21 | −0.01 |
| Br86 | 2.63 | −0.46 1.99 −1.66 | 0.58 | −0.01 |
| Br49 | 2.65 | −1.80 −1.88 −0.49 | 0.45 | −0.01 |
| O1 | 3.43 | −3.25 1.10 0.05 | 0.10 | 0.00 |
| Al9 | 3.74 | −3.70 −0.58 0.00 | 0.12 | 0.00 |
| Ga29 | 3.80 | −2.64 2.57 −0.93 | 0.18 | 0.00 |
| Br88 | 3.85 | 2.27 2.63 1.66 | 0.07 | 0.04 |
| Al13 | 3.96 | 3.91 −0.64 −0.21 | 0.11 | 0.00 |
| Br80 | 4.02 | 3.35 −0.76 2.09 | 0.19 | 0.03 |
| Cr18 | 4.11 | −3.23 1.65 1.95 | 0.15 | −2.79 |
| Br52 | 4.43 | −0.11 −1.28 −4.24 | 0.09 | 0.00 |
| O5 | 4.52 | 4.40 1.02 −0.13 | 0.10 | 0.00 |
| Br57 | 5.88 | −4.13 3.45 −2.36 | 0.34 | 0.00 |

VASP's levels round the last filled one were these, in eV.

```
 spin component 1
 k-point     1 :       0.2720   -0.2300    0.2920
  band No.  band energies     occupation
    410      -0.0416      1.00000
    411       0.0017      1.00000
    412       0.0073      1.00000
    413       0.0367      1.00000
    414       0.0849      1.00000
    415       0.1115      1.00000
    416       1.5630      0.00000
    417       2.1026      0.00000
    418       2.1311      0.00000
    419       2.1513      0.00000
    420       2.1827      0.00000
    421       2.6869      0.00000
 spin component 2
 k-point     1 :       0.2720   -0.2300    0.2920
  band No.  band energies     occupation
    406      -0.0733      1.00000
    407      -0.0243      1.00000
    408      -0.0177      1.00000
    409       0.0218      1.00000
    410       0.0497      1.00000
    411       0.0691      1.00000
    412       1.7366      0.00000
    413       1.9479      0.00000
    414       2.0752      0.00000
    415       2.0948      0.00000
    416       2.2884      0.00000
    417       2.5425      0.00000
```

The mean potential at the atoms differs from the perfect cell's so that −0.010 eV is added to each, and the perfect cell's highest filled level, −0.016 eV, is taken away. The shares are from VASP's projections on the atoms.

| Spin | Band | Level (eV) | Filling | Atoms spanned | Largest shares |
|---|---|---|---|---|---|
| up | 415 | 0.12 | 1.00 | 11.2 | Ag103 19%, Ag100 13%, Ag102 10% |
| up | 416 | 1.57 | 0.00 | 1.4 | Cr23 84%, Br76 4%, Br49 4% |
| down | 411 | 0.07 | 1.00 | 15.7 | Ag104 14%, Ag103 11%, Ag101 10% |
| down | 412 | 1.74 | 0.00 | 1.9 | Cr18 72%, Br82 8%, Br48 7% |

VASP's potentials at the atoms were these, in eV.

```
       1 -78.7850       2 -78.3101       3 -78.3294       4 -78.3959       5 -78.5382
       6 -78.3697       7 -78.3440       8 -78.3824       9 -83.0174      10 -82.4403
      11 -82.4438      12 -82.4880      13 -82.9070      14 -82.5258      15 -82.4549
      16 -82.4759      17-161.0595      18-161.4955      19-161.1639      20-161.0482
      21-161.1082      22-161.2564      23-159.8721      24-161.1673      25-161.0859
      26 -74.2292      27 -74.2172      28 -74.2246      29 -74.6702      30 -74.2484
      31 -74.2387      32 -74.2650      33 -74.3485      34 -69.4550      35 -69.2204
      36 -68.7538      37 -69.3431      38 -69.2161      39 -69.4865      40 -69.0925
      41 -68.7712      42 -69.2204      43 -69.4600      44 -68.7610      45 -69.5595
      46 -68.8828      47 -68.6366      48 -69.8438      49 -69.8718      50 -69.6051
      51 -69.2687      52 -68.8171      53 -69.0791      54 -69.3679      55 -69.4851
      56 -69.4271      57 -69.1132      58 -69.2103      59 -69.4960      60 -68.5871
      61 -69.1841      62 -68.9415      63 -68.6859      64 -69.4377      65 -68.9149
      66 -69.5000      67 -69.2377      68 -68.7726      69 -69.1842      70 -69.2299
      71 -69.5159      72 -69.1313      73 -68.8122      74 -69.2572      75 -69.5588
      76 -69.5395      77 -70.0488      78 -68.9773      79 -68.6172      80 -69.8104
      81 -69.2661      82 -69.8421      83 -69.2304      84 -68.8173      85 -69.1184
      86 -69.9165      87 -69.4930      88 -69.3410      89 -68.8690      90 -69.1929
      91 -69.4863      92 -68.6079      93 -69.1952      94 -68.9251      95 -68.6870
      96 -69.4682      97 -68.9257      98 -81.3113      99 -81.0938     100 -81.0626
     101 -81.0856     102 -81.1002     103 -81.0680     104 -81.1008
```

The point-charge model gives +0.305 eV for the images. Beyond 7.61 Å the 40 far atoms' potentials differ from the model's by −0.001 V, with a scatter of 0.029 V. So E_corr = 0.305 − (+1)(−0.001) = +0.306 eV.

E_defect − E_perfect = −1414.7054 − (−1420.4327) = 5.727 eV.

With the second sampling of k the same atoms gave this.

```
   1 F= -.14147062E+04 E0= -.14147062E+04  d E =-.317115E-24  mag=     4.0000
```

There the difference is −1414.7062 − (−1420.4321) = 5.726 eV. The error bar is √(0.001² + 0.029² + 0.005²), which is rounded to 0.03 eV.

Against the pure elements, with E_F = 0, E_f = 5.727 + (0.306) − (−12.004) + (−21.035) + (+1)(−0.006) = −3.00 ± 0.03 eV. It becomes −3.00 − (−5.72) + (−0.83) = 1.89 eV when O-rich and −3.00 − (−2.89) + (0.09) = −0.02 eV when O-poor.

#### The Ga vacancy, on site Ga1

##### Charge +1

VASP printed this energy after each step of the relaxation, in eV, and then these last iterations.

```
   1 F= -.14002258E+04 E0= -.14002189E+04  d E =-.138911E-01  mag=     3.4233
   1 F= -.14020116E+04 E0= -.14020043E+04  d E =-.140201E+04  mag=     3.3106
   2 F= -.14024964E+04 E0= -.14024897E+04  d E =-.140250E+04  mag=     3.3009
   3 F= -.14027390E+04 E0= -.14027321E+04  d E =-.140274E+04  mag=     2.5810
   4 F= -.14028514E+04 E0= -.14028451E+04  d E =-.140285E+04  mag=     2.2521
   5 F= -.14029131E+04 E0= -.14029086E+04  d E =-.140291E+04  mag=     1.5059
   6 F= -.14028810E+04 E0= -.14028757E+04  d E =-.140288E+04  mag=     1.3245
   7 F= -.14030145E+04 E0= -.14030098E+04  d E =-.140301E+04  mag=     1.4580
   1 F= -.14030647E+04 E0= -.14030592E+04  d E =-.111465E-01  mag=     1.4433
   1 F= -.14030584E+04 E0= -.14030537E+04  d E =-.935225E-02  mag=     1.4684
   1 F= -.14034248E+04 E0= -.14034206E+04  d E =-.140342E+04  mag=     1.6052
   2 F= -.14035308E+04 E0= -.14035274E+04  d E =-.140353E+04  mag=     1.6138
   3 F= -.14035805E+04 E0= -.14035765E+04  d E =-.140358E+04  mag=     1.5832
   4 F= -.14036097E+04 E0= -.14036052E+04  d E =-.140361E+04  mag=     1.5414
   5 F= -.14036297E+04 E0= -.14036251E+04  d E =-.140363E+04  mag=     1.4930
   6 F= -.14036456E+04 E0= -.14036409E+04  d E =-.140365E+04  mag=     1.4951
   7 F= -.14036590E+04 E0= -.14036544E+04  d E =-.140366E+04  mag=     1.4998
   8 F= -.14036794E+04 E0= -.14036755E+04  d E =-.140368E+04  mag=     1.5438
   9 F= -.14037075E+04 E0= -.14037045E+04  d E =-.140371E+04  mag=     1.6939
  10 F= -.14037467E+04 E0= -.14037445E+04  d E =-.140375E+04  mag=     1.8091
  11 F= -.14037797E+04 E0= -.14037776E+04  d E =-.140378E+04  mag=     1.8463
  12 F= -.14037638E+04 E0= -.14037605E+04  d E =-.140376E+04  mag=     1.7411
  13 F= -.14038405E+04 E0= -.14038377E+04  d E =-.140384E+04  mag=     1.7588
  14 F= -.14038512E+04 E0= -.14038484E+04  d E =-.140385E+04  mag=     1.7523
  15 F= -.14038638E+04 E0= -.14038605E+04  d E =-.140386E+04  mag=     1.7197
  16 F= -.14038702E+04 E0= -.14038664E+04  d E =-.140387E+04  mag=     1.6456
  17 F= -.14038771E+04 E0= -.14038733E+04  d E =-.140388E+04  mag=     1.6458
  18 F= -.14038815E+04 E0= -.14038777E+04  d E =-.140388E+04  mag=     1.6199
  19 F= -.14038834E+04 E0= -.14038795E+04  d E =-.140388E+04  mag=     1.6105
  20 F= -.14038842E+04 E0= -.14038802E+04  d E =-.140388E+04  mag=     1.5930
  21 F= -.14038866E+04 E0= -.14038824E+04  d E =-.140389E+04  mag=     1.5766
  22 F= -.14038875E+04 E0= -.14038833E+04  d E =-.140389E+04  mag=     1.5644
   1 F= -.14038873E+04 E0= -.14038835E+04  d E =-.755870E-02  mag=     1.6133

       N       E                     dE             d eps       ncg     rms          rms(c)
...
DAV:   8    -0.140388360496E+04   -0.76347E-03   -0.48443E-02  2368   0.738E-01    0.169E+00
DAV:   9    -0.140388361604E+04   -0.11074E-04   -0.24855E-02  2744   0.399E-01    0.901E-01
DAV:  10    -0.140388613099E+04   -0.25150E-02   -0.55591E-03  2080   0.251E-01    0.829E-01
DAV:  11    -0.140388717362E+04   -0.10426E-02   -0.60028E-03  2208   0.276E-01    0.626E-01
DAV:  12    -0.140388728552E+04   -0.11190E-03   -0.32632E-03  2160   0.191E-01    0.461E-01
DAV:  13    -0.140388727920E+04    0.63216E-05   -0.18928E-03  1864   0.130E-01
   1 F= -.14038873E+04 E0= -.14038835E+04  d E =-.755870E-02  mag=     1.6133

  free  energy   TOTEN  =     -1403.88727920 eV
  energy  without entropy=    -1403.87972050  energy(sigma->0) =    -1403.88349985
```

It started from the perfect crystal's positions, with the bonds round one or two ions bent to hold the extra charge, slightly shaken. In 33 steps F fell by 3.66 eV, E0 ended at −1403.8835 eV, and the largest force ended at 0.073 eV/Å. The cell's moment is 1.63 μB, against 0.00 without the defect. The last 24 of those steps, a run of their own, and the second sampling of k took 215 min of wall time on 16 CPU cores.

Its atoms are O 1 to 8, Al 9 to 16, Cr 17 to 24, Ga 25 to 31, Br 32 to 95 and Ag 96 to 103. These are the relaxed atoms nearest to the defect, and any others that moved far, with the moments that VASP found in their spheres.

| Atom | From the defect (Å) | Offset x, y, z (Å) | Moved (Å) | Moment (μB) |
|---|---|---|---|---|
| Br66 | 1.51 | −0.77 −1.05 0.77 | 2.54 | 0.15 |
| O8 | 1.94 | 0.41 1.50 −1.17 | 0.20 | 0.17 |
| Br65 | 2.41 | −1.64 1.01 1.45 | 0.69 | 0.02 |
| Br69 | 2.80 | −1.08 −1.06 −2.35 | 0.65 | 0.39 |
| Cr23 | 3.06 | 0.26 0.96 −2.89 | 0.17 | −2.58 |
| Al16 | 3.46 | 1.09 3.10 −1.08 | 0.13 | −0.01 |
| Ag103 | 3.63 | −2.40 2.59 −0.86 | 0.23 | 0.06 |
| Br67 | 3.70 | 2.48 −0.29 −2.73 | 0.30 | 0.07 |
| Br72 | 4.20 | 0.04 −4.20 0.14 | 0.22 | 0.00 |
| Br93 | 4.41 | −1.82 2.17 −3.38 | 0.33 | 0.08 |
| Br36 | 4.45 | 1.32 2.36 3.53 | 0.44 | 0.00 |
| Br88 | 4.55 | 2.91 3.48 0.27 | 0.09 | 0.01 |
| Br92 | 4.64 | −0.57 4.59 −0.45 | 0.18 | 0.06 |
| Br89 | 4.91 | 1.63 3.18 −3.37 | 0.15 | 0.03 |
| Br39 | 5.26 | −2.38 3.61 3.00 | 0.38 | 0.00 |
| Ag98 | 5.66 | 1.77 0.26 5.37 | 0.34 | −0.04 |

These pairs are much closer than any of their kind in the perfect crystal: Br–Br at 2.34 Å.

VASP's levels round the last filled one were these, in eV.

```
 spin component 1
 k-point     1 :       0.2720   -0.2300    0.2920
  band No.  band energies     occupation
    401      -0.1931      1.00000
    402      -0.1705      1.00000
    403      -0.1633      1.00000
    404      -0.1230      1.00000
    405      -0.0896      1.00000
    406      -0.0305      0.81465
    407       1.8423      0.00000
    408       1.9448      0.00000
    409       1.9981      0.00000
    410       2.0211      0.00000
    411       2.0374      0.00000
    412       2.5155      0.00000
 spin component 2
 k-point     1 :       0.2720   -0.2300    0.2920
  band No.  band energies     occupation
    399      -0.2117      1.00000
    400      -0.1889      1.00000
    401      -0.1613      1.00000
    402      -0.1287      1.00000
    403      -0.1147      1.00000
    404      -0.0886      1.00000
    405      -0.0052      0.18535
    406       0.3942      0.00000
    407       1.8645      0.00000
    408       1.9118      0.00000
    409       1.9877      0.00000
    410       2.0636      0.00000
```

The mean potential at the atoms differs from the perfect cell's so that +0.099 eV is added to each, and the perfect cell's highest filled level, −0.016 eV, is taken away. The shares are from VASP's projections on the atoms.

| Spin | Band | Level (eV) | Filling | Atoms spanned | Largest shares |
|---|---|---|---|---|---|
| up | 406 | 0.09 | 0.81 | 6.9 | Ag98 31%, Ag102 13%, Br58 12% |
| up | 407 | 1.96 | 0.00 | 2.7 | Br65 43%, Br66 42%, Br39 7% |
| down | 404 | 0.03 | 1.00 | 9.6 | Ag96 18%, Ag99 16%, Br42 14% |
| down | 405 | 0.11 | 0.19 | 5.6 | Cr23 30%, O8 26%, Ag103 9% |
| down | 406 | 0.51 | 0.00 | 4 | Br69 43%, Br66 18%, Br74 16% |

The orbital that holds the hole, or part of it, spans 6.9 atoms and lies near the valence band's edge, so the hole has gone to the band. From this start the defect doesn't localise that carrier, so this isn't counted as a charge state of its own. The carrier is taken as free, which leaves out any weaker binding.

##### Charge 0

VASP printed this energy after each step of the relaxation, in eV, and then these last iterations.

```
   1 F= -.14015415E+04 E0= -.14015415E+04  d E =-.145063E-12  mag=     1.0004
   1 F= -.14030672E+04 E0= -.14030672E+04  d E =-.140307E+04  mag=     1.0000
   2 F= -.14035192E+04 E0= -.14035192E+04  d E =-.140352E+04  mag=     1.0000
   3 F= -.14036274E+04 E0= -.14036274E+04  d E =-.140363E+04  mag=     1.0000
   4 F= -.14036651E+04 E0= -.14036651E+04  d E =-.140367E+04  mag=     1.0000
   5 F= -.14036766E+04 E0= -.14036766E+04  d E =-.140368E+04  mag=     1.0000
   6 F= -.14036875E+04 E0= -.14036875E+04  d E =-.140369E+04  mag=     1.0000
   7 F= -.14036949E+04 E0= -.14036949E+04  d E =-.140369E+04  mag=     1.0000
   8 F= -.14036983E+04 E0= -.14036983E+04  d E =-.140370E+04  mag=     1.0000
   9 F= -.14037000E+04 E0= -.14037000E+04  d E =-.140370E+04  mag=     1.0000
  10 F= -.14037032E+04 E0= -.14037032E+04  d E =-.140370E+04  mag=     1.0000
  11 F= -.14037056E+04 E0= -.14037056E+04  d E =-.140371E+04  mag=     1.0000
   1 F= -.14037068E+04 E0= -.14037068E+04  d E =-.339920E-17  mag=     1.0000

       N       E                     dE             d eps       ncg     rms          rms(c)
...
DAV:   5    -0.140371029300E+04   -0.11166E-02   -0.84460E-02  2552   0.722E-01    0.637E-01
DAV:   6    -0.140370984293E+04    0.45007E-03   -0.15134E-02  2816   0.369E-01    0.370E-01
DAV:   7    -0.140370916848E+04    0.67444E-03   -0.46188E-03  2488   0.197E-01    0.318E-01
DAV:   8    -0.140370761785E+04    0.15506E-02   -0.17235E-03  1816   0.216E-01    0.141E-01
DAV:   9    -0.140370687973E+04    0.73812E-03   -0.29757E-03  2376   0.222E-01    0.872E-02
DAV:  10    -0.140370675736E+04    0.12236E-03   -0.12493E-03  1632   0.939E-02
   1 F= -.14037068E+04 E0= -.14037068E+04  d E =-.339920E-17  mag=     1.0000

  free  energy   TOTEN  =     -1403.70675736 eV
  energy  without entropy=    -1403.70675736  energy(sigma->0) =    -1403.70675736
```

It has 3 holes more than the nominal charges would give. It started from PET-MAD's structure, slightly shaken. In 13 steps F fell by 2.17 eV, E0 ended at −1403.7068 eV, and the largest force ended at 0.048 eV/Å. The cell's moment is 1.00 μB, against 0.00 without the defect. The relaxation and the second sampling of k took 161 min of wall time on 16 CPU cores.

Its atoms are O 1 to 8, Al 9 to 16, Cr 17 to 24, Ga 25 to 31, Br 32 to 95 and Ag 96 to 103. These are the relaxed atoms nearest to the defect, and any others that moved far, with the moments that VASP found in their spheres.

| Atom | From the defect (Å) | Offset x, y, z (Å) | Moved (Å) | Moment (μB) |
|---|---|---|---|---|
| Br66 | 1.55 | 0.60 −0.66 1.27 | 1.12 | 0.01 |
| O8 | 1.98 | 0.62 1.52 −1.11 | 0.14 | 0.10 |
| Br65 | 2.11 | −1.47 0.35 1.47 | 0.66 | 0.00 |
| Br69 | 2.55 | −0.70 −1.27 −2.10 | 0.14 | 0.13 |
| Cr23 | 2.79 | 0.25 0.78 −2.67 | 0.33 | −2.27 |
| Ag103 | 3.19 | −2.17 2.31 −0.34 | 0.62 | 0.00 |
| Al16 | 3.53 | 1.10 3.18 −1.06 | 0.16 | 0.00 |
| Br67 | 3.75 | 2.63 −0.19 −2.67 | 0.15 | 0.03 |
| Br93 | 4.00 | −1.93 1.87 −2.96 | 0.24 | 0.03 |
| Br36 | 4.34 | 1.14 2.44 3.40 | 0.26 | 0.00 |
| Br72 | 4.43 | 0.03 −4.42 0.29 | 0.06 | 0.00 |
| Br92 | 4.62 | −0.55 4.58 −0.25 | 0.12 | 0.00 |
| Br88 | 4.70 | 2.98 3.63 0.20 | 0.11 | 0.00 |
| Br76 | 4.91 | −3.51 −3.42 −0.25 | 0.04 | 0.00 |

These pairs are much closer than any of their kind in the perfect crystal: Br–Br at 2.31 Å.

VASP's levels round the last filled one were these, in eV.

```
 spin component 1
 k-point     1 :       0.2720   -0.2300    0.2920
  band No.  band energies     occupation
    401      -0.1693      1.00000
    402      -0.1572      1.00000
    403      -0.1367      1.00000
    404      -0.1169      1.00000
    405      -0.0938      1.00000
    406      -0.0696      1.00000
    407       1.5432      0.00000
    408       1.9559      0.00000
    409       1.9718      0.00000
    410       1.9927      0.00000
    411       2.0138      0.00000
    412       2.5327      0.00000
 spin component 2
 k-point     1 :       0.2720   -0.2300    0.2920
  band No.  band energies     occupation
    400      -0.1717      1.00000
    401      -0.1525      1.00000
    402      -0.1222      1.00000
    403      -0.1197      1.00000
    404      -0.0756      1.00000
    405      -0.0418      1.00000
    406       0.5480      0.00000
    407       1.5484      0.00000
    408       1.7449      0.00000
    409       1.9527      0.00000
    410       1.9817      0.00000
    411       2.0026      0.00000
```

The mean potential at the atoms differs from the perfect cell's so that +0.083 eV is added to each, and the perfect cell's highest filled level, −0.016 eV, is taken away. The shares are from VASP's projections on the atoms.

| Spin | Band | Level (eV) | Filling | Atoms spanned | Largest shares |
|---|---|---|---|---|---|
| up | 406 | 0.03 | 1.00 | 7.7 | Ag98 30%, Br58 13%, Ag102 8% |
| up | 407 | 1.64 | 0.00 | 2.3 | Br66 48%, Br65 44%, Ag103 4% |
| down | 405 | 0.06 | 1.00 | 9 | Ag100 24%, Br74 15%, Ag96 11% |
| down | 406 | 0.65 | 0.00 | 2.7 | Cr23 57%, O8 16%, Br69 12% |
| down | 407 | 1.65 | 0.00 | 2.4 | Br66 48%, Br65 44%, Ag103 4% |
| down | 408 | 1.84 | 0.00 | 2.2 | Cr23 65%, Br69 15%, Br89 7% |

E_defect − E_perfect = −1403.7068 − (−1420.4327) = 16.726 eV.

With the second sampling of k the same atoms gave this.

```
   1 F= -.14037059E+04 E0= -.14037059E+04  d E =-.260762E-86  mag=     1.0000
```

There the difference is −1403.7059 − (−1420.4321) = 16.726 eV. The error bar is √(0.000² + 0.004²), which is rounded to 0.01 eV.

Against the pure elements, with E_F = 0, E_f = 16.726 + (−11.032) = 5.69 ± 0.01 eV. It becomes 5.69 + (−3.58) = 2.11 eV when O-rich and 5.69 + (−0.73) = 4.97 eV when O-poor.

##### Charge −1

VASP printed this energy after each step of the relaxation, in eV, and then these last iterations.

```
   1 F= -.14014039E+04 E0= -.14014039E+04  d E =-.300469E-07  mag=     0.0002
   1 F= -.14022433E+04 E0= -.14022433E+04  d E =-.140224E+04  mag=     2.0001
   2 F= -.14025192E+04 E0= -.14025192E+04  d E =-.140252E+04  mag=     2.0005
   3 F= -.14026964E+04 E0= -.14026964E+04  d E =-.140270E+04  mag=     2.0009
   4 F= -.14027839E+04 E0= -.14027839E+04  d E =-.140278E+04  mag=     2.0004
   5 F= -.14028478E+04 E0= -.14028478E+04  d E =-.140285E+04  mag=     1.9998
   6 F= -.14028925E+04 E0= -.14028925E+04  d E =-.140289E+04  mag=     2.0001
   7 F= -.14029197E+04 E0= -.14029197E+04  d E =-.140292E+04  mag=     2.0002
   8 F= -.14029351E+04 E0= -.14029351E+04  d E =-.140294E+04  mag=     2.0001
   9 F= -.14029443E+04 E0= -.14029443E+04  d E =-.140294E+04  mag=     2.0003
  10 F= -.14029491E+04 E0= -.14029491E+04  d E =-.140295E+04  mag=     1.9997
  11 F= -.14029520E+04 E0= -.14029520E+04  d E =-.140295E+04  mag=     1.9999
  12 F= -.14029543E+04 E0= -.14029543E+04  d E =-.140295E+04  mag=     1.9999
  13 F= -.14029527E+04 E0= -.14029527E+04  d E =-.140295E+04  mag=     2.0000
  14 F= -.14029583E+04 E0= -.14029583E+04  d E =-.140296E+04  mag=     2.0001
   1 F= -.14029596E+04 E0= -.14029596E+04  d E =-.339899-104  mag=     2.0000

       N       E                     dE             d eps       ncg     rms          rms(c)
...
DAV:   5    -0.140296255476E+04   -0.11728E-01   -0.11997E-01  2288   0.920E-01    0.765E-01
DAV:   6    -0.140296260449E+04   -0.49732E-04   -0.18741E-02  3160   0.459E-01    0.471E-01
DAV:   7    -0.140296172176E+04    0.88274E-03   -0.45289E-03  2336   0.187E-01    0.365E-01
DAV:   8    -0.140296062802E+04    0.10937E-02   -0.17567E-03  1960   0.169E-01    0.192E-01
DAV:   9    -0.140295982585E+04    0.80217E-03   -0.26846E-03  2272   0.248E-01    0.854E-02
DAV:  10    -0.140295962294E+04    0.20291E-03   -0.12671E-03  1576   0.107E-01
   1 F= -.14029596E+04 E0= -.14029596E+04  d E =-.339899-104  mag=     2.0000

  free  energy   TOTEN  =     -1402.95962294 eV
  energy  without entropy=    -1402.95962294  energy(sigma->0) =    -1402.95962294
```

It has 2 holes more than the nominal charges would give. It started from the perfect crystal's positions, with the bonds round one or two ions bent to hold the extra charge, slightly shaken. In 16 steps F fell by 1.56 eV, E0 ended at −1402.9596 eV, and the largest force ended at 0.030 eV/Å. The cell's moment is 2.00 μB, against 0.00 without the defect. The relaxation and the second sampling of k took 88 min of wall time on 16 CPU cores.

Its atoms are O 1 to 8, Al 9 to 16, Cr 17 to 24, Ga 25 to 31, Br 32 to 95 and Ag 96 to 103. These are the relaxed atoms nearest to the defect, and any others that moved far, with the moments that VASP found in their spheres.

| Atom | From the defect (Å) | Offset x, y, z (Å) | Moved (Å) | Moment (μB) |
|---|---|---|---|---|
| Br66 | 1.43 | 0.44 −1.08 0.83 | 1.32 | 0.71 |
| O8 | 1.95 | 0.56 1.59 −0.99 | 0.14 | −0.03 |
| Br69 | 2.28 | −0.59 −1.21 −1.84 | 0.18 | 0.36 |
| Br65 | 2.50 | −1.79 0.50 1.68 | 0.62 | 0.37 |
| Ag103 | 2.85 | −1.94 2.05 −0.38 | 0.88 | 0.03 |
| Cr23 | 2.89 | 0.37 0.92 −2.71 | 0.24 | −2.74 |
| Al16 | 3.53 | 1.08 3.20 −1.01 | 0.09 | −0.01 |
| Br67 | 3.83 | 2.72 −0.15 −2.70 | 0.13 | 0.03 |
| Br93 | 4.06 | −1.89 1.93 −3.03 | 0.19 | 0.03 |
| Br36 | 4.17 | 1.12 2.41 3.22 | 0.14 | 0.00 |
| Br72 | 4.72 | 0.07 −4.71 0.33 | 0.36 | 0.00 |
| Br92 | 4.74 | −0.53 4.70 −0.33 | 0.18 | 0.00 |
| Br88 | 4.81 | 3.01 3.75 0.18 | 0.18 | 0.00 |
| Br76 | 4.87 | −3.44 −3.44 −0.20 | 0.14 | 0.00 |
| Br56 | 5.65 | −4.53 3.37 0.14 | 0.35 | 0.00 |

These pairs are much closer than any of their kind in the perfect crystal: Br–Br at 2.86 Å and Br–Br at 2.87 Å.

VASP's levels round the last filled one were these, in eV.

```
 spin component 1
 k-point     1 :       0.2720   -0.2300    0.2920
  band No.  band energies     occupation
    402      -0.1504      1.00000
    403      -0.0560      1.00000
    404       0.0551      1.00000
    405       0.0870      1.00000
    406       0.2528      1.00000
    407       0.6141      1.00000
    408       1.8487      0.00000
    409       1.8791      0.00000
    410       1.9034      0.00000
    411       1.9705      0.00000
    412       2.4348      0.00000
    413       2.4505      0.00000
 spin component 2
 k-point     1 :       0.2720   -0.2300    0.2920
  band No.  band energies     occupation
    400      -0.1367      1.00000
    401      -0.1115      1.00000
    402       0.0352      1.00000
    403       0.1708      1.00000
    404       0.2771      1.00000
    405       0.6748      1.00000
    406       1.3490      0.00000
    407       1.5214      0.00000
    408       1.8756      0.00000
    409       1.9611      0.00000
    410       2.0545      0.00000
    411       2.4824      0.00000
```

The mean potential at the atoms differs from the perfect cell's so that +0.049 eV is added to each, and the perfect cell's highest filled level, −0.016 eV, is taken away. The shares are from VASP's projections on the atoms.

| Spin | Band | Level (eV) | Filling | Atoms spanned | Largest shares |
|---|---|---|---|---|---|
| up | 404 | 0.12 | 1.00 | 4.3 | Ag103 36%, Br93 28%, Br65 14% |
| up | 405 | 0.15 | 1.00 | 7.5 | Ag103 22%, Br69 17%, Br66 16% |
| up | 406 | 0.32 | 1.00 | 3.8 | Br65 38%, Br66 30%, Ag103 15% |
| up | 407 | 0.68 | 1.00 | 3.4 | Ag103 49%, Br93 15%, O8 13% |
| up | 408 | 1.91 | 0.00 | 3.2 | Cr21 51%, Cr24 20%, Br53 6% |
| down | 402 | 0.10 | 1.00 | 6.9 | O8 25%, Cr23 20%, Br66 18% |
| down | 403 | 0.24 | 1.00 | 3.7 | Br93 40%, Ag103 31%, Br65 9% |
| down | 404 | 0.34 | 1.00 | 5.7 | Ag103 30%, Br92 17%, Cr23 15% |
| down | 405 | 0.74 | 1.00 | 3.9 | Ag103 43%, O8 23%, Br65 10% |
| down | 406 | 1.41 | 0.00 | 2.6 | Br66 47%, Br69 40%, Cr23 4% |
| down | 407 | 1.59 | 0.00 | 2.5 | Br65 45%, Br66 44%, Ag103 5% |

VASP's potentials at the atoms were these, in eV.

```
       1 -78.6332       2 -78.6254       3 -78.5960       4 -78.5243       5 -78.4842
       6 -78.6144       7 -78.6411       8 -76.4347       9 -82.7745      10 -82.8073
      11 -82.7422      12 -82.5603      13 -82.7002      14 -82.7556      15 -82.7741
      16 -81.7137      17-161.3346      18-161.3346      19-161.2672      20-161.2976
      21-161.3531      22-161.1300      23-160.4200      24-161.3473      25 -74.4541
      26 -74.4310      27 -74.5175      28 -74.5407      29 -74.5262      30 -74.5024
      31 -74.4392      32 -69.5917      33 -69.4187      34 -69.0043      35 -69.3245
      36 -69.3650      37 -69.6907      38 -69.3914      39 -68.9533      40 -69.5358
      41 -69.7792      42 -68.7714      43 -69.5092      44 -69.2472      45 -68.9239
      46 -69.7769      47 -69.2087      48 -69.6472      49 -69.4895      50 -69.0521
      51 -69.4032      52 -69.4451      53 -69.7496      54 -69.3785      55 -69.0923
      56 -68.9749      57 -69.6278      58 -68.8870      59 -69.4199      60 -69.1105
      61 -68.8126      62 -69.6354      63 -69.1865      64 -69.7737      65 -68.8213
      66 -69.2206      67 -68.9247      68 -69.5207      69 -69.1140      70 -69.4127
      71 -69.0503      72 -69.4622      73 -69.7705      74 -68.9185      75 -69.5048
      76 -69.2407      77 -68.9495      78 -69.6538      79 -69.2018      80 -69.7681
      81 -69.5052      82 -69.0112      83 -69.4104      84 -69.5247      85 -69.7481
      86 -68.8997      87 -69.0063      88 -69.1042      89 -68.9864      90 -68.8802
      91 -69.5103      92 -68.5663      93 -68.2477      94 -69.7475      95 -69.2045
      96 -81.3671      97 -81.4206      98 -81.3701      99 -81.2146     100 -81.4098
     101 -81.4242     102 -81.3684     103 -80.7238
```

The point-charge model gives +0.305 eV for the images. Beyond 7.61 Å the 49 far atoms' potentials differ from the model's by +0.059 V, with a scatter of 0.035 V. So E_corr = 0.305 − (−1)(0.059) = +0.364 eV.

E_defect − E_perfect = −1402.9596 − (−1420.4327) = 17.473 eV.

With the second sampling of k the same atoms gave this.

```
   1 F= -.14029601E+04 E0= -.14029601E+04  d E =-.143100E-15  mag=     1.9999
```

There the difference is −1402.9601 − (−1420.4321) = 17.472 eV. The error bar is √(0.001² + 0.035² + 0.002²), which is rounded to 0.04 eV.

Against the pure elements, with E_F = 0, E_f = 17.473 + (0.364) + (−11.032) + (−1)(−0.006) = 6.81 ± 0.04 eV. It becomes 6.81 + (−3.58) = 3.23 eV when O-rich and 6.81 + (−0.73) = 6.08 eV when O-poor.

##### Charge −3

VASP printed this energy after each step of the relaxation, in eV, and then these last iterations.

```
   1 F= -.13990187E+04 E0= -.13990128E+04  d E =-.118557E-01  mag=     0.0000
   1 F= -.13995197E+04 E0= -.13995138E+04  d E =-.139952E+04  mag=     0.0000
   2 F= -.13995525E+04 E0= -.13995470E+04  d E =-.139955E+04  mag=     0.0000
   3 F= -.13998295E+04 E0= -.13998241E+04  d E =-.139983E+04  mag=     0.0000
   4 F= -.14000346E+04 E0= -.14000293E+04  d E =-.140003E+04  mag=     0.0000
   5 F= -.14001361E+04 E0= -.14001309E+04  d E =-.140014E+04  mag=    -0.0000
   6 F= -.14002098E+04 E0= -.14002045E+04  d E =-.140021E+04  mag=    -0.0000
   7 F= -.14003619E+04 E0= -.14003565E+04  d E =-.140036E+04  mag=    -0.0000
   8 F= -.14004310E+04 E0= -.14004255E+04  d E =-.140043E+04  mag=    -0.0000
   9 F= -.14004924E+04 E0= -.14004874E+04  d E =-.140049E+04  mag=    -0.0000
  10 F= -.13999812E+04 E0= -.13999778E+04  d E =-.139998E+04  mag=     0.0000
  11 F= -.14005397E+04 E0= -.14005355E+04  d E =-.140054E+04  mag=    -0.0000
  12 F= -.14007170E+04 E0= -.14007144E+04  d E =-.140072E+04  mag=     0.0000
   1 F= -.14007343E+04 E0= -.14007318E+04  d E =-.505147E-02  mag=     0.0000
   1 F= -.14007347E+04 E0= -.14007325E+04  d E =-.437602E-02  mag=     0.0000
   1 F= -.14010581E+04 E0= -.14010581E+04  d E =-.140106E+04  mag=    -0.0000
   2 F= -.14011849E+04 E0= -.14011849E+04  d E =-.140118E+04  mag=     0.0000
   3 F= -.14012762E+04 E0= -.14012762E+04  d E =-.140128E+04  mag=     0.0000
   4 F= -.14013444E+04 E0= -.14013444E+04  d E =-.140134E+04  mag=    -0.0000
   5 F= -.14014150E+04 E0= -.14014150E+04  d E =-.140142E+04  mag=     0.0000
   6 F= -.14014727E+04 E0= -.14014727E+04  d E =-.140147E+04  mag=     0.0000
   7 F= -.14015151E+04 E0= -.14015151E+04  d E =-.140152E+04  mag=     0.0000
   8 F= -.14015467E+04 E0= -.14015467E+04  d E =-.140155E+04  mag=     0.0000
   9 F= -.14015744E+04 E0= -.14015744E+04  d E =-.140157E+04  mag=     0.0000
  10 F= -.14016026E+04 E0= -.14016026E+04  d E =-.140160E+04  mag=     0.0000
  11 F= -.14016503E+04 E0= -.14016503E+04  d E =-.140165E+04  mag=     0.0000
  12 F= -.14017127E+04 E0= -.14017127E+04  d E =-.140171E+04  mag=     0.0000
  13 F= -.14017444E+04 E0= -.14017444E+04  d E =-.140174E+04  mag=    -0.0000
  14 F= -.14017938E+04 E0= -.14017938E+04  d E =-.140179E+04  mag=    -0.0000
  15 F= -.14018607E+04 E0= -.14018607E+04  d E =-.140186E+04  mag=     0.0000
  16 F= -.14019204E+04 E0= -.14019204E+04  d E =-.140192E+04  mag=    -0.0000
  17 F= -.14019708E+04 E0= -.14019708E+04  d E =-.140197E+04  mag=    -0.0000
  18 F= -.14020132E+04 E0= -.14020132E+04  d E =-.140201E+04  mag=     0.0000
  19 F= -.14020457E+04 E0= -.14020457E+04  d E =-.140205E+04  mag=    -0.0000
  20 F= -.14020705E+04 E0= -.14020705E+04  d E =-.140207E+04  mag=    -0.0000
  21 F= -.14020830E+04 E0= -.14020830E+04  d E =-.140208E+04  mag=     0.0000
  22 F= -.14020893E+04 E0= -.14020893E+04  d E =-.140209E+04  mag=     0.0000
  23 F= -.14020939E+04 E0= -.14020939E+04  d E =-.140209E+04  mag=     0.0000
  24 F= -.14021001E+04 E0= -.14021001E+04  d E =-.140210E+04  mag=     0.0000
  25 F= -.14021032E+04 E0= -.14021032E+04  d E =-.140210E+04  mag=     0.0000
  26 F= -.14021067E+04 E0= -.14021067E+04  d E =-.140211E+04  mag=     0.0000
  27 F= -.14021099E+04 E0= -.14021099E+04  d E =-.140211E+04  mag=    -0.0000
  28 F= -.14021112E+04 E0= -.14021112E+04  d E =-.140211E+04  mag=    -0.0000
  29 F= -.14021132E+04 E0= -.14021132E+04  d E =-.140211E+04  mag=    -0.0000
  30 F= -.14021145E+04 E0= -.14021145E+04  d E =-.140211E+04  mag=    -0.0000
  31 F= -.14021130E+04 E0= -.14021130E+04  d E =-.140211E+04  mag=    -0.0000
  32 F= -.14021155E+04 E0= -.14021155E+04  d E =-.140212E+04  mag=    -0.0000
   1 F= -.14021163E+04 E0= -.14021163E+04  d E =-.172608E-33  mag=    -0.0000
   1 F= -.14020354E+04 E0= -.14020354E+04  d E =-.278554E-37  mag=     0.0000
   1 F= -.14021151E+04 E0= -.14021151E+04  d E =-.163855E-44  mag=    -0.0000

       N       E                     dE             d eps       ncg     rms          rms(c)
...
DAV:  12    -0.140213916849E+04    0.20472E-01   -0.25308E-02  2784   0.716E-01    0.409E-01
DAV:  13    -0.140211258097E+04    0.26588E-01   -0.67770E-02  2248   0.126E+00    0.464E-01
DAV:  14    -0.140211604952E+04   -0.34685E-02   -0.86687E-02  2368   0.549E-01    0.392E-01
DAV:  15    -0.140211567614E+04    0.37338E-03   -0.18071E-02  2920   0.355E-01    0.308E-01
DAV:  16    -0.140211533553E+04    0.34061E-03   -0.41326E-03  2456   0.200E-01    0.230E-01
DAV:  17    -0.140211513548E+04    0.20004E-03   -0.19052E-03  2064   0.137E-01
   1 F= -.14021151E+04 E0= -.14021151E+04  d E =-.163855E-44  mag=    -0.0000

  free  energy   TOTEN  =     -1402.11513548 eV
  energy  without entropy=    -1402.11513548  energy(sigma->0) =    -1402.11513548
```

At this charge every ion could keep its nominal one. It started from the perfect crystal's positions, slightly shaken. In 50 steps F fell by 3.10 eV, E0 ended at −1402.1151 eV, and the largest force ended at 0.047 eV/Å. The cell's moment is 0.00 μB, against 0.00 without the defect. The last 36 of those steps, a run of their own, and the second sampling of k took 287 min of wall time on 16 CPU cores.

Its atoms are O 1 to 8, Al 9 to 16, Cr 17 to 24, Ga 25 to 31, Br 32 to 95 and Ag 96 to 103. These are the relaxed atoms nearest to the defect, and any others that moved far, with the moments that VASP found in their spheres.

| Atom | From the defect (Å) | Offset x, y, z (Å) | Moved (Å) | Moment (μB) |
|---|---|---|---|---|
| Ag103 | 0.56 | −0.14 −0.05 0.54 | 3.75 | −0.01 |
| O8 | 1.95 | 0.51 1.60 −0.99 | 0.12 | −0.03 |
| Br69 | 2.38 | −0.71 −1.25 −1.89 | 0.18 | 0.03 |
| Br66 | 2.73 | 2.06 −0.84 1.58 | 0.50 | 0.00 |
| Cr23 | 2.86 | 0.26 0.90 −2.70 | 0.28 | −2.76 |
| Br65 | 3.03 | −2.40 0.75 1.69 | 0.74 | 0.00 |
| Al16 | 3.53 | 0.94 3.24 −1.05 | 0.17 | 0.00 |
| Br67 | 3.76 | 2.64 −0.22 −2.67 | 0.19 | 0.03 |
| Br36 | 4.00 | 0.62 2.79 2.81 | 0.71 | 0.00 |
| Br93 | 4.08 | −1.91 1.94 −3.04 | 0.16 | 0.03 |
| Ag98 | 4.11 | 1.31 0.24 3.88 | 1.27 | 0.00 |
| Ga26 | 4.32 | −1.60 2.31 3.29 | 1.37 | 0.00 |
| Br72 | 4.51 | 0.15 −4.50 0.35 | 0.19 | 0.00 |
| Br63 | 4.72 | −0.75 −1.92 4.24 | 0.65 | 0.00 |
| Br92 | 4.97 | −0.52 4.91 −0.54 | 0.44 | 0.00 |
| O3 | 5.36 | −1.71 1.34 4.90 | 0.54 | 0.00 |
| Al11 | 5.51 | −2.18 −0.34 5.05 | 0.36 | 0.00 |
| Br56 | 5.86 | −4.71 3.49 0.02 | 0.30 | 0.00 |
| Br91 | 6.03 | 4.04 −0.84 4.39 | 0.40 | 0.00 |
| Br39 | 6.07 | −3.05 4.07 3.31 | 0.48 | 0.00 |
| Br59 | 6.23 | −4.34 −0.82 4.39 | 0.57 | 0.00 |
| Br58 | 6.67 | 1.00 0.94 6.53 | 1.03 | −0.03 |
| Cr20 | 7.12 | −1.25 2.00 6.72 | 0.57 | 2.80 |
| Br85 | 7.43 | 2.64 6.61 −2.15 | 0.40 | −0.03 |

These pairs are much closer than any of their kind in the perfect crystal: Cr–Ag at 3.40 Å and Ag–Ag at 3.66 Å.

Ag103 has moved to within 0.56 Å of the emptied site, so the defect has ended as Ag on the Ga site. Its own old place is the empty one.

VASP's levels round the last filled one were these, in eV.

```
 spin component 1
 k-point     1 :       0.2720   -0.2300    0.2920
  band No.  band energies     occupation
    402       0.3556      1.00000
    403       0.4809      1.00000
    404       0.4936      1.00000
    405       0.7710      1.00000
    406       0.8896      1.00000
    407       0.9269      1.00000
    408       1.7289      0.00000
    409       1.7832      0.00000
    410       1.8632      0.00000
    411       2.2349      0.00000
    412       2.3389      0.00000
    413       2.3656      0.00000
 spin component 2
 k-point     1 :       0.2720   -0.2300    0.2920
  band No.  band energies     occupation
    402       0.4564      1.00000
    403       0.5271      1.00000
    404       0.5720      1.00000
    405       0.7982      1.00000
    406       0.8768      1.00000
    407       0.9993      1.00000
    408       1.8543      0.00000
    409       1.8883      0.00000
    410       1.9635      0.00000
    411       2.4475      0.00000
    412       2.4606      0.00000
    413       2.6042      0.00000
```

The mean potential at the atoms differs from the perfect cell's so that +0.021 eV is added to each, and the perfect cell's highest filled level, −0.016 eV, is taken away. The shares are from VASP's projections on the atoms.

| Spin | Band | Level (eV) | Filling | Atoms spanned | Largest shares |
|---|---|---|---|---|---|
| up | 402 | 0.39 | 1.00 | 4 | Br93 45%, Br66 15%, Ag103 13% |
| up | 403 | 0.52 | 1.00 | 6 | Ag103 32%, Br93 18%, Br66 10% |
| up | 404 | 0.53 | 1.00 | 3.3 | Br93 50%, Br69 21%, Ag103 9% |
| up | 405 | 0.81 | 1.00 | 3.5 | Ag103 47%, Br66 20%, Br69 12% |
| up | 406 | 0.93 | 1.00 | 4.9 | Ag98 32%, Br66 23%, Ag103 22% |
| up | 407 | 0.96 | 1.00 | 2.9 | Ag103 52%, Br66 26%, O8 6% |
| up | 408 | 1.77 | 0.00 | 1.9 | Cr17 71%, Br85 8%, Br41 7% |
| up | 409 | 1.82 | 0.00 | 2.1 | Cr21 68%, Br73 8%, Br53 7% |
| up | 410 | 1.90 | 0.00 | 2.2 | Cr24 67%, Br94 8%, Br64 7% |
| down | 402 | 0.49 | 1.00 | 5.8 | Ag103 28%, Br93 25%, Br66 13% |
| down | 403 | 0.56 | 1.00 | 5.6 | Br93 32%, Cr23 21%, Ag103 13% |
| down | 404 | 0.61 | 1.00 | 2.4 | Br93 63%, Cr23 8%, Br69 7% |
| down | 405 | 0.83 | 1.00 | 4.1 | Ag103 43%, Br66 17%, O8 12% |
| down | 406 | 0.91 | 1.00 | 4.9 | Ag98 30%, Ag103 24%, Br66 23% |
| down | 407 | 1.04 | 1.00 | 3.2 | Ag103 49%, Br66 24%, O8 9% |
| down | 408 | 1.89 | 0.00 | 3.6 | Cr19 42%, Cr18 29%, Br57 5% |
| down | 409 | 1.92 | 0.00 | 3.7 | Cr18 42%, Cr19 29%, Br80 5% |

VASP's potentials at the atoms were these, in eV.

```
       1 -78.6798       2 -78.7826       3 -78.3226       4 -78.6008       5 -78.6154
       6 -78.8009       7 -78.6596       8 -76.4151       9 -82.8886      10 -82.9506
      11 -82.5500      12 -82.4834      13 -82.8661      14 -82.9923      15 -82.4400
      16 -81.6155      17-161.4805      18-161.3316      19-161.3477      20-160.9527
      21-161.4269      22-161.1892      23-160.0724      24-161.3686      25 -74.5527
      26 -74.0209      27 -74.7035      28 -74.5884      29 -74.7146      30 -74.7194
      31 -74.6209      32 -68.0958      33 -69.4808      34 -69.0906      35 -69.4000
      36 -68.8902      37 -69.8206      38 -69.5125      39 -68.5701      40 -69.7282
      41 -69.9184      42 -68.9155      43 -69.6296      44 -69.3850      45 -69.0573
      46 -69.8749      47 -69.3150      48 -69.8066      49 -69.7053      50 -69.2380
      51 -69.2426      52 -69.6232      53 -69.9053      54 -69.4771      55 -69.1068
      56 -68.6015      57 -69.6609      58 -68.5366      59 -69.3490      60 -69.0991
      61 -68.9319      62 -69.4299      63 -68.9944      64 -69.9202      65 -68.9210
      66 -67.6240      67 -68.8324      68 -69.7226      69 -68.0206      70 -69.4971
      71 -69.2417      72 -69.6860      73 -69.9432      74 -68.9801      75 -69.7482
      76 -69.4544      77 -69.0870      78 -69.8377      79 -69.4150      80 -69.8190
      81 -69.6802      82 -69.1952      83 -69.5666      84 -69.6463      85 -69.9247
      86 -68.8778      87 -69.1882      88 -69.0348      89 -68.7651      90 -68.9605
      91 -68.8476      92 -68.1971      93 -67.4458      94 -69.6162      95 -68.7057
      96 -81.5564      97 -81.6234      98 -80.8088      99 -81.2904     100 -81.5579
     101 -81.6320     102 -81.5586     103 -80.1538
```

The point-charge model gives +2.741 eV for the images. Beyond 7.61 Å the 47 far atoms' potentials differ from the model's by −0.052 V, with a scatter of 0.136 V. So E_corr = 2.741 − (−3)(−0.052) = +2.584 eV.

E_defect − E_perfect = −1402.1151 − (−1420.4327) = 18.318 eV.

With the second sampling of k the same atoms gave this.

```
   1 F= -.14021111E+04 E0= -.14021111E+04  d E =-.404611E-21  mag=    -0.0000
```

There the difference is −1402.1111 − (−1420.4321) = 18.321 eV. The error bar is √(0.003² + 0.407² + 0.004²), which is rounded to 0.41 eV.

Against the pure elements, with E_F = 0, E_f = 18.318 + (2.584) + (−11.032) + (−3)(−0.006) = 9.89 ± 0.41 eV. It becomes 9.89 + (−3.58) = 6.31 eV when O-rich and 9.89 + (−0.73) = 9.16 eV when O-poor.

##### Its transition levels

Its lowest states cross where E_F = (6.81 − (5.69))/1 = 1.12 eV, from 0 to −1 and E_F = (9.89 − (6.81))/2 = 1.54 eV, from −1 to −3. This leaves out charge −2, for which no run reached a usable energy, and which could add a level or replace one.

#### The Ga interstitial, from void 8

##### Charge +3, from void 2

VASP printed this energy after each step of the relaxation, in eV, and then these last iterations.

```
   1 F= -.14326713E+04 E0= -.14326619E+04  d E =-.187161E-01  mag=    -0.0000
   1 F= -.14327894E+04 E0= -.14327806E+04  d E =-.143279E+04  mag=    -0.0000
   2 F= -.14328492E+04 E0= -.14328405E+04  d E =-.143285E+04  mag=     0.0000
   3 F= -.14328653E+04 E0= -.14328568E+04  d E =-.143287E+04  mag=     0.0000
   4 F= -.14328821E+04 E0= -.14328737E+04  d E =-.143288E+04  mag=     0.0000
   5 F= -.14328914E+04 E0= -.14328828E+04  d E =-.143289E+04  mag=     0.0000
   6 F= -.14328998E+04 E0= -.14328911E+04  d E =-.143290E+04  mag=     0.0000
   7 F= -.14329052E+04 E0= -.14328963E+04  d E =-.143291E+04  mag=     0.0000
   8 F= -.14329109E+04 E0= -.14329019E+04  d E =-.143291E+04  mag=     0.0000
   9 F= -.14329136E+04 E0= -.14329046E+04  d E =-.143291E+04  mag=     0.0000
  10 F= -.14329137E+04 E0= -.14329046E+04  d E =-.143291E+04  mag=     0.0000
  11 F= -.14329181E+04 E0= -.14329090E+04  d E =-.143292E+04  mag=     0.0000
  12 F= -.14329148E+04 E0= -.14329058E+04  d E =-.143291E+04  mag=     0.0000
  13 F= -.14329197E+04 E0= -.14329106E+04  d E =-.143292E+04  mag=     0.0000
  14 F= -.14329190E+04 E0= -.14329099E+04  d E =-.143292E+04  mag=    -0.0000
  15 F= -.14329231E+04 E0= -.14329140E+04  d E =-.143292E+04  mag=    -0.0000
  16 F= -.14329231E+04 E0= -.14329141E+04  d E =-.143292E+04  mag=     0.0000
  17 F= -.14329245E+04 E0= -.14329155E+04  d E =-.143292E+04  mag=     0.0000
  18 F= -.14329261E+04 E0= -.14329172E+04  d E =-.143293E+04  mag=    -0.0000
   1 F= -.14329276E+04 E0= -.14329186E+04  d E =-.178898E-01  mag=    -0.0000
   1 F= -.14329227E+04 E0= -.14329140E+04  d E =-.175131E-01  mag=     0.0000
   1 F= -.14329313E+04 E0= -.14329224E+04  d E =-.176818E-01  mag=    -0.0000
   1 F= -.14329234E+04 E0= -.14329156E+04  d E =-.156780E-01  mag=     0.0000
   1 F= -.14329368E+04 E0= -.14329267E+04  d E =-.200693E-01  mag=     0.0000
   1 F= -.14329986E+04 E0= -.14329932E+04  d E =-.106070E-01  mag=     0.0000
   1 F= -.14329986E+04 E0= -.14329933E+04  d E =-.105216E-01  mag=     0.0000
   1 F= -.14330435E+04 E0= -.14330383E+04  d E =-.143304E+04  mag=     0.0000
   2 F= -.14325034E+04 E0= -.14324983E+04  d E =-.143250E+04  mag=    -0.0000
   3 F= -.14330471E+04 E0= -.14330419E+04  d E =-.143305E+04  mag=     0.0000
   4 F= -.14329645E+04 E0= -.14329593E+04  d E =-.143296E+04  mag=    -0.0000
   5 F= -.14330802E+04 E0= -.14330750E+04  d E =-.143308E+04  mag=     0.0000
   6 F= -.14329911E+04 E0= -.14329860E+04  d E =-.143299E+04  mag=    -0.0000
   7 F= -.14330810E+04 E0= -.14330757E+04  d E =-.143308E+04  mag=     0.0000
   8 F= -.14330362E+04 E0= -.14330310E+04  d E =-.143304E+04  mag=    -0.0000
   1 F= -.14330962E+04 E0= -.14330909E+04  d E =-.105784E-01  mag=     0.0000

       N       E                     dE             d eps       ncg     rms          rms(c)
DAV:   1    -0.143309727149E+04   -0.14331E+04   -0.14158E-02  1304   0.145E-01    0.771E-01
DAV:   2    -0.143309636713E+04    0.90436E-03   -0.83164E-04   920   0.108E-01    0.661E-01
DAV:   3    -0.143309617384E+04    0.19329E-03   -0.51424E-04   912   0.789E-02
   1 F= -.14330962E+04 E0= -.14330909E+04  d E =-.105784E-01  mag=     0.0000

  free  energy   TOTEN  =     -1433.09617384 eV
  energy  without entropy=    -1433.08559542  energy(sigma->0) =    -1433.09088463
```

It started from PET-OMat's structure, slightly shaken. In 35 steps F fell by 0.42 eV, E0 ended at −1433.0909 eV, and the largest force ended at 0.091 eV/Å. The cell's moment is 0.00 μB, against 0.00 without the defect. The last 10 of those steps, a run of their own, took 450 min of wall time on 16 CPU cores.

Its atoms are O 1 to 8, Al 9 to 16, Cr 17 to 24, Ga 25 to 33, Br 34 to 97 and Ag 98 to 105. These are the relaxed atoms nearest to the defect, and any others that moved far, with the moments that VASP found in their spheres.

| Atom | From the defect (Å) | Offset x, y, z (Å) | Moved (Å) | Moment (μB) |
|---|---|---|---|---|
| Ga33 (the defect's) | 0.00 | 0.00 0.00 0.00 |  | −0.34 |
| Br49 | 2.56 | −2.08 −0.21 −1.48 | 0.37 | −0.08 |
| Br76 | 2.57 | −0.47 2.17 1.28 | 0.65 | −0.07 |
| Br77 | 2.70 | 1.94 1.16 −1.46 | 0.47 | −0.08 |
| Br72 | 3.38 | −0.45 −3.08 1.32 | 0.30 | −0.09 |
| Br73 | 3.40 | 0.72 −2.26 −2.45 | 0.42 | −0.02 |
| Br75 | 3.70 | 0.72 −0.40 3.60 | 0.21 | −0.03 |
| Br66 | 3.74 | 2.96 −2.18 0.68 | 0.19 | −0.04 |
| Al9 | 4.00 | −3.71 1.32 −0.67 | 0.23 | 0.00 |
| Ag102 | 4.16 | 1.07 3.95 −0.76 | 2.25 | 0.00 |
| O1 | 4.24 | −3.03 2.91 −0.59 | 0.22 | 0.00 |
| Al13 | 4.25 | 4.02 1.34 −0.28 | 0.23 | 0.00 |
| Br80 | 4.34 | 3.61 1.30 2.04 | 0.21 | 0.03 |
| Ga30 | 4.36 | 2.39 −3.38 −1.36 | 0.21 | 0.00 |
| Br82 | 5.78 | −1.72 5.49 0.49 | 0.33 | 0.03 |
| Br37 | 6.07 | −2.73 3.93 3.74 | 0.35 | 0.03 |
| Br89 | 6.58 | 3.15 5.24 −2.43 | 0.35 | 0.00 |
| Br62 | 7.15 | 2.51 −1.97 −6.40 | 0.38 | 0.03 |
| Br94 | 7.75 | −4.90 −1.75 −5.75 | 0.36 | 0.01 |
| Ag101 | 7.95 | 0.57 −3.95 −6.88 | 0.37 | 0.10 |
| Ag105 | 9.36 | −0.45 7.04 6.16 | 0.37 | 0.04 |

VASP's levels round the last filled one were these, in eV.

```
 spin component 1
 k-point     1 :       0.2720   -0.2300    0.2920
  band No.  band energies     occupation
    412      -0.0780      1.00000
    413      -0.0514      1.00000
    414      -0.0291      1.00000
    415      -0.0022      1.00000
    416       0.0559      1.00000
    417       0.0814      1.00000
    418       0.7023      0.00000
    419       2.0435      0.00000
    420       2.1602      0.00000
    421       2.2355      0.00000
    422       2.2713      0.00000
    423       2.6458      0.00000
 spin component 2
 k-point     1 :       0.2720   -0.2300    0.2920
  band No.  band energies     occupation
    412      -0.0728      1.00000
    413      -0.0445      1.00000
    414       0.0114      1.00000
    415       0.0234      1.00000
    416       0.0773      0.99624
    417       0.1094      0.65698
    418       0.1207      0.34678
    419       1.6255      0.00000
    420       1.9281      0.00000
    421       2.0860      0.00000
    422       2.1471      0.00000
    423       2.2478      0.00000
```

The mean potential at the atoms differs from the perfect cell's so that −0.025 eV is added to each, and the perfect cell's highest filled level, −0.016 eV, is taken away. The shares are from VASP's projections on the atoms.

| Spin | Band | Level (eV) | Filling | Atoms spanned | Largest shares |
|---|---|---|---|---|---|
| up | 417 | 0.07 | 1.00 | 14.2 | Ag104 13%, Ag99 11%, Ag100 10% |
| up | 418 | 0.69 | 0.00 | 3.9 | Ga33 46%, Br76 13%, Br49 12% |
| down | 417 | 0.10 | 0.66 | 11.9 | Ag101 21%, Ag103 10%, Br63 9% |
| down | 418 | 0.11 | 0.35 | 18.4 | Ag103 12%, Ag100 9%, Ag101 8% |
| down | 419 | 1.62 | 0.00 | 1.9 | Cr18 71%, Br56 9%, Br82 6% |
| down | 420 | 1.92 | 0.00 | 1.9 | Cr22 71%, Br50 8%, Br80 7% |

The defect, or an ion beside it, has taken one or more electrons from the host, each of which leaves a hole. The orbital that holds the hole, or part of it, spans 11.9 atoms and lies near the valence band's edge, so the hole has gone to the band. From this start the defect doesn't localise that carrier, so this isn't counted as a charge state of its own. The carrier is taken as free, which leaves out any weaker binding.

##### Charge +3, another start

VASP printed this energy after each step of the relaxation, in eV, and then these last iterations.

```
   1 F= -.14326534E+04 E0= -.14326439E+04  d E =-.188868E-01  mag=     0.0000
   1 F= -.14327623E+04 E0= -.14327539E+04  d E =-.143276E+04  mag=     0.0000
   2 F= -.14328156E+04 E0= -.14328078E+04  d E =-.143282E+04  mag=    -0.0000
   3 F= -.14328308E+04 E0= -.14328234E+04  d E =-.143283E+04  mag=     0.0000
   4 F= -.14328438E+04 E0= -.14328368E+04  d E =-.143284E+04  mag=     0.0000
   5 F= -.14328524E+04 E0= -.14328455E+04  d E =-.143285E+04  mag=     0.0000
   6 F= -.14328582E+04 E0= -.14328511E+04  d E =-.143286E+04  mag=     0.0000
   7 F= -.14328634E+04 E0= -.14328562E+04  d E =-.143286E+04  mag=    -0.0000
   8 F= -.14328677E+04 E0= -.14328604E+04  d E =-.143287E+04  mag=    -0.0000
   9 F= -.14328705E+04 E0= -.14328631E+04  d E =-.143287E+04  mag=    -0.0000
  10 F= -.14328702E+04 E0= -.14328624E+04  d E =-.143287E+04  mag=    -0.0000
  11 F= -.14328747E+04 E0= -.14328669E+04  d E =-.143287E+04  mag=    -0.0000
  12 F= -.14328709E+04 E0= -.14328634E+04  d E =-.143287E+04  mag=    -0.0000
  13 F= -.14328757E+04 E0= -.14328680E+04  d E =-.143288E+04  mag=    -0.0000
  14 F= -.14328747E+04 E0= -.14328670E+04  d E =-.143287E+04  mag=    -0.0000
  15 F= -.14328770E+04 E0= -.14328693E+04  d E =-.143288E+04  mag=    -0.0000
  16 F= -.14328769E+04 E0= -.14328690E+04  d E =-.143288E+04  mag=    -0.0000
  17 F= -.14328790E+04 E0= -.14328711E+04  d E =-.143288E+04  mag=    -0.0000
  18 F= -.14328760E+04 E0= -.14328680E+04  d E =-.143288E+04  mag=     0.0000
   1 F= -.14328800E+04 E0= -.14328720E+04  d E =-.159641E-01  mag=     0.0000

       N       E                     dE             d eps       ncg     rms          rms(c)
...
DAV:   9    -0.143288403576E+04    0.66805E-02   -0.25439E-02  2464   0.621E-01    0.476E-01
DAV:  10    -0.143288211126E+04    0.19245E-02   -0.13951E-02  2688   0.397E-01    0.319E-01
DAV:  11    -0.143288126833E+04    0.84293E-03   -0.38116E-03  2592   0.215E-01    0.222E-01
DAV:  12    -0.143288053548E+04    0.73285E-03   -0.17507E-03  1760   0.169E-01    0.135E-01
DAV:  13    -0.143287996164E+04    0.57384E-03   -0.19870E-03  2016   0.201E-01    0.963E-02
DAV:  14    -0.143287995109E+04    0.10543E-04   -0.15210E-03  1808   0.103E-01
   1 F= -.14328800E+04 E0= -.14328720E+04  d E =-.159641E-01  mag=     0.0000

  free  energy   TOTEN  =     -1432.87995109 eV
  energy  without entropy=    -1432.86398698  energy(sigma->0) =    -1432.87196904
```

It started from PET-MAD's structure, slightly shaken. In 20 steps F fell by 0.23 eV, E0 ended at −1432.8720 eV, and the largest force ended at 0.035 eV/Å. The cell's moment is 0.00 μB, against 0.00 without the defect. The relaxation and the second sampling of k took 80 min of wall time on 16 CPU cores.

Its atoms are O 1 to 8, Al 9 to 16, Cr 17 to 24, Ga 25 to 33, Br 34 to 97 and Ag 98 to 105. These are the relaxed atoms nearest to the defect, and any others that moved far, with the moments that VASP found in their spheres.

| Atom | From the defect (Å) | Offset x, y, z (Å) | Moved (Å) | Moment (μB) |
|---|---|---|---|---|
| Ga33 (the defect's) | 0.00 | 0.00 0.00 0.00 |  | −0.01 |
| Br65 | 3.02 | 1.25 0.86 2.61 | 0.31 | −0.01 |
| Br68 | 3.20 | 2.70 1.43 −0.96 | 0.59 | 0.00 |
| Br74 | 3.23 | 1.50 −1.96 −2.09 | 0.12 | 0.00 |
| Br54 | 3.29 | −0.19 −3.09 1.13 | 0.28 | 0.00 |
| Br61 | 3.43 | −2.28 1.77 1.84 | 0.12 | 0.00 |
| Br67 | 3.47 | −0.75 3.09 −1.39 | 0.37 | 0.00 |
| Br78 | 3.53 | −2.03 −0.96 −2.72 | 0.16 | −0.01 |
| Ga29 | 3.69 | 1.27 2.52 −2.38 | 0.27 | 0.00 |
| Al11 | 3.94 | −0.48 2.28 3.18 | 0.18 | 0.00 |
| Ga32 | 4.00 | −2.24 −2.56 2.11 | 0.13 | 0.00 |
| Br57 | 4.11 | 3.66 −1.69 0.78 | 0.08 | 0.00 |
| Al14 | 4.16 | −0.36 −2.38 −3.40 | 0.15 | 0.00 |
| Br89 | 4.18 | −3.79 −1.58 0.79 | 0.29 | 0.00 |
| Ag100 | 5.65 | 3.45 3.25 3.07 | 0.57 | −0.08 |
| Ag105 | 6.30 | −1.20 5.24 −3.27 | 0.37 | 0.08 |

VASP's levels round the last filled one were these, in eV.

```
 spin component 1
 k-point     1 :       0.2720   -0.2300    0.2920
  band No.  band energies     occupation
    412      -0.1659      1.00000
    413      -0.1510      1.00000
    414      -0.1169      1.00000
    415      -0.0982      1.00000
    416      -0.0869      1.00000
    417      -0.0176      0.65098
    418      -0.0067      0.34902
    419       2.0892      0.00000
    420       2.1132      0.00000
    421       2.1390      0.00000
    422       2.1708      0.00000
    423       2.6600      0.00000
 spin component 2
 k-point     1 :       0.2720   -0.2300    0.2920
  band No.  band energies     occupation
    412      -0.1913      1.00000
    413      -0.1577      1.00000
    414      -0.1330      1.00000
    415      -0.0949      1.00000
    416      -0.0433      1.00000
    417       0.0140      0.88475
    418       0.0479      0.11525
    419       2.0777      0.00000
    420       2.1202      0.00000
    421       2.1522      0.00000
    422       2.1788      0.00000
    423       2.6242      0.00000
```

The mean potential at the atoms differs from the perfect cell's so that −0.020 eV is added to each, and the perfect cell's highest filled level, −0.016 eV, is taken away. The shares are from VASP's projections on the atoms.

| Spin | Band | Level (eV) | Filling | Atoms spanned | Largest shares |
|---|---|---|---|---|---|
| up | 417 | −0.02 | 0.65 | 13.6 | Ag100 17%, Ag99 13%, Br60 9% |
| up | 418 | −0.01 | 0.35 | 14.3 | Ag103 12%, Ag99 11%, Br79 10% |
| down | 417 | 0.01 | 0.88 | 14.6 | Ag102 12%, Ag101 11%, Ag105 11% |
| down | 418 | 0.04 | 0.12 | 13.8 | Ag101 12%, Ag102 11%, Ag98 10% |

The defect, or an ion beside it, has taken one or more electrons from the host, each of which leaves a hole. The orbital that holds the hole, or part of it, spans 13.6 atoms and lies near the valence band's edge, so the hole has gone to the band. From this start the defect doesn't localise that carrier, so this isn't counted as a charge state of its own. The carrier is taken as free, which leaves out any weaker binding.

##### Charge +2

VASP printed this energy after each step of the relaxation, in eV, and then these last iterations.

```
   1 F= -.14326365E+04 E0= -.14326294E+04  d E =-.140301E-01  mag=     0.1708
   1 F= -.14327657E+04 E0= -.14327586E+04  d E =-.143277E+04  mag=     0.1935
   2 F= -.14328092E+04 E0= -.14328027E+04  d E =-.143281E+04  mag=     0.2067
   3 F= -.14328203E+04 E0= -.14328141E+04  d E =-.143282E+04  mag=     0.2101
   4 F= -.14328305E+04 E0= -.14328245E+04  d E =-.143283E+04  mag=     0.2371
   5 F= -.14328368E+04 E0= -.14328309E+04  d E =-.143284E+04  mag=     0.2502
   6 F= -.14328414E+04 E0= -.14328355E+04  d E =-.143284E+04  mag=     0.2473
   7 F= -.14328453E+04 E0= -.14328393E+04  d E =-.143285E+04  mag=     0.2358
   8 F= -.14328484E+04 E0= -.14328424E+04  d E =-.143285E+04  mag=     0.2415
   9 F= -.14328496E+04 E0= -.14328436E+04  d E =-.143285E+04  mag=     0.2513
  10 F= -.14328437E+04 E0= -.14328377E+04  d E =-.143284E+04  mag=     0.2531
  11 F= -.14328520E+04 E0= -.14328460E+04  d E =-.143285E+04  mag=     0.2518
  12 F= -.14328503E+04 E0= -.14328443E+04  d E =-.143285E+04  mag=     0.2483
  13 F= -.14328535E+04 E0= -.14328475E+04  d E =-.143285E+04  mag=     0.2504
  14 F= -.14328530E+04 E0= -.14328471E+04  d E =-.143285E+04  mag=     0.2562
  15 F= -.14328508E+04 E0= -.14328449E+04  d E =-.143285E+04  mag=     0.2619
   1 F= -.14328549E+04 E0= -.14328489E+04  d E =-.120832E-01  mag=     0.2600

       N       E                     dE             d eps       ncg     rms          rms(c)
...
DAV:   9    -0.143285884413E+04    0.22842E-02   -0.67334E-03  2216   0.325E-01    0.471E-01
DAV:  10    -0.143285651232E+04    0.23318E-02   -0.72143E-03  2816   0.310E-01    0.277E-01
DAV:  11    -0.143285565371E+04    0.85861E-03   -0.38378E-03  2352   0.216E-01    0.210E-01
DAV:  12    -0.143285533384E+04    0.31987E-03   -0.15998E-03  1880   0.148E-01    0.124E-01
DAV:  13    -0.143285507202E+04    0.26182E-03   -0.76261E-04  1200   0.125E-01    0.100E-01
DAV:  14    -0.143285491904E+04    0.15298E-03   -0.53600E-04   992   0.107E-01
   1 F= -.14328549E+04 E0= -.14328489E+04  d E =-.120832E-01  mag=     0.2600

  free  energy   TOTEN  =     -1432.85491904 eV
  energy  without entropy=    -1432.84283580  energy(sigma->0) =    -1432.84887742
```

It started from PET-MAD's structure, with the bonds round one or two ions bent to hold the extra charge, slightly shaken. In 17 steps F fell by 0.22 eV, E0 ended at −1432.8489 eV, and the largest force ended at 0.086 eV/Å. The cell's moment is 0.23 μB, against 0.00 without the defect. The relaxation and the second sampling of k took 214 min of wall time on 16 CPU cores.

Its atoms are O 1 to 8, Al 9 to 16, Cr 17 to 24, Ga 25 to 33, Br 34 to 97 and Ag 98 to 105. These are the relaxed atoms nearest to the defect, and any others that moved far, with the moments that VASP found in their spheres.

| Atom | From the defect (Å) | Offset x, y, z (Å) | Moved (Å) | Moment (μB) |
|---|---|---|---|---|
| Ga33 (the defect's) | 0.00 | 0.00 0.00 0.00 |  | 0.00 |
| Br65 | 3.00 | 1.27 0.84 2.59 | 0.30 | 0.00 |
| Br54 | 3.24 | −0.20 −3.05 1.08 | 0.22 | 0.00 |
| Br74 | 3.27 | 1.57 −1.96 −2.09 | 0.12 | 0.00 |
| Br68 | 3.31 | 2.80 1.46 −0.97 | 0.54 | 0.00 |
| Br61 | 3.41 | −2.25 1.80 1.81 | 0.11 | 0.00 |
| Br78 | 3.46 | −1.95 −0.91 −2.70 | 0.10 | 0.00 |
| Br67 | 3.46 | −0.66 3.11 −1.37 | 0.30 | 0.00 |
| Ga29 | 3.74 | 1.36 2.56 −2.37 | 0.21 | 0.00 |
| Al11 | 3.91 | −0.43 2.29 3.15 | 0.17 | 0.00 |
| Ga32 | 3.97 | −2.24 −2.53 2.09 | 0.11 | 0.00 |
| Br57 | 4.13 | 3.69 −1.66 0.79 | 0.04 | 0.00 |
| Al14 | 4.13 | −0.31 −2.34 −3.39 | 0.12 | 0.00 |
| Br89 | 4.20 | −3.82 −1.56 0.79 | 0.22 | 0.00 |
| Ag100 | 5.75 | 3.51 3.43 3.01 | 0.67 | −0.02 |
| Ag105 | 6.28 | −1.11 5.26 −3.25 | 0.31 | 0.05 |

VASP's levels round the last filled one were these, in eV.

```
 spin component 1
 k-point     1 :       0.2720   -0.2300    0.2920
  band No.  band energies     occupation
    413      -0.1011      1.00000
    414      -0.0664      1.00000
    415      -0.0470      1.00000
    416      -0.0356      1.00000
    417       0.0196      0.97393
    418       0.0419      0.64043
    419       2.1096      0.00000
    420       2.1376      0.00000
    421       2.1665      0.00000
    422       2.2015      0.00000
    423       2.6929      0.00000
    424       2.7230      0.00000
 spin component 2
 k-point     1 :       0.2720   -0.2300    0.2920
  band No.  band energies     occupation
    412      -0.1165      1.00000
    413      -0.0975      1.00000
    414      -0.0917      1.00000
    415      -0.0601      1.00000
    416      -0.0321      1.00000
    417       0.0156      0.98682
    418       0.0506      0.39882
    419       2.0692      0.00000
    420       2.1045      0.00000
    421       2.1431      0.00000
    422       2.1716      0.00000
    423       2.6118      0.00000
```

The mean potential at the atoms differs from the perfect cell's so that −0.046 eV is added to each, and the perfect cell's highest filled level, −0.016 eV, is taken away. The shares are from VASP's projections on the atoms.

| Spin | Band | Level (eV) | Filling | Atoms spanned | Largest shares |
|---|---|---|---|---|---|
| up | 418 | 0.01 | 0.64 | 13.4 | Ag103 12%, Ag99 12%, Br79 11% |
| up | 419 | 2.08 | 0.00 | 3.2 | Cr21 52%, Cr20 16%, Br55 6% |
| down | 417 | −0.01 | 0.99 | 13.9 | Ag102 14%, Ag101 12%, Ag98 11% |
| down | 418 | 0.02 | 0.40 | 13.5 | Ag101 13%, Ag102 11%, Ag98 10% |

The defect, or an ion beside it, has taken one or more electrons from the host, each of which leaves a hole. The orbital that holds the hole, or part of it, spans 13.4 atoms and lies near the valence band's edge, so the hole has gone to the band. From this start the defect doesn't localise that carrier, so this isn't counted as a charge state of its own. The carrier is taken as free, which leaves out any weaker binding.

##### Charge +1

VASP printed this energy after each step of the relaxation, in eV, and then these last iterations.

```
   1 F= -.14324467E+04 E0= -.14324467E+04  d E =-.246411E-72  mag=     0.0003
   1 F= -.14326589E+04 E0= -.14326589E+04  d E =-.143266E+04  mag=    -0.0001
   2 F= -.14327241E+04 E0= -.14327241E+04  d E =-.143272E+04  mag=     0.0001
   3 F= -.14327391E+04 E0= -.14327391E+04  d E =-.143274E+04  mag=    -0.0001
   4 F= -.14327490E+04 E0= -.14327490E+04  d E =-.143275E+04  mag=    -0.0000
   5 F= -.14327540E+04 E0= -.14327540E+04  d E =-.143275E+04  mag=     0.0001
   6 F= -.14327586E+04 E0= -.14327586E+04  d E =-.143276E+04  mag=     0.0000
   7 F= -.14327634E+04 E0= -.14327634E+04  d E =-.143276E+04  mag=     0.0000
   8 F= -.14327672E+04 E0= -.14327672E+04  d E =-.143277E+04  mag=    -0.0001
   9 F= -.14327697E+04 E0= -.14327697E+04  d E =-.143277E+04  mag=     0.0001
  10 F= -.14327705E+04 E0= -.14327705E+04  d E =-.143277E+04  mag=    -0.0000
  11 F= -.14327606E+04 E0= -.14327606E+04  d E =-.143276E+04  mag=     0.0001
  12 F= -.14327720E+04 E0= -.14327720E+04  d E =-.143277E+04  mag=     0.0000
  13 F= -.14327685E+04 E0= -.14327685E+04  d E =-.143277E+04  mag=    -0.0000
  14 F= -.14327720E+04 E0= -.14327720E+04  d E =-.143277E+04  mag=     0.0000
  15 F= -.14327694E+04 E0= -.14327694E+04  d E =-.143277E+04  mag=    -0.0000
   1 F= -.14327728E+04 E0= -.14327728E+04  d E =-.803859E-20  mag=    -0.0000

       N       E                     dE             d eps       ncg     rms          rms(c)
...
DAV:   5    -0.143277490793E+04   -0.11855E-01   -0.12072E-01  2368   0.906E-01    0.689E-01
DAV:   6    -0.143277526932E+04   -0.36139E-03   -0.18599E-02  3184   0.445E-01    0.453E-01
DAV:   7    -0.143277438418E+04    0.88514E-03   -0.49105E-03  2472   0.201E-01    0.355E-01
DAV:   8    -0.143277325885E+04    0.11253E-02   -0.29727E-03  2344   0.185E-01    0.140E-01
DAV:   9    -0.143277300363E+04    0.25522E-03   -0.22286E-03  2264   0.155E-01    0.891E-02
DAV:  10    -0.143277284472E+04    0.15891E-03   -0.42522E-04   984   0.849E-02
   1 F= -.14327728E+04 E0= -.14327728E+04  d E =-.803859E-20  mag=    -0.0000

  free  energy   TOTEN  =     -1432.77284472 eV
  energy  without entropy=    -1432.77284472  energy(sigma->0) =    -1432.77284472
```

It has 2 electrons more than the nominal charges would give. It started from PET-MAD's structure, with the bonds round one or two ions bent to hold the extra charge, slightly shaken. In 17 steps F fell by 0.33 eV, E0 ended at −1432.7728 eV, and the largest force ended at 0.081 eV/Å. The cell's moment is 0.00 μB, against 0.00 without the defect. The relaxation and the second sampling of k took 184 min of wall time on 16 CPU cores.

Its atoms are O 1 to 8, Al 9 to 16, Cr 17 to 24, Ga 25 to 33, Br 34 to 97 and Ag 98 to 105. These are the relaxed atoms nearest to the defect, and any others that moved far, with the moments that VASP found in their spheres.

| Atom | From the defect (Å) | Offset x, y, z (Å) | Moved (Å) | Moment (μB) |
|---|---|---|---|---|
| Ga33 (the defect's) | 0.00 | 0.00 0.00 0.00 |  | 0.00 |
| Br65 | 3.01 | 1.25 0.82 2.62 | 0.28 | 0.00 |
| Br74 | 3.24 | 1.56 −1.97 −2.04 | 0.11 | 0.00 |
| Br54 | 3.25 | −0.22 −3.06 1.09 | 0.19 | 0.00 |
| Br68 | 3.31 | 2.83 1.43 −0.95 | 0.49 | 0.00 |
| Br67 | 3.39 | −0.63 3.07 −1.27 | 0.24 | 0.00 |
| Br78 | 3.41 | −1.96 −0.94 −2.63 | 0.08 | 0.00 |
| Br61 | 3.43 | −2.27 1.76 1.86 | 0.11 | 0.00 |
| Ga29 | 3.70 | 1.37 2.54 −2.32 | 0.19 | 0.00 |
| Al11 | 3.94 | −0.46 2.26 3.19 | 0.17 | 0.00 |
| Ga32 | 4.03 | −2.25 −2.57 2.13 | 0.10 | 0.00 |
| Br57 | 4.10 | 3.64 −1.68 0.87 | 0.03 | 0.00 |
| Al14 | 4.11 | −0.33 −2.38 −3.34 | 0.12 | 0.00 |
| Br89 | 4.26 | −3.85 −1.60 0.85 | 0.20 | 0.00 |
| Ag100 | 5.77 | 3.48 3.44 3.06 | 0.70 | 0.00 |
| Ag99 | 6.08 | −4.08 −3.22 −3.15 | 0.33 | 0.00 |

VASP's levels round the last filled one were these, in eV.

```
 spin component 1
 k-point     1 :       0.2720   -0.2300    0.2920
  band No.  band energies     occupation
    413      -0.0121      1.00000
    414      -0.0029      1.00000
    415       0.0189      1.00000
    416       0.0425      1.00000
    417       0.0513      1.00000
    418       0.0788      1.00000
    419       2.0749      0.00000
    420       2.0997      0.00000
    421       2.1597      0.00000
    422       2.1958      0.00000
    423       2.6649      0.00000
    424       2.6837      0.00000
 spin component 2
 k-point     1 :       0.2720   -0.2300    0.2920
  band No.  band energies     occupation
    413      -0.0280      1.00000
    414      -0.0207      1.00000
    415       0.0095      1.00000
    416       0.0506      1.00000
    417       0.0991      1.00000
    418       0.1278      1.00000
    419       2.0861      0.00000
    420       2.1215      0.00000
    421       2.1711      0.00000
    422       2.2007      0.00000
    423       2.6410      0.00000
    424       2.6870      0.00000
```

The mean potential at the atoms differs from the perfect cell's so that −0.070 eV is added to each, and the perfect cell's highest filled level, −0.016 eV, is taken away. The shares are from VASP's projections on the atoms.

| Spin | Band | Level (eV) | Filling | Atoms spanned | Largest shares |
|---|---|---|---|---|---|
| up | 418 | 0.03 | 1.00 | 14.6 | Ag101 15%, Ag102 11%, Ag105 10% |
| up | 419 | 2.02 | 0.00 | 3.8 | Cr20 38%, Cr21 34%, Br34 4% |
| down | 418 | 0.07 | 1.00 | 12 | Ag101 17%, Ag102 12%, Ag105 10% |
| down | 419 | 2.03 | 0.00 | 2.6 | Cr23 60%, Cr22 12%, Br91 7% |

VASP's potentials at the atoms were these, in eV.

```
       1 -78.3242       2 -78.3238       3 -78.3998       4 -78.3112       5 -78.4348
       6 -78.3835       7 -78.3394       8 -78.5104       9 -82.4453      10 -82.4911
      11 -82.6442      12 -82.4449      13 -82.4947      14 -82.5783      15 -82.4978
      16 -82.5232      17-161.0476      18-161.0405      19-161.0394      20-161.1224
      21-161.1229      22-161.1122      23-161.1355      24-161.0705      25 -74.2208
      26 -74.2690      27 -74.1823      28 -74.2369      29 -74.4406      30 -74.1994
      31 -74.2222      32 -74.3576      33 -73.8920      34 -69.5454      35 -69.2131
      36 -68.7881      37 -69.0645      38 -69.3329      39 -69.4390      40 -69.1167
      41 -68.7861      42 -69.2588      43 -69.4512      44 -68.6789      45 -69.2432
      46 -68.9961      47 -68.7103      48 -69.4391      49 -68.9061      50 -69.5397
      51 -69.2676      52 -68.7181      53 -69.1575      54 -69.4537      55 -69.5102
      56 -69.0810      57 -68.8369      58 -69.2382      59 -69.4377      60 -68.7379
      61 -69.4808      62 -68.8949      63 -68.5790      64 -69.5640      65 -69.2546
      66 -69.4372      67 -69.4208      68 -69.1871      69 -69.1625      70 -69.2104
      71 -69.5814      72 -69.2221      73 -68.7432      74 -69.4770      75 -69.5336
      76 -68.5720      77 -69.1899      78 -69.0838      79 -68.5765      80 -69.4885
      81 -68.9785      82 -69.4503      83 -69.2023      84 -68.7425      85 -69.0994
      86 -69.2156      87 -69.4167      88 -69.1494      89 -68.9022      90 -69.2076
      91 -69.5138      92 -68.5814      93 -69.2809      94 -69.0016      95 -68.6827
      96 -69.4587      97 -69.0118      98 -81.1775      99 -81.1964     100 -81.2663
     101 -81.0601     102 -81.0509     103 -81.1195     104 -81.1316     105 -81.1738
```

The point-charge model gives +0.305 eV for the images. Beyond 7.61 Å the 40 far atoms' potentials differ from the model's by −0.015 V, with a scatter of 0.038 V. So E_corr = 0.305 − (+1)(−0.015) = +0.320 eV.

E_defect − E_perfect = −1432.7728 − (−1420.4327) = −12.340 eV.

With the second sampling of k the same atoms gave this.

```
   1 F= -.14327774E+04 E0= -.14327774E+04  d E =-.142860E-13  mag=    -0.0001
```

There the difference is −1432.7774 − (−1420.4321) = −12.345 eV. The error bar is √(0.005² + 0.038² + 0.006²), which is rounded to 0.04 eV.

Against the pure elements, with E_F = 0, E_f = −12.340 + (0.320) − (−11.032) + (+1)(−0.006) = −0.99 ± 0.04 eV. It becomes −0.99 − (−3.58) = 2.59 eV when O-rich and −0.99 − (−0.73) = −0.27 eV when O-poor.

#### The Ga-on-Al antisite, on site Al1

##### Charge +1

VASP printed this energy after each step of the relaxation, in eV, and then these last iterations.

```
   1 F= -.14209514E+04 E0= -.14209449E+04  d E =-.130023E-01  mag=    -0.0406
   1 F= -.14227295E+04 E0= -.14227232E+04  d E =-.142273E+04  mag=     0.0023
   2 F= -.14229249E+04 E0= -.14229186E+04  d E =-.142292E+04  mag=    -0.0241
   3 F= -.14229702E+04 E0= -.14229641E+04  d E =-.142297E+04  mag=    -0.0187
   4 F= -.14229787E+04 E0= -.14229725E+04  d E =-.142298E+04  mag=    -0.0017
   5 F= -.14229808E+04 E0= -.14229746E+04  d E =-.142298E+04  mag=     0.0013
   6 F= -.14229810E+04 E0= -.14229749E+04  d E =-.142298E+04  mag=    -0.0045
   7 F= -.14229809E+04 E0= -.14229748E+04  d E =-.142298E+04  mag=    -0.0004
   8 F= -.14229811E+04 E0= -.14229750E+04  d E =-.142298E+04  mag=     0.0006
   9 F= -.14229821E+04 E0= -.14229760E+04  d E =-.142298E+04  mag=    -0.0018
   1 F= -.14229826E+04 E0= -.14229764E+04  d E =-.123317E-01  mag=    -0.0136

       N       E                     dE             d eps       ncg     rms          rms(c)
...
DAV:   4    -0.142300957481E+04    0.28135E-01   -0.38355E-02  2296   0.100E+00    0.128E+00
DAV:   5    -0.142298683238E+04    0.22742E-01   -0.67712E-02  2496   0.961E-01    0.110E+00
DAV:   6    -0.142298237863E+04    0.44537E-02   -0.40075E-02  2504   0.674E-01    0.522E-01
DAV:   7    -0.142298269572E+04   -0.31709E-03   -0.11940E-02  2584   0.343E-01    0.330E-01
DAV:   8    -0.142298274827E+04   -0.52551E-04   -0.29389E-03  2216   0.157E-01    0.256E-01
DAV:   9    -0.142298257921E+04    0.16906E-03   -0.10708E-03  1272   0.101E-01
   1 F= -.14229826E+04 E0= -.14229764E+04  d E =-.123317E-01  mag=    -0.0136

  free  energy   TOTEN  =     -1422.98257921 eV
  energy  without entropy=    -1422.97024751  energy(sigma->0) =    -1422.97641336
```

It started from the perfect crystal's positions, with the bonds round one or two ions bent to hold the extra charge, slightly shaken. In 11 steps F fell by 2.03 eV, E0 ended at −1422.9764 eV, and the largest force ended at 0.045 eV/Å. The cell's moment is 0.00 μB, against 0.00 without the defect. The relaxation and the second sampling of k took 124 min of wall time on 16 CPU cores.

Its atoms are O 1 to 8, Al 9 to 15, Cr 16 to 23, Ga 24 to 32, Br 33 to 96 and Ag 97 to 104. These are the relaxed atoms nearest to the defect, and any others that moved far, with the moments that VASP found in their spheres.

| Atom | From the defect (Å) | Offset x, y, z (Å) | Moved (Å) | Moment (μB) |
|---|---|---|---|---|
| Ga28 (the defect's) | 0.00 | 0.00 0.00 0.00 | 0.07 | 0.00 |
| O5 | 1.84 | 0.50 1.77 0.09 | 0.03 | 0.00 |
| Br80 | 2.31 | 1.74 −1.38 −0.67 | 0.07 | 0.01 |
| Br76 | 2.32 | −1.90 −0.41 −1.27 | 0.07 | 0.00 |
| Br79 | 2.40 | −0.47 −0.01 2.36 | 0.04 | 0.03 |
| Cr21 | 3.08 | 0.63 2.28 1.97 | 0.01 | −2.79 |
| Ga32 | 3.50 | 1.05 3.20 −0.97 | 0.01 | −0.01 |
| Ag97 | 3.70 | 3.63 0.69 −0.19 | 0.03 | 0.04 |
| Br65 | 3.87 | −1.25 −3.51 1.03 | 0.01 | −0.03 |
| Br43 | 3.87 | 2.89 1.28 2.23 | 0.01 | 0.05 |
| Ag101 | 4.13 | −4.07 0.66 −0.18 | 0.06 | 0.04 |
| Br87 | 4.16 | −1.67 3.34 1.84 | 0.01 | 0.04 |
| Br50 | 4.30 | 0.04 0.87 −4.21 | 0.03 | 0.00 |
| Br53 | 4.53 | 3.04 2.67 −2.05 | 0.04 | 0.00 |

VASP's levels round the last filled one were these, in eV.

```
 spin component 1
 k-point     1 :       0.2720   -0.2300    0.2920
  band No.  band energies     occupation
    412      -0.1957      1.00000
    413      -0.1871      1.00000
    414      -0.1752      1.00000
    415      -0.1400      1.00000
    416      -0.0923      0.98778
    417      -0.0609      0.51314
    418       2.0077      0.00000
    419       2.0255      0.00000
    420       2.0424      0.00000
    421       2.0632      0.00000
    422       2.5814      0.00000
    423       2.5989      0.00000
 spin component 2
 k-point     1 :       0.2720   -0.2300    0.2920
  band No.  band energies     occupation
    411      -0.2298      1.00000
    412      -0.1902      1.00000
    413      -0.1894      1.00000
    414      -0.1675      1.00000
    415      -0.1379      1.00000
    416      -0.0903      0.98264
    417      -0.0611      0.51644
    418       2.0155      0.00000
    419       2.0342      0.00000
    420       2.0521      0.00000
    421       2.0848      0.00000
    422       2.5877      0.00000
```

The mean potential at the atoms differs from the perfect cell's so that +0.032 eV is added to each, and the perfect cell's highest filled level, −0.016 eV, is taken away. The shares are from VASP's projections on the atoms.

| Spin | Band | Level (eV) | Filling | Atoms spanned | Largest shares |
|---|---|---|---|---|---|
| up | 417 | −0.01 | 0.51 | 14.3 | Ag99 11%, Ag103 11%, Ag98 11% |
| up | 418 | 2.06 | 0.00 | 4.6 | Cr23 42%, Cr20 15%, Cr16 11% |
| down | 416 | −0.04 | 0.98 | 14.1 | Ag97 13%, Ag100 12%, Ag101 11% |
| down | 417 | −0.01 | 0.52 | 14.5 | Ag100 12%, Ag97 11%, Ag104 11% |

The orbital that holds the hole, or part of it, spans 14.3 atoms and lies near the valence band's edge, so the hole has gone to the band. From this start the defect doesn't localise that carrier, so this isn't counted as a charge state of its own. The carrier is taken as free, which leaves out any weaker binding.

##### Charge 0

VASP printed this energy after each step of the relaxation, in eV, and then these last iterations.

```
   1 F= -.14229724E+04 E0= -.14229724E+04  d E =-.408860E-15  mag=     0.0000
   1 F= -.14229976E+04 E0= -.14229976E+04  d E =-.142300E+04  mag=     0.0000
   2 F= -.14230095E+04 E0= -.14230095E+04  d E =-.142301E+04  mag=     0.0000
   3 F= -.14230107E+04 E0= -.14230107E+04  d E =-.142301E+04  mag=     0.0000
   4 F= -.14230121E+04 E0= -.14230121E+04  d E =-.142301E+04  mag=     0.0000
   5 F= -.14230116E+04 E0= -.14230116E+04  d E =-.142301E+04  mag=    -0.0000
   6 F= -.14230123E+04 E0= -.14230123E+04  d E =-.142301E+04  mag=    -0.0000
   7 F= -.14230121E+04 E0= -.14230121E+04  d E =-.142301E+04  mag=     0.0000
   8 F= -.14230126E+04 E0= -.14230126E+04  d E =-.142301E+04  mag=     0.0000
   1 F= -.14230125E+04 E0= -.14230125E+04  d E =-.102039E-47  mag=    -0.0000
   1 F= -.14230126E+04 E0= -.14230126E+04  d E =-.122636E-46  mag=    -0.0000

       N       E                     dE             d eps       ncg     rms          rms(c)
...
DAV:   5    -0.142301550155E+04   -0.15386E-02   -0.37144E-02  2696   0.422E-01    0.332E-01
DAV:   6    -0.142301468738E+04    0.81417E-03   -0.40016E-03  2456   0.195E-01    0.175E-01
DAV:   7    -0.142301397975E+04    0.70763E-03   -0.96481E-04  1320   0.122E-01    0.141E-01
DAV:   8    -0.142301259973E+04    0.13800E-02   -0.27666E-03  2272   0.279E-01    0.728E-02
DAV:   9    -0.142301257997E+04    0.19753E-04   -0.29854E-03  2224   0.129E-01    0.880E-02
DAV:  10    -0.142301261193E+04   -0.31952E-04   -0.50684E-04  1128   0.832E-02
   1 F= -.14230126E+04 E0= -.14230126E+04  d E =-.122636E-46  mag=    -0.0000

  free  energy   TOTEN  =     -1423.01261193 eV
  energy  without entropy=    -1423.01261193  energy(sigma->0) =    -1423.01261193
```

At this charge every ion could keep its nominal one. It started from PET-MAD's structure, slightly shaken. In 11 steps F fell by 0.04 eV, E0 ended at −1423.0126 eV, and the largest force ended at 0.018 eV/Å. The cell's moment is 0.00 μB, against 0.00 without the defect. The relaxation and the second sampling of k took 146 min of wall time on 16 CPU cores.

Its atoms are O 1 to 8, Al 9 to 15, Cr 16 to 23, Ga 24 to 32, Br 33 to 96 and Ag 97 to 104. These are the relaxed atoms nearest to the defect, and any others that moved far, with the moments that VASP found in their spheres.

| Atom | From the defect (Å) | Offset x, y, z (Å) | Moved (Å) | Moment (μB) |
|---|---|---|---|---|
| Ga28 (the defect's) | 0.00 | 0.00 0.00 0.00 | 0.08 | 0.00 |
| O5 | 1.85 | 0.50 1.77 0.09 | 0.03 | 0.00 |
| Br80 | 2.30 | 1.72 −1.38 −0.68 | 0.07 | 0.00 |
| Br76 | 2.32 | −1.92 −0.39 −1.25 | 0.05 | 0.00 |
| Br79 | 2.41 | −0.48 0.00 2.36 | 0.04 | 0.03 |
| Cr21 | 3.08 | 0.63 2.29 1.97 | 0.01 | −2.80 |
| Ga32 | 3.51 | 1.04 3.20 −0.97 | 0.01 | −0.01 |
| Ag97 | 3.70 | 3.61 0.75 −0.20 | 0.03 | 0.00 |
| Br65 | 3.86 | −1.25 −3.50 1.03 | 0.01 | −0.03 |
| Br43 | 3.87 | 2.88 1.29 2.24 | 0.02 | 0.03 |
| Ag101 | 4.16 | −4.09 0.72 −0.20 | 0.01 | 0.00 |
| Br87 | 4.18 | −1.68 3.36 1.83 | 0.01 | 0.04 |
| Br50 | 4.26 | 0.05 0.86 −4.17 | 0.01 | 0.00 |
| Br53 | 4.54 | 3.01 2.69 −2.08 | 0.01 | 0.00 |

VASP's levels round the last filled one were these, in eV.

```
 spin component 1
 k-point     1 :       0.2720   -0.2300    0.2920
  band No.  band energies     occupation
    412      -0.1202      1.00000
    413      -0.1145      1.00000
    414      -0.0907      1.00000
    415      -0.0778      1.00000
    416      -0.0502      1.00000
    417      -0.0212      1.00000
    418       2.0065      0.00000
    419       2.0229      0.00000
    420       2.0401      0.00000
    421       2.0612      0.00000
    422       2.5855      0.00000
    423       2.6009      0.00000
 spin component 2
 k-point     1 :       0.2720   -0.2300    0.2920
  band No.  band energies     occupation
    412      -0.1175      1.00000
    413      -0.1124      1.00000
    414      -0.0865      1.00000
    415      -0.0790      1.00000
    416      -0.0514      1.00000
    417      -0.0195      1.00000
    418       2.0219      0.00000
    419       2.0461      0.00000
    420       2.0618      0.00000
    421       2.0939      0.00000
    422       2.6004      0.00000
    423       2.6168      0.00000
```

The mean potential at the atoms differs from the perfect cell's so that +0.006 eV is added to each, and the perfect cell's highest filled level, −0.016 eV, is taken away. The shares are from VASP's projections on the atoms.

| Spin | Band | Level (eV) | Filling | Atoms spanned | Largest shares |
|---|---|---|---|---|---|
| up | 417 | 0.00 | 1.00 | 14.1 | Ag99 15%, Ag103 13%, Ag98 9% |
| up | 418 | 2.03 | 0.00 | 6.2 | Cr23 31%, Cr16 17%, Cr20 15% |
| down | 417 | 0.00 | 1.00 | 11.4 | Ag100 17%, Ag104 17%, Br94 8% |
| down | 418 | 2.04 | 0.00 | 4.3 | Cr17 39%, Cr18 26%, Cr22 6% |

E_defect − E_perfect = −1423.0126 − (−1420.4327) = −2.580 eV.

With the second sampling of k the same atoms gave this.

```
   1 F= -.14230120E+04 E0= -.14230120E+04  d E =-.940260E-34  mag=    -0.0000
```

There the difference is −1423.0120 − (−1420.4321) = −2.580 eV. The error bar is √(0.000² + 0.001²), which is rounded to 0.01 eV.

Against the pure elements, with E_F = 0, E_f = −2.580 + (−6.668) − (−11.032) = 1.78 ± 0.01 eV. It becomes 1.78 + (−4.91) − (−3.58) = 0.46 eV when O-rich and 1.78 + (−2.08) − (−0.73) = 0.43 eV when O-poor.

##### Charge −1

VASP printed this energy after each step of the relaxation, in eV, and then these last iterations.

```
   1 F= -.14208272E+04 E0= -.14208194E+04  d E =-.156061E-01  mag=    -0.0550
   1 F= -.14210346E+04 E0= -.14210286E+04  d E =-.121115E-01  mag=    -0.0895
   1 F= -.14211240E+04 E0= -.14211181E+04  d E =-.116918E-01  mag=    -0.0558

       N       E                     dE             d eps       ncg     rms          rms(c)
DAV:   1    -0.142112474754E+04   -0.14211E+04   -0.47072E-02  2128   0.460E-01    0.226E+00
DAV:   2    -0.142112244831E+04    0.22992E-02   -0.10876E-02  1112   0.198E-01    0.522E-01
DAV:   3    -0.142112397512E+04   -0.15268E-02   -0.15070E-03  1008   0.171E-01
   1 F= -.14211240E+04 E0= -.14211181E+04  d E =-.116918E-01  mag=    -0.0558

  free  energy   TOTEN  =     -1421.12397512 eV
  energy  without entropy=    -1421.11228335  energy(sigma->0) =    -1421.11812923
```

It has 1 electron more than the nominal charges would give. It started from the perfect crystal's positions, with the bonds round one or two ions bent to hold the extra charge, slightly shaken. In 3 steps F fell by 0.30 eV, E0 ended at −1421.1181 eV, and the largest force ended at 0.331 eV/Å. The relaxation hadn't ended, with about 0.06 eV still to gain, so the energy is an upper bound. The cell's moment is 0.05 μB, against 0.00 without the defect. The relaxation and the second sampling of k took 420 min of wall time on 16 CPU cores.

Its atoms are O 1 to 8, Al 9 to 15, Cr 16 to 23, Ga 24 to 32, Br 33 to 96 and Ag 97 to 104. These are the relaxed atoms nearest to the defect, and any others that moved far, with the moments that VASP found in their spheres.

| Atom | From the defect (Å) | Offset x, y, z (Å) | Moved (Å) | Moment (μB) |
|---|---|---|---|---|
| Ga28 (the defect's) | 0.00 | 0.00 0.00 0.00 | 0.09 | 0.00 |
| O5 | 1.85 | 0.51 1.77 0.09 | 0.02 | 0.01 |
| Br80 | 2.31 | 1.73 −1.35 −0.71 | 0.06 | 0.00 |
| Br76 | 2.33 | −1.92 −0.35 −1.27 | 0.08 | 0.00 |
| Br79 | 2.39 | −0.54 −0.10 2.33 | 0.13 | 0.02 |
| Cr21 | 3.13 | 0.66 2.31 2.00 | 0.04 | −3.15 |
| Ga32 | 3.49 | 1.04 3.20 −0.94 | 0.02 | 0.00 |
| Ag97 | 3.72 | 3.64 0.76 −0.21 | 0.04 | 0.00 |
| Br65 | 3.78 | −1.21 −3.44 0.97 | 0.10 | −0.02 |
| Br43 | 3.92 | 2.96 1.28 2.24 | 0.06 | 0.03 |
| Ag101 | 4.15 | −4.08 0.73 −0.18 | 0.01 | 0.00 |
| Br87 | 4.23 | −1.70 3.41 1.86 | 0.07 | 0.03 |
| Br50 | 4.27 | 0.06 0.86 −4.18 | 0.00 | 0.00 |
| Br53 | 4.56 | 3.02 2.70 −2.09 | 0.03 | 0.00 |

VASP's levels round the last filled one were these, in eV.

```
 spin component 1
 k-point     1 :       0.2720   -0.2300    0.2920
  band No.  band energies     occupation
    413      -0.0789      1.00000
    414      -0.0351      1.00000
    415       0.0013      1.00000
    416       0.0345      1.00000
    417       0.0440      1.00000
    418       1.7273      0.51460
    419       1.7600      0.01144
    420       1.9996      0.00000
    421       2.0277      0.00000
    422       2.5801      0.00000
    423       2.6054      0.00000
    424       2.6211      0.00000
 spin component 2
 k-point     1 :       0.2720   -0.2300    0.2920
  band No.  band energies     occupation
    412      -0.1155      1.00000
    413      -0.1008      1.00000
    414      -0.0824      1.00000
    415      -0.0301      1.00000
    416       0.1114      1.00000
    417       0.1407      1.00000
    418       1.7287      0.47395
    419       1.8325      0.00000
    420       1.8856      0.00000
    421       2.0986      0.00000
    422       2.4543      0.00000
    423       2.5035      0.00000
```

The mean potential at the atoms differs from the perfect cell's so that −0.034 eV is added to each, and the perfect cell's highest filled level, −0.016 eV, is taken away. The shares are from VASP's projections on the atoms.

| Spin | Band | Level (eV) | Filling | Atoms spanned | Largest shares |
|---|---|---|---|---|---|
| up | 418 | 1.71 | 0.51 | 3.1 | Cr23 52%, Cr16 20%, Br65 6% |
| up | 419 | 1.74 | 0.01 | 3.2 | Cr16 52%, Cr23 19%, Br86 6% |
| down | 417 | 0.12 | 1.00 | 3.7 | Br43 46%, Cr21 19%, Ag97 14% |
| down | 418 | 1.71 | 0.47 | 2 | Cr21 70%, Br49 9%, Br79 8% |
| down | 419 | 1.81 | 0.00 | 2.2 | Cr18 65%, Br38 7%, Br58 7% |
| down | 420 | 1.87 | 0.00 | 2.2 | Cr17 66%, Br81 8%, Br47 7% |

Some of these orbitals are only partly filled, so a further distortion or another spin state could lower the energy.

VASP's potentials at the atoms were these, in eV.

```
       1 -78.5607       2 -78.4936       3 -78.5052       4 -78.5684       5 -78.0524
       6 -78.4759       7 -78.2333       8 -78.4421       9 -82.6520      10 -82.6235
      11 -82.6434      12 -82.6978      13 -82.6310      14 -82.4538      15 -82.6131
      16-161.0102      17-161.2937      18-161.3090      19-161.2172      20-161.1705
      21-159.5579      22-161.0853      23-160.0996      24 -74.4318      25 -74.4354
      26 -74.3878      27 -74.4249      28 -74.2163      29 -74.3894      30 -74.2071
      31 -74.3933      32 -74.0515      33 -69.6799      34 -69.3993      35 -68.9507
      36 -69.3695      37 -69.4133      38 -69.6834      39 -69.2744      40 -68.9838
      41 -69.3784      42 -69.5932      43 -68.3172      44 -69.3682      45 -69.0959
      46 -68.7826      47 -69.7025      48 -69.1142      49 -69.0648      50 -69.3640
      51 -68.9353      52 -69.2785      53 -69.1426      54 -69.6231      55 -69.3401
      56 -68.9636      57 -69.4175      58 -69.7010      59 -68.8082      60 -69.3139
      61 -69.1419      62 -68.8209      63 -69.6660      64 -69.0893      65 -69.2567
      66 -69.3856      67 -68.9433      68 -68.9718      69 -69.2613      70 -69.6024
      71 -69.0293      72 -68.8190      73 -69.3833      74 -69.6094      75 -68.8509
      76 -69.3651      77 -69.1000      78 -68.7247      79 -69.1142      80 -69.1151
      81 -69.6773      82 -69.3856      83 -68.9361      84 -69.0826      85 -69.3924
      86 -69.5901      87 -68.8736      88 -68.6980      89 -69.3910      90 -69.5828
      91 -68.4937      92 -69.3080      93 -69.1005      94 -68.7291      95 -69.2890
      96 -68.9812      97 -81.0850      98 -81.2782      99 -81.2662     100 -81.3017
     101 -81.2739     102 -81.2657     103 -81.1483     104 -81.2785
```

The point-charge model gives +0.305 eV for the images. Beyond 7.61 Å the 40 far atoms' potentials differ from the model's by −0.058 V, with a scatter of 0.076 V. So E_corr = 0.305 − (−1)(−0.058) = +0.246 eV.

E_defect − E_perfect = −1421.1181 − (−1420.4327) = −0.685 eV.

With the second sampling of k the same atoms gave this.

```
   1 F= -.14211230E+04 E0= -.14211172E+04  d E =-.116389E-01  mag=    -0.0001
```

There the difference is −1421.1172 − (−1420.4321) = −0.685 eV. The error bar is √(0.000² + 0.076² + 0.297²), which is rounded to 0.31 eV.

Against the pure elements, with E_F = 0, E_f = −0.685 + (0.246) + (−6.668) − (−11.032) + (−1)(−0.006) = 3.93 ± 0.31 eV. It becomes 3.93 + (−4.91) − (−3.58) = 2.61 eV when O-rich and 3.93 + (−2.08) − (−0.73) = 2.58 eV when O-poor.

##### Its transition levels

Of these states, that at 0 is lowest for every Fermi level in the gap. This leaves out charge −2, for which no run reached a usable energy, and which could add a level.

#### The Ga-on-Cr antisite, on site Cr1

##### Charge +1

VASP printed this energy after each step of the relaxation, in eV, and then these last iterations.

```
   1 F= -.14164516E+04 E0= -.14164451E+04  d E =-.129693E-01  mag=    -2.9136
   1 F= -.14170866E+04 E0= -.14170803E+04  d E =-.141709E+04  mag=    -2.8988
   2 F= -.14171005E+04 E0= -.14170943E+04  d E =-.141710E+04  mag=    -2.9242
   3 F= -.14171163E+04 E0= -.14171102E+04  d E =-.141712E+04  mag=    -2.9019
   4 F= -.14171188E+04 E0= -.14171127E+04  d E =-.141712E+04  mag=    -2.8977
   5 F= -.14171204E+04 E0= -.14171144E+04  d E =-.141712E+04  mag=    -2.8931
   6 F= -.14171217E+04 E0= -.14171157E+04  d E =-.141712E+04  mag=    -2.8929
   7 F= -.14171227E+04 E0= -.14171167E+04  d E =-.141712E+04  mag=    -2.8926
   8 F= -.14171227E+04 E0= -.14171167E+04  d E =-.141712E+04  mag=    -2.8941
   9 F= -.14171232E+04 E0= -.14171172E+04  d E =-.141712E+04  mag=    -2.8882
  10 F= -.14171227E+04 E0= -.14171166E+04  d E =-.141712E+04  mag=    -2.8809
  11 F= -.14171241E+04 E0= -.14171180E+04  d E =-.141712E+04  mag=    -2.8871
   1 F= -.14171242E+04 E0= -.14171181E+04  d E =-.121506E-01  mag=    -2.8946

       N       E                     dE             d eps       ncg     rms          rms(c)
...
DAV:   5    -0.141713751386E+04    0.14349E-01   -0.14578E-01  2360   0.128E+00    0.276E+00
DAV:   6    -0.141712145340E+04    0.16060E-01   -0.28927E-01  1936   0.123E+00    0.843E-01
DAV:   7    -0.141712556606E+04   -0.41127E-02   -0.25095E-02  2344   0.467E-01    0.581E-01
DAV:   8    -0.141712496127E+04    0.60479E-03   -0.83483E-03  2856   0.198E-01    0.485E-01
DAV:   9    -0.141712415225E+04    0.80901E-03   -0.45468E-03  1640   0.155E-01    0.190E-01
DAV:  10    -0.141712422247E+04   -0.70221E-04   -0.12623E-03  1576   0.113E-01
   1 F= -.14171242E+04 E0= -.14171181E+04  d E =-.121506E-01  mag=    -2.8946

  free  energy   TOTEN  =     -1417.12422247 eV
  energy  without entropy=    -1417.11207183  energy(sigma->0) =    -1417.11814715
```

It started from the perfect crystal's positions, with the bonds round one or two ions bent to hold the extra charge, slightly shaken. In 13 steps F fell by 0.67 eV, E0 ended at −1417.1182 eV, and the largest force ended at 0.044 eV/Å. The cell's moment is −2.86 μB, against 0.00 without the defect. The relaxation and the second sampling of k took 162 min of wall time on 16 CPU cores.

Its atoms are O 1 to 8, Al 9 to 16, Cr 17 to 23, Ga 24 to 32, Br 33 to 96 and Ag 97 to 104. These are the relaxed atoms nearest to the defect, and any others that moved far, with the moments that VASP found in their spheres.

| Atom | From the defect (Å) | Offset x, y, z (Å) | Moved (Å) | Moment (μB) |
|---|---|---|---|---|
| Ga28 (the defect's) | 0.00 | 0.00 0.00 0.00 | 0.07 | 0.01 |
| O6 | 1.96 | 0.20 0.53 1.88 | 0.04 | 0.00 |
| Br46 | 2.44 | −2.20 1.01 −0.26 | 0.02 | −0.01 |
| Br71 | 2.48 | 0.04 −0.58 −2.41 | 0.02 | −0.03 |
| Br84 | 2.57 | 2.35 −1.04 0.14 | 0.04 | −0.02 |
| Br54 | 2.60 | −0.97 −2.20 1.00 | 0.08 | 0.00 |
| Br74 | 2.69 | 1.22 2.38 −0.33 | 0.09 | 0.00 |
| Al14 | 3.03 | 0.71 2.21 1.96 | 0.04 | 0.00 |
| Ga31 | 3.10 | −0.34 −0.91 2.95 | 0.01 | 0.00 |
| Cr23 | 3.66 | 2.35 −1.65 −2.27 | 0.01 | 2.79 |
| Ag98 | 3.98 | −2.90 1.62 2.20 | 0.05 | −0.02 |
| Br59 | 4.52 | −3.09 −2.62 −2.01 | 0.02 | −0.05 |
| Br95 | 4.56 | 1.25 −3.95 −1.91 | 0.02 | −0.03 |
| Br77 | 4.60 | −0.96 3.62 2.67 | 0.02 | −0.01 |

These pairs are much closer than any of their kind in the perfect crystal: Ga–Ga at 3.10 Å.

VASP's levels round the last filled one were these, in eV.

```
 spin component 1
 k-point     1 :       0.2720   -0.2300    0.2920
  band No.  band energies     occupation
    405      -0.2367      1.00000
    406      -0.2166      1.00000
    407      -0.2093      1.00000
    408      -0.1784      1.00000
    409      -0.1117      0.99380
    410      -0.0791      0.57588
    411       1.9817      0.00000
    412       2.0083      0.00000
    413       2.0362      0.00000
    414       2.5605      0.00000
    415       2.5754      0.00000
    416       2.6042      0.00000
 spin component 2
 k-point     1 :       0.2720   -0.2300    0.2920
  band No.  band energies     occupation
    407      -0.2342      1.00000
    408      -0.2105      1.00000
    409      -0.1898      1.00000
    410      -0.1811      1.00000
    411      -0.1562      1.00000
    412      -0.1047      0.97734
    413      -0.0747      0.45298
    414       2.0032      0.00000
    415       2.0186      0.00000
    416       2.0361      0.00000
    417       2.0572      0.00000
    418       2.5735      0.00000
```

The mean potential at the atoms differs from the perfect cell's so that +0.042 eV is added to each, and the perfect cell's highest filled level, −0.016 eV, is taken away. The shares are from VASP's projections on the atoms.

| Spin | Band | Level (eV) | Filling | Atoms spanned | Largest shares |
|---|---|---|---|---|---|
| up | 410 | −0.02 | 0.58 | 13.1 | Ag102 15%, Ag103 12%, Ag99 11% |
| up | 411 | 2.04 | 0.00 | 2.4 | Cr23 63%, Cr17 9%, Br65 7% |
| down | 412 | −0.05 | 0.98 | 14.3 | Ag104 12%, Ag100 12%, Ag101 11% |
| down | 413 | −0.02 | 0.45 | 14.5 | Ag97 11%, Ag101 11%, Ag104 11% |

The orbital that holds the hole, or part of it, spans 13.1 atoms and lies near the valence band's edge, so the hole has gone to the band. From this start the defect doesn't localise that carrier, so this isn't counted as a charge state of its own. The carrier is taken as free, which leaves out any weaker binding.

##### Charge 0

VASP printed this energy after each step of the relaxation, in eV, and then these last iterations.

```
   1 F= -.14154667E+04 E0= -.14154667E+04  d E =-.314603E-30  mag=    -3.0000
   1 F= -.14166467E+04 E0= -.14166467E+04  d E =-.141665E+04  mag=    -3.0004
   2 F= -.14170389E+04 E0= -.14170389E+04  d E =-.141704E+04  mag=    -3.0010
   3 F= -.14171188E+04 E0= -.14171188E+04  d E =-.141712E+04  mag=    -2.9990
   4 F= -.14171436E+04 E0= -.14171436E+04  d E =-.141714E+04  mag=    -2.9990
   5 F= -.14171542E+04 E0= -.14171542E+04  d E =-.141715E+04  mag=    -2.9991
   6 F= -.14171613E+04 E0= -.14171613E+04  d E =-.141716E+04  mag=    -2.9998
   7 F= -.14171644E+04 E0= -.14171644E+04  d E =-.141716E+04  mag=    -3.0001
   8 F= -.14171654E+04 E0= -.14171654E+04  d E =-.141717E+04  mag=    -3.0006
   9 F= -.14171664E+04 E0= -.14171664E+04  d E =-.141717E+04  mag=    -3.0003
  10 F= -.14171669E+04 E0= -.14171669E+04  d E =-.141717E+04  mag=    -2.9993
  11 F= -.14171675E+04 E0= -.14171675E+04  d E =-.141717E+04  mag=    -2.9995
  12 F= -.14171675E+04 E0= -.14171675E+04  d E =-.141717E+04  mag=    -3.0004
  13 F= -.14171681E+04 E0= -.14171681E+04  d E =-.141717E+04  mag=    -3.0004
  14 F= -.14171672E+04 E0= -.14171672E+04  d E =-.141717E+04  mag=    -2.9995
   1 F= -.14171687E+04 E0= -.14171687E+04  d E =-.600870E-19  mag=    -3.0000

       N       E                     dE             d eps       ncg     rms          rms(c)
...
DAV:   7    -0.141717192528E+04    0.12106E-02   -0.13662E-03  1528   0.174E-01    0.292E-01
DAV:   8    -0.141717028969E+04    0.16356E-02   -0.27638E-03  2096   0.238E-01    0.152E-01
DAV:   9    -0.141716959258E+04    0.69711E-03   -0.25149E-03  2152   0.168E-01    0.102E-01
DAV:  10    -0.141716914058E+04    0.45200E-03   -0.98081E-04  1512   0.117E-01    0.599E-02
DAV:  11    -0.141716881088E+04    0.32970E-03   -0.11318E-03  1528   0.131E-01    0.471E-02
DAV:  12    -0.141716874764E+04    0.63247E-04   -0.77256E-04  1224   0.838E-02
   1 F= -.14171687E+04 E0= -.14171687E+04  d E =-.600870E-19  mag=    -3.0000

  free  energy   TOTEN  =     -1417.16874764 eV
  energy  without entropy=    -1417.16874764  energy(sigma->0) =    -1417.16874764
```

At this charge every ion could keep its nominal one. It started from PET-MAD's structure, slightly shaken. In 16 steps F fell by 1.70 eV, E0 ended at −1417.1688 eV, and the largest force ended at 0.023 eV/Å. The cell's moment is −3.00 μB, against 0.00 without the defect. The relaxation and the second sampling of k took 176 min of wall time on 16 CPU cores.

Its atoms are O 1 to 8, Al 9 to 16, Cr 17 to 23, Ga 24 to 32, Br 33 to 96 and Ag 97 to 104. These are the relaxed atoms nearest to the defect, and any others that moved far, with the moments that VASP found in their spheres.

| Atom | From the defect (Å) | Offset x, y, z (Å) | Moved (Å) | Moment (μB) |
|---|---|---|---|---|
| Ga28 (the defect's) | 0.00 | 0.00 0.00 0.00 | 0.08 | 0.01 |
| O6 | 1.96 | 0.20 0.51 1.89 | 0.02 | 0.00 |
| Br46 | 2.43 | −2.21 1.00 −0.24 | 0.04 | 0.00 |
| Br71 | 2.48 | 0.02 −0.60 −2.41 | 0.05 | −0.03 |
| Br84 | 2.56 | 2.33 −1.06 0.15 | 0.06 | −0.02 |
| Br54 | 2.62 | −0.98 −2.22 1.00 | 0.09 | 0.00 |
| Br74 | 2.67 | 1.20 2.37 −0.30 | 0.10 | 0.00 |
| Al14 | 3.04 | 0.72 2.18 1.99 | 0.03 | 0.00 |
| Ga31 | 3.11 | −0.33 −0.95 2.94 | 0.01 | 0.00 |
| Cr23 | 3.66 | 2.33 −1.68 −2.26 | 0.04 | 2.79 |
| Ag98 | 3.96 | −2.86 1.57 2.24 | 0.08 | 0.00 |
| Br59 | 4.53 | −3.07 −2.66 −2.02 | 0.02 | −0.03 |
| Br95 | 4.57 | 1.23 −3.97 −1.91 | 0.05 | −0.03 |
| Br77 | 4.60 | −0.93 3.58 2.73 | 0.09 | 0.00 |

These pairs are much closer than any of their kind in the perfect crystal: Ga–Ga at 3.11 Å.

VASP's levels round the last filled one were these, in eV.

```
 spin component 1
 k-point     1 :       0.2720   -0.2300    0.2920
  band No.  band energies     occupation
    405      -0.1516      1.00000
    406      -0.1376      1.00000
    407      -0.1201      1.00000
    408      -0.0857      1.00000
    409      -0.0645      1.00000
    410      -0.0387      1.00000
    411       1.9887      0.00000
    412       2.0121      0.00000
    413       2.0441      0.00000
    414       2.5702      0.00000
    415       2.5850      0.00000
    416       2.6015      0.00000
 spin component 2
 k-point     1 :       0.2720   -0.2300    0.2920
  band No.  band energies     occupation
    408      -0.1321      1.00000
    409      -0.1236      1.00000
    410      -0.0956      1.00000
    411      -0.0886      1.00000
    412      -0.0549      1.00000
    413      -0.0273      1.00000
    414       2.0055      0.00000
    415       2.0204      0.00000
    416       2.0395      0.00000
    417       2.0608      0.00000
    418       2.5851      0.00000
    419       2.6011      0.00000
```

The mean potential at the atoms differs from the perfect cell's so that +0.017 eV is added to each, and the perfect cell's highest filled level, −0.016 eV, is taken away. The shares are from VASP's projections on the atoms.

| Spin | Band | Level (eV) | Filling | Atoms spanned | Largest shares |
|---|---|---|---|---|---|
| up | 410 | −0.01 | 1.00 | 11.4 | Ag102 18%, Ag103 16%, Br78 10% |
| up | 411 | 2.02 | 0.00 | 2.3 | Cr23 64%, Cr17 8%, Br65 7% |
| down | 413 | 0.01 | 1.00 | 14.3 | Ag100 13%, Ag104 12%, Ag97 10% |
| down | 414 | 2.04 | 0.00 | 6.6 | Cr22 28%, Cr18 16%, Cr21 15% |

E_defect − E_perfect = −1417.1688 − (−1420.4327) = 3.264 eV.

With the second sampling of k the same atoms gave this.

```
   1 F= -.14171688E+04 E0= -.14171688E+04  d E =-.178046E-24  mag=    -3.0001
```

There the difference is −1417.1688 − (−1420.4321) = 3.263 eV. The error bar is √(0.001² + 0.002²), which is rounded to 0.01 eV.

Against the pure elements, with E_F = 0, E_f = 3.264 + (−12.004) − (−11.032) = 2.29 ± 0.01 eV. It becomes 2.29 + (−5.72) − (−3.58) = 0.15 eV when O-rich and 2.29 + (−2.89) − (−0.73) = 0.13 eV when O-poor.

#### The Ga-on-Ag antisite, on site Ag1

##### Charge +2

VASP printed this energy after each step of the relaxation, in eV, and then these last iterations.

```
   1 F= -.14110117E+04 E0= -.14110068E+04  d E =-.967386E-02  mag=    -0.0000
   1 F= -.14118236E+04 E0= -.14118236E+04  d E =-.141182E+04  mag=     0.0000
   2 F= -.14120304E+04 E0= -.14120304E+04  d E =-.141203E+04  mag=     0.0000
   3 F= -.14122554E+04 E0= -.14122554E+04  d E =-.141226E+04  mag=     0.0000
   4 F= -.14123304E+04 E0= -.14123304E+04  d E =-.141233E+04  mag=     0.0000
   5 F= -.14123832E+04 E0= -.14123832E+04  d E =-.141238E+04  mag=     0.0000
   6 F= -.14123932E+04 E0= -.14123932E+04  d E =-.141239E+04  mag=     0.0000
   7 F= -.14124087E+04 E0= -.14124087E+04  d E =-.141241E+04  mag=     0.0000
   8 F= -.14124139E+04 E0= -.14124139E+04  d E =-.141241E+04  mag=     0.0000
   9 F= -.14124203E+04 E0= -.14124203E+04  d E =-.141242E+04  mag=     0.0000
  10 F= -.14124224E+04 E0= -.14124224E+04  d E =-.141242E+04  mag=    -0.0000
  11 F= -.14124258E+04 E0= -.14124258E+04  d E =-.141243E+04  mag=    -0.0000
  12 F= -.14124273E+04 E0= -.14124273E+04  d E =-.141243E+04  mag=    -0.0000
  13 F= -.14124291E+04 E0= -.14124291E+04  d E =-.141243E+04  mag=    -0.0000
  14 F= -.14124297E+04 E0= -.14124297E+04  d E =-.141243E+04  mag=    -0.0000
  15 F= -.14124306E+04 E0= -.14124306E+04  d E =-.141243E+04  mag=    -0.0000
  16 F= -.14124325E+04 E0= -.14124325E+04  d E =-.141243E+04  mag=    -0.0000
  17 F= -.14124322E+04 E0= -.14124322E+04  d E =-.141243E+04  mag=    -0.0000
  18 F= -.14124336E+04 E0= -.14124336E+04  d E =-.141243E+04  mag=    -0.0000
   1 F= -.14124348E+04 E0= -.14124348E+04  d E =-.768810E-12  mag=    -0.0000

       N       E                     dE             d eps       ncg     rms          rms(c)
...
DAV:   5    -0.141243795730E+04   -0.15733E-01   -0.15941E-01  2288   0.106E+00    0.770E-01
DAV:   6    -0.141243849535E+04   -0.53805E-03   -0.23410E-02  3200   0.482E-01    0.508E-01
DAV:   7    -0.141243699102E+04    0.15043E-02   -0.70031E-03  2528   0.241E-01    0.359E-01
DAV:   8    -0.141243559510E+04    0.13959E-02   -0.30076E-03  2488   0.202E-01    0.134E-01
DAV:   9    -0.141243496532E+04    0.62979E-03   -0.22676E-03  2152   0.170E-01    0.877E-02
DAV:  10    -0.141243477717E+04    0.18815E-03   -0.66560E-04  1176   0.921E-02
   1 F= -.14124348E+04 E0= -.14124348E+04  d E =-.768810E-12  mag=    -0.0000

  free  energy   TOTEN  =     -1412.43477717 eV
  energy  without entropy=    -1412.43477717  energy(sigma->0) =    -1412.43477717
```

At this charge every ion could keep its nominal one. It started from the perfect crystal's positions, slightly shaken. In 20 steps F fell by 1.42 eV, E0 ended at −1412.4348 eV, and the largest force ended at 0.045 eV/Å. The cell's moment is 0.00 μB, against 0.00 without the defect. The relaxation and the second sampling of k took 125 min of wall time on 16 CPU cores.

Its atoms are O 1 to 8, Al 9 to 16, Cr 17 to 24, Ga 25 to 33, Br 34 to 97 and Ag 98 to 104. These are the relaxed atoms nearest to the defect, and any others that moved far, with the moments that VASP found in their spheres.

| Atom | From the defect (Å) | Offset x, y, z (Å) | Moved (Å) | Moment (μB) |
|---|---|---|---|---|
| Ga31 (the defect's) | 0.00 | 0.00 0.00 0.00 | 0.25 | 0.00 |
| Br76 | 2.33 | −0.24 0.55 2.25 | 0.40 | 0.02 |
| Br86 | 2.39 | −0.26 1.85 −1.50 | 0.31 | 0.00 |
| Br77 | 2.40 | 2.07 −0.96 −0.73 | 0.41 | 0.00 |
| Br49 | 2.42 | −1.57 −1.77 −0.51 | 0.36 | 0.00 |
| O1 | 3.08 | −2.87 1.08 0.36 | 0.06 | 0.00 |
| Al9 | 3.56 | −3.51 −0.54 0.29 | 0.16 | 0.00 |
| Ga28 | 3.62 | −2.42 2.63 −0.58 | 0.17 | 0.00 |
| Cr18 | 3.91 | −2.75 1.57 2.28 | 0.01 | −2.82 |
| Br52 | 4.04 | 0.33 −1.24 −3.83 | 0.05 | 0.00 |
| Al13 | 4.28 | 4.22 −0.56 0.44 | 0.18 | 0.00 |
| Br82 | 4.38 | −1.75 3.76 1.41 | 0.06 | 0.03 |
| Br88 | 4.41 | 2.68 2.77 2.14 | 0.16 | 0.04 |
| Br48 | 4.58 | −3.67 −0.79 2.62 | 0.19 | 0.03 |
| Br81 | 5.96 | 5.56 −2.06 −0.59 | 0.47 | 0.00 |
| Ag98 | 7.68 | 7.68 −0.15 −0.07 | 0.33 | 0.00 |

VASP's levels round the last filled one were these, in eV.

```
 spin component 1
 k-point     1 :       0.2720   -0.2300    0.2920
  band No.  band energies     occupation
    407       0.0295      1.00000
    408       0.1057      1.00000
    409       0.1114      1.00000
    410       0.1423      1.00000
    411       0.1509      1.00000
    412       0.2254      1.00000
    413       1.8971      0.00000
    414       2.1850      0.00000
    415       2.1980      0.00000
    416       2.2369      0.00000
    417       2.2522      0.00000
    418       2.7705      0.00000
 spin component 2
 k-point     1 :       0.2720   -0.2300    0.2920
  band No.  band energies     occupation
    407       0.0022      1.00000
    408       0.0564      1.00000
    409       0.0828      1.00000
    410       0.0939      1.00000
    411       0.1559      1.00000
    412       0.1791      1.00000
    413       1.1742      0.00000
    414       1.7500      0.00000
    415       1.9201      0.00000
    416       1.9674      0.00000
    417       2.0628      0.00000
    418       2.1882      0.00000
```

The mean potential at the atoms differs from the perfect cell's so that +0.027 eV is added to each, and the perfect cell's highest filled level, −0.016 eV, is taken away. The shares are from VASP's projections on the atoms.

| Spin | Band | Level (eV) | Filling | Atoms spanned | Largest shares |
|---|---|---|---|---|---|
| up | 408 | 0.15 | 1.00 | 10.4 | Br60 21%, Br92 15%, Ag100 9% |
| up | 409 | 0.15 | 1.00 | 6.6 | Ag101 28%, Ag104 22%, Br63 8% |
| up | 410 | 0.18 | 1.00 | 12.2 | Ag100 14%, Ag102 14%, Ag99 13% |
| up | 411 | 0.19 | 1.00 | 11.5 | Ag102 14%, Ag103 14%, Ag100 13% |
| up | 412 | 0.27 | 1.00 | 6.6 | Ag103 29%, Ag100 19%, Br92 12% |
| up | 413 | 1.94 | 0.00 | 4.3 | Ga31 42%, Br76 13%, Br86 12% |
| down | 409 | 0.13 | 1.00 | 8.7 | Ag102 23%, Ag99 18%, Br79 9% |
| down | 410 | 0.14 | 1.00 | 8.7 | Ag100 25%, Br60 14%, Ag103 13% |
| down | 411 | 0.20 | 1.00 | 11 | Ag101 19%, Ag104 15%, Ag103 12% |
| down | 412 | 0.22 | 1.00 | 11.6 | Ag103 20%, Ag100 12%, Ag101 10% |
| down | 413 | 1.22 | 0.00 | 1.9 | Cr18 71%, Br56 10%, Br82 6% |
| down | 414 | 1.79 | 0.00 | 2.8 | Cr18 58%, Ga31 9%, Br37 5% |

VASP's potentials at the atoms were these, in eV.

```
       1 -79.4081       2 -78.2783       3 -78.2225       4 -78.3706       5 -78.6307
       6 -78.2780       7 -78.2403       8 -78.2769       9 -83.5975      10 -82.4159
      11 -82.3241      12 -82.3989      13 -83.1914      14 -82.4440      15 -82.3383
      16 -82.3475      17-161.0024      18-161.9144      19-161.2175      20-160.9631
      21-161.0210      22-161.2712      23-161.0579      24-160.9808      25 -74.1533
      26 -74.1238      27 -74.2535      28 -75.2591      29 -74.1290      30 -74.1274
      31 -76.1843      32 -74.1729      33 -74.3737      34 -69.3965      35 -69.1196
      36 -68.6536      37 -69.5115      38 -69.1341      39 -69.4752      40 -68.9953
      41 -68.6891      42 -69.2200      43 -69.4316      44 -68.8052      45 -69.9102
      46 -68.8671      47 -68.5648      48 -70.3264      49 -71.0729      50 -69.6205
      51 -69.1709      52 -68.9110      53 -68.9737      54 -69.3969      55 -69.3873
      56 -69.7777      57 -69.5796      58 -69.0737      59 -69.4513      60 -68.4652
      61 -69.0625      62 -68.8247      63 -68.7148      64 -69.3202      65 -68.8007
      66 -69.4025      67 -69.0948      68 -68.6614      69 -69.1446      70 -69.1015
      71 -69.4226      72 -69.0251      73 -68.7526      74 -69.2066      75 -69.4825
      76 -70.7432      77 -70.9605      78 -68.9108      79 -68.5572      80 -69.8812
      81 -69.5223      82 -70.3396      83 -69.2923      84 -68.7435      85 -69.0040
      86 -71.1244      87 -69.4637      88 -69.2561      89 -68.8611      90 -69.0881
      91 -69.3608      92 -68.4822      93 -69.1122      94 -68.8326      95 -68.6157
      96 -69.3420      97 -68.8358      98 -81.4427      99 -81.0334     100 -80.9316
     101 -80.9981     102 -81.0645     103 -80.9392     104 -80.9557
```

The point-charge model gives +1.218 eV for the images. Beyond 7.61 Å the 44 far atoms' potentials differ from the model's by +0.021 V, with a scatter of 0.076 V. So E_corr = 1.218 − (+2)(0.021) = +1.176 eV.

E_defect − E_perfect = −1412.4348 − (−1420.4327) = 7.998 eV.

With the second sampling of k the same atoms gave this.

```
   1 F= -.14124354E+04 E0= -.14124354E+04  d E =-.135683E-18  mag=    -0.0000
```

There the difference is −1412.4354 − (−1420.4321) = 7.997 eV. The error bar is √(0.001² + 0.153² + 0.003²), which is rounded to 0.15 eV.

Against the pure elements, with E_F = 0, E_f = 7.998 + (1.176) − (−11.032) + (−21.035) + (+2)(−0.006) = −0.84 ± 0.15 eV. It becomes −0.84 − (−3.58) + (−0.83) = 1.91 eV when O-rich and −0.84 − (−0.73) + (0.09) = −0.02 eV when O-poor.

##### Charge +1

VASP printed this energy after each step of the relaxation, in eV, and then these last iterations.

```
   1 F= -.14107120E+04 E0= -.14107120E+04  d E =-.159342E-06  mag=     0.9994
   1 F= -.14111088E+04 E0= -.14111088E+04  d E =-.108482E-35  mag=     1.0000
   1 F= -.14111364E+04 E0= -.14111364E+04  d E =-.494080E-68  mag=     1.0000
   1 F= -.14111462E+04 E0= -.14111462E+04  d E =-.584737E-77  mag=     1.0000
   1 F= -.14111486E+04 E0= -.14111486E+04  d E =-.206627E-59  mag=     1.0000
   1 F= -.14111500E+04 E0= -.14111500E+04  d E =-.137130E-42  mag=     1.0000

       N       E                     dE             d eps       ncg     rms          rms(c)
...
DAV:   9    -0.141115288312E+04    0.31410E-02   -0.21264E-02  2672   0.470E-01    0.215E-01
DAV:  10    -0.141115210212E+04    0.78100E-03   -0.10370E-02  2480   0.264E-01    0.215E-01
DAV:  11    -0.141115127032E+04    0.83180E-03   -0.21951E-03  2080   0.211E-01    0.125E-01
DAV:  12    -0.141114980981E+04    0.14605E-02   -0.37545E-03  2144   0.293E-01    0.132E-01
DAV:  13    -0.141114993068E+04   -0.12087E-03   -0.54550E-03  2432   0.187E-01    0.883E-02
DAV:  14    -0.141114996067E+04   -0.29989E-04   -0.14930E-03  1752   0.104E-01
   1 F= -.14111500E+04 E0= -.14111500E+04  d E =-.137130E-42  mag=     1.0000

  free  energy   TOTEN  =     -1411.14996067 eV
  energy  without entropy=    -1411.14996067  energy(sigma->0) =    -1411.14996067
```

It has 1 electron more than the nominal charges would give. It started from the perfect crystal's positions, with the bonds round one or two ions bent to hold the extra charge, slightly shaken. In 6 steps F fell by 0.44 eV, E0 ended at −1411.1500 eV, and the largest force ended at 0.042 eV/Å. The cell's moment is 1.00 μB, against 0.00 without the defect. The relaxation and the second sampling of k took 257 min of wall time on 16 CPU cores.

Its atoms are O 1 to 8, Al 9 to 16, Cr 17 to 24, Ga 25 to 33, Br 34 to 97 and Ag 98 to 104. These are the relaxed atoms nearest to the defect, and any others that moved far, with the moments that VASP found in their spheres.

| Atom | From the defect (Å) | Offset x, y, z (Å) | Moved (Å) | Moment (μB) |
|---|---|---|---|---|
| Ga31 (the defect's) | 0.00 | 0.00 0.00 0.00 | 0.13 | 0.33 |
| Br76 | 2.55 | −0.56 0.60 2.41 | 0.08 | 0.15 |
| Br49 | 2.65 | −1.77 −1.93 −0.44 | 0.12 | 0.08 |
| Br86 | 2.67 | −0.47 1.99 −1.72 | 0.11 | 0.10 |
| Br77 | 2.70 | 2.29 −1.08 −0.94 | 0.05 | 0.11 |
| O1 | 3.17 | −2.97 1.06 0.31 | 0.02 | 0.00 |
| Al9 | 3.62 | −3.57 −0.58 0.25 | 0.10 | 0.00 |
| Ga28 | 3.66 | −2.52 2.58 −0.68 | 0.11 | −0.01 |
| Cr18 | 3.97 | −2.88 1.59 2.22 | 0.03 | −2.80 |
| Br52 | 4.06 | 0.24 −1.24 −3.86 | 0.04 | 0.00 |
| Br88 | 4.21 | 2.54 2.65 2.05 | 0.02 | 0.04 |
| Al13 | 4.30 | 4.25 −0.63 0.26 | 0.04 | 0.00 |
| Br82 | 4.42 | −1.89 3.77 1.31 | 0.05 | 0.03 |
| Br80 | 4.61 | 3.76 −0.72 2.57 | 0.01 | 0.03 |

VASP's levels round the last filled one were these, in eV.

```
 spin component 1
 k-point     1 :       0.2720   -0.2300    0.2920
  band No.  band energies     occupation
    408      -0.0094      1.00000
    409      -0.0086      1.00000
    410       0.0231      1.00000
    411       0.0450      1.00000
    412       0.0952      1.00000
    413       0.6457      1.00000
    414       2.0971      0.00000
    415       2.1111      0.00000
    416       2.1343      0.00000
    417       2.1494      0.00000
    418       2.6870      0.00000
    419       2.7021      0.00000
 spin component 2
 k-point     1 :       0.2720   -0.2300    0.2920
  band No.  band energies     occupation
    407      -0.0865      1.00000
    408      -0.0406      1.00000
    409      -0.0302      1.00000
    410      -0.0144      1.00000
    411       0.0313      1.00000
    412       0.0563      1.00000
    413       1.3683      0.00000
    414       1.6361      0.00000
    415       2.0185      0.00000
    416       2.0575      0.00000
    417       2.1155      0.00000
    418       2.2156      0.00000
```

The mean potential at the atoms differs from the perfect cell's so that +0.011 eV is added to each, and the perfect cell's highest filled level, −0.016 eV, is taken away. The shares are from VASP's projections on the atoms.

| Spin | Band | Level (eV) | Filling | Atoms spanned | Largest shares |
|---|---|---|---|---|---|
| up | 412 | 0.12 | 1.00 | 8 | Ag100 24%, Ag103 20%, Br60 11% |
| up | 413 | 0.67 | 1.00 | 4.4 | Ga31 39%, Br76 15%, Br77 15% |
| up | 414 | 2.12 | 0.00 | 6.1 | Cr17 31%, Cr21 17%, Cr24 14% |
| down | 412 | 0.08 | 1.00 | 12.9 | Ag101 16%, Ag104 14%, Ag100 9% |
| down | 413 | 1.40 | 0.00 | 4.2 | Ga31 41%, Br76 15%, Br77 13% |
| down | 414 | 1.66 | 0.00 | 1.9 | Cr18 71%, Br82 8%, Br48 8% |

VASP's potentials at the atoms were these, in eV.

```
       1 -78.9515       2 -78.3802       3 -78.3454       4 -78.4214       5 -78.4968
       6 -78.3688       7 -78.3570       8 -78.3744       9 -83.1207      10 -82.5013
      11 -82.4566      12 -82.4998      13 -82.7813      14 -82.5057      15 -82.4735
      16 -82.4743      17-161.0990      18-161.5963      19-161.2038      20-161.0800
      21-161.1053      22-161.1981      23-161.1293      24-161.0893      25 -74.2527
      26 -74.2306      27 -74.3099      28 -74.8099      29 -74.2473      30 -74.2433
      31 -74.6266      32 -74.2483      33 -74.3341      34 -69.4966      35 -69.2348
      36 -68.7671      37 -69.3766      38 -69.2397      39 -69.5114      40 -69.1153
      41 -68.7800      42 -69.2617      43 -69.5119      44 -68.7508      45 -69.6566
      46 -68.9716      47 -68.6532      48 -69.9667      49 -70.1108      50 -69.5603
      51 -69.2620      52 -68.9291      53 -69.1132      54 -69.3536      55 -69.4830
      56 -69.4842      57 -69.2181      58 -69.2093      59 -69.5258      60 -68.6017
      61 -69.1859      62 -68.9520      63 -68.7166      64 -69.4610      65 -68.9212
      66 -69.4904      67 -69.2287      68 -68.7703      69 -69.1748      70 -69.2282
      71 -69.4985      72 -69.1347      73 -68.8284      74 -69.2526      75 -69.5342
      76 -69.7919      77 -69.9143      78 -68.9568      79 -68.6457      80 -69.6642
      81 -69.1891      82 -69.9573      83 -69.3331      84 -68.7992      85 -69.1179
      86 -70.1834      87 -69.5313      88 -69.2441      89 -68.8454      90 -69.2182
      91 -69.4811      92 -68.6163      93 -69.2263      94 -68.9423      95 -68.6825
      96 -69.4761      97 -68.9360      98 -81.3147      99 -81.1178     100 -81.0760
     101 -81.1086     102 -81.1327     103 -81.0745     104 -81.0981
```

The point-charge model gives +0.305 eV for the images. Beyond 7.61 Å the 44 far atoms' potentials differ from the model's by +0.013 V, with a scatter of 0.035 V. So E_corr = 0.305 − (+1)(0.013) = +0.291 eV.

E_defect − E_perfect = −1411.1500 − (−1420.4327) = 9.283 eV.

With the second sampling of k the same atoms gave this.

```
   1 F= -.14111502E+04 E0= -.14111502E+04  d E =-.163483E-25  mag=     1.0000
```

There the difference is −1411.1502 − (−1420.4321) = 9.282 eV. The error bar is √(0.001² + 0.035² + 0.002²), which is rounded to 0.04 eV.

Against the pure elements, with E_F = 0, E_f = 9.283 + (0.291) − (−11.032) + (−21.035) + (+1)(−0.006) = −0.44 ± 0.04 eV. It becomes −0.44 − (−3.58) + (−0.83) = 2.32 eV when O-rich and −0.44 − (−0.73) + (0.09) = 0.38 eV when O-poor.

##### Charge 0

VASP printed this energy after each step of the relaxation, in eV, and then these last iterations.

```
   1 F= -.14101006E+04 E0= -.14101006E+04  d E =-.212590E-70  mag=    -0.0001
   1 F= -.14102509E+04 E0= -.14102509E+04  d E =-.141025E+04  mag=     0.0000
   2 F= -.14103309E+04 E0= -.14103309E+04  d E =-.141033E+04  mag=     0.0000
   3 F= -.14103583E+04 E0= -.14103583E+04  d E =-.141036E+04  mag=     0.0000
   4 F= -.14103729E+04 E0= -.14103729E+04  d E =-.141037E+04  mag=     0.0000
   5 F= -.14103834E+04 E0= -.14103834E+04  d E =-.141038E+04  mag=     0.0000
   6 F= -.14103891E+04 E0= -.14103891E+04  d E =-.141039E+04  mag=     0.0000
   7 F= -.14103929E+04 E0= -.14103929E+04  d E =-.141039E+04  mag=     0.0000
   8 F= -.14103900E+04 E0= -.14103900E+04  d E =-.141039E+04  mag=     0.0000
   9 F= -.14103923E+04 E0= -.14103923E+04  d E =-.141039E+04  mag=     0.0000
  10 F= -.14103931E+04 E0= -.14103931E+04  d E =-.141039E+04  mag=     0.0000
  11 F= -.14103976E+04 E0= -.14103976E+04  d E =-.141040E+04  mag=     0.0000
  12 F= -.14103974E+04 E0= -.14103974E+04  d E =-.141040E+04  mag=     0.0000
  13 F= -.14103985E+04 E0= -.14103985E+04  d E =-.141040E+04  mag=     0.0000
  14 F= -.14103989E+04 E0= -.14103989E+04  d E =-.141040E+04  mag=     0.0000
   1 F= -.14103993E+04 E0= -.14103993E+04  d E =-.502356E-50  mag=     0.0000

       N       E                     dE             d eps       ncg     rms          rms(c)
...
DAV:   4    -0.141039674163E+04    0.27371E-01   -0.11625E-01  2064   0.102E+00    0.319E-01
DAV:   5    -0.141040028126E+04   -0.35396E-02   -0.37958E-02  2384   0.484E-01    0.390E-01
DAV:   6    -0.141040002874E+04    0.25252E-03   -0.59021E-03  2512   0.243E-01    0.206E-01
DAV:   7    -0.141039973640E+04    0.29234E-03   -0.20440E-03  2040   0.155E-01    0.205E-01
DAV:   8    -0.141039930978E+04    0.42662E-03   -0.21273E-03  1936   0.155E-01    0.769E-02
DAV:   9    -0.141039927874E+04    0.31045E-04   -0.63731E-04  1160   0.793E-02
   1 F= -.14103993E+04 E0= -.14103993E+04  d E =-.502356E-50  mag=     0.0000

  free  energy   TOTEN  =     -1410.39927874 eV
  energy  without entropy=    -1410.39927874  energy(sigma->0) =    -1410.39927874
```

It has 2 electrons more than the nominal charges would give. It started from PET-MAD's structure, with the bonds round one or two ions bent to hold the extra charge, slightly shaken. In 16 steps F fell by 0.30 eV, E0 ended at −1410.3993 eV, and the largest force ended at 0.047 eV/Å. The cell's moment is 0.00 μB, against 0.00 without the defect. The relaxation and the second sampling of k took 190 min of wall time on 16 CPU cores.

Its atoms are O 1 to 8, Al 9 to 16, Cr 17 to 24, Ga 25 to 33, Br 34 to 97 and Ag 98 to 104. These are the relaxed atoms nearest to the defect, and any others that moved far, with the moments that VASP found in their spheres.

| Atom | From the defect (Å) | Offset x, y, z (Å) | Moved (Å) | Moment (μB) |
|---|---|---|---|---|
| Ga31 (the defect's) | 0.00 | 0.00 0.00 0.00 | 0.29 | 0.00 |
| Br76 | 2.84 | −1.02 0.37 2.62 | 0.13 | 0.03 |
| Br49 | 3.07 | −2.10 −2.22 −0.30 | 0.12 | 0.00 |
| Br86 | 3.11 | −1.05 2.15 −1.99 | 0.46 | 0.00 |
| Br77 | 3.13 | 2.42 −1.67 −1.07 | 0.61 | 0.00 |
| O1 | 3.41 | −3.27 0.87 0.37 | 0.06 | 0.00 |
| Ga28 | 3.83 | −2.92 2.38 −0.67 | 0.15 | −0.01 |
| Br88 | 3.84 | 2.18 2.36 2.09 | 0.08 | 0.04 |
| Al9 | 3.89 | −3.79 −0.80 0.31 | 0.04 | 0.00 |
| Br52 | 3.96 | −0.10 −1.36 −3.72 | 0.16 | 0.00 |
| Cr18 | 4.18 | −3.22 1.40 2.28 | 0.03 | −2.79 |
| Al13 | 4.24 | 4.12 −0.95 0.27 | 0.27 | 0.00 |
| Br82 | 4.40 | −2.22 3.56 1.34 | 0.03 | 0.03 |
| Br80 | 4.42 | 3.46 −0.98 2.57 | 0.09 | 0.03 |
| Br57 | 5.98 | −4.79 3.17 −1.69 | 0.32 | 0.00 |
| Br81 | 6.35 | 5.93 −2.27 −0.15 | 0.47 | 0.00 |

VASP's levels round the last filled one were these, in eV.

```
 spin component 1
 k-point     1 :       0.2720   -0.2300    0.2920
  band No.  band energies     occupation
    408      -0.1041      1.00000
    409      -0.0775      1.00000
    410      -0.0465      1.00000
    411      -0.0297      1.00000
    412      -0.0002      1.00000
    413       0.2332      1.00000
    414       2.0218      0.00000
    415       2.0382      0.00000
    416       2.0588      0.00000
    417       2.0984      0.00000
    418       2.5986      0.00000
    419       2.6197      0.00000
 spin component 2
 k-point     1 :       0.2720   -0.2300    0.2920
  band No.  band energies     occupation
    408      -0.1079      1.00000
    409      -0.0963      1.00000
    410      -0.0569      1.00000
    411      -0.0398      1.00000
    412       0.0088      1.00000
    413       0.2694      1.00000
    414       2.0109      0.00000
    415       2.0318      0.00000
    416       2.0507      0.00000
    417       2.0733      0.00000
    418       2.5771      0.00000
    419       2.5845      0.00000
```

The mean potential at the atoms differs from the perfect cell's so that −0.003 eV is added to each, and the perfect cell's highest filled level, −0.016 eV, is taken away. The shares are from VASP's projections on the atoms.

| Spin | Band | Level (eV) | Filling | Atoms spanned | Largest shares |
|---|---|---|---|---|---|
| up | 413 | 0.25 | 1.00 | 5.5 | Ga31 31%, Br76 21%, Br77 15% |
| up | 414 | 2.04 | 0.00 | 5.3 | Cr20 30%, Cr17 27%, Cr21 14% |
| down | 413 | 0.28 | 1.00 | 5.3 | Ga31 31%, Br76 23%, Br77 15% |
| down | 414 | 2.02 | 0.00 | 4.2 | Cr18 44%, Cr23 16%, Cr19 9% |

E_defect − E_perfect = −1410.3993 − (−1420.4327) = 10.033 eV.

With the second sampling of k the same atoms gave this.

```
   1 F= -.14103983E+04 E0= -.14103983E+04  d E =-.454196E-24  mag=    -0.0000
```

There the difference is −1410.3983 − (−1420.4321) = 10.034 eV. The error bar is √(0.000² + 0.003²), which is rounded to 0.01 eV.

Against the pure elements, with E_F = 0, E_f = 10.033 − (−11.032) + (−21.035) = 0.03 ± 0.01 eV. It becomes 0.03 − (−3.58) + (−0.83) = 2.79 eV when O-rich and 0.03 − (−0.73) + (0.09) = 0.85 eV when O-poor.

Another start, started with one Ga reduced by two, ended at nearly the same energy, in 157 min of wall time on 16 CPU cores.

```
1 F= -.14103967E+04 E0= -.14103967E+04  d E =-.794146E-53  mag=     0.0000
```

##### Its transition levels

Its lowest states cross where E_F = (−0.44 − (−0.84))/1 = 0.41 eV, from +2 to +1 and E_F = (0.03 − (−0.44))/1 = 0.47 eV, from +1 to 0. This leaves out charge −1, for which no run reached a usable energy, and which could add a level or replace one.

#### The Ag vacancy, on site Ag1

##### Charge 0

VASP printed this energy after each step of the relaxation, in eV, and then these last iterations.

```
   1 F= -.13968678E+04 E0= -.13968617E+04  d E =-.122204E-01  mag=     0.1316
   1 F= -.13977520E+04 E0= -.13977462E+04  d E =-.139775E+04  mag=     0.4403
   2 F= -.13977883E+04 E0= -.13977829E+04  d E =-.139779E+04  mag=     0.4681
   3 F= -.13978012E+04 E0= -.13977959E+04  d E =-.139780E+04  mag=     0.4890
   4 F= -.13978097E+04 E0= -.13978042E+04  d E =-.139781E+04  mag=     0.4892
   5 F= -.13978127E+04 E0= -.13978072E+04  d E =-.139781E+04  mag=     0.4798
   6 F= -.13978166E+04 E0= -.13978111E+04  d E =-.139782E+04  mag=     0.4903
   7 F= -.13978177E+04 E0= -.13978123E+04  d E =-.139782E+04  mag=     0.4944
   1 F= -.13978186E+04 E0= -.13978129E+04  d E =-.113955E-01  mag=     0.4953

       N       E                     dE             d eps       ncg     rms          rms(c)
...
DAV:  13    -0.139781512462E+04    0.29228E-02   -0.25597E-03  1424   0.106E-01    0.758E-01
DAV:  14    -0.139781559086E+04   -0.46624E-03   -0.47766E-03  1576   0.124E-01    0.251E-01
DAV:  15    -0.139781843640E+04   -0.28455E-02   -0.19743E-03  1360   0.109E-01    0.315E-01
DAV:  16    -0.139781813943E+04    0.29696E-03   -0.52712E-04   992   0.660E-02    0.161E-01
DAV:  17    -0.139781850070E+04   -0.36127E-03   -0.24865E-04   952   0.612E-02    0.116E-01
DAV:  18    -0.139781858044E+04   -0.79740E-04   -0.93143E-04  1064   0.745E-02
   1 F= -.13978186E+04 E0= -.13978129E+04  d E =-.113955E-01  mag=     0.4953

  free  energy   TOTEN  =     -1397.81858044 eV
  energy  without entropy=    -1397.80718493  energy(sigma->0) =    -1397.81288269
```

It started from PET-MAD's structure, with the bonds round one or two ions bent to hold the extra charge, slightly shaken. In 9 steps F fell by 0.95 eV, E0 ended at −1397.8129 eV, and the largest force ended at 0.032 eV/Å. The cell's moment is 0.47 μB, against 0.00 without the defect. The relaxation and the second sampling of k took 88 min of wall time on 16 CPU cores.

Its atoms are O 1 to 8, Al 9 to 16, Cr 17 to 24, Ga 25 to 32, Br 33 to 96 and Ag 97 to 103. These are the relaxed atoms nearest to the defect, and any others that moved far, with the moments that VASP found in their spheres.

| Atom | From the defect (Å) | Offset x, y, z (Å) | Moved (Å) | Moment (μB) |
|---|---|---|---|---|
| Br76 | 2.44 | 2.06 −0.98 −0.88 | 0.23 | 0.00 |
| Br75 | 2.48 | −0.71 0.63 2.29 | 0.16 | 0.22 |
| Br48 | 2.89 | −1.93 −2.11 −0.42 | 0.08 | 0.03 |
| Br85 | 2.89 | −0.63 2.00 −1.99 | 0.13 | 0.00 |
| O1 | 3.30 | −3.13 1.03 0.25 | 0.03 | 0.00 |
| Al9 | 3.60 | −3.54 −0.66 0.20 | 0.07 | 0.00 |
| Ga28 | 3.62 | −2.54 2.44 −0.84 | 0.10 | −0.01 |
| Cr18 | 3.97 | −2.96 1.58 2.13 | 0.05 | −2.78 |
| Br87 | 4.05 | 2.38 2.55 2.05 | 0.07 | 0.06 |
| Al13 | 4.06 | 4.01 −0.62 0.17 | 0.10 | 0.00 |
| Br51 | 4.15 | 0.13 −1.33 −3.93 | 0.04 | 0.00 |
| Br81 | 4.39 | −1.99 3.73 1.19 | 0.05 | 0.04 |
| Br79 | 4.56 | 3.70 −0.76 2.55 | 0.07 | 0.03 |
| O5 | 4.71 | 4.58 1.03 0.28 | 0.01 | 0.00 |

VASP's levels round the last filled one were these, in eV.

```
 spin component 1
 k-point     1 :       0.2720   -0.2300    0.2920
  band No.  band energies     occupation
    402      -0.2853      1.00000
    403      -0.2759      1.00000
    404      -0.2597      1.00000
    405      -0.2383      1.00000
    406      -0.1960      0.99608
    407      -0.1674      0.73798
    408       1.8956      0.00000
    409       1.9162      0.00000
    410       1.9308      0.00000
    411       1.9562      0.00000
    412       2.4693      0.00000
    413       2.4840      0.00000
 spin component 2
 k-point     1 :       0.2720   -0.2300    0.2920
  band No.  band energies     occupation
    401      -0.3085      1.00000
    402      -0.2964      1.00000
    403      -0.2857      1.00000
    404      -0.2588      1.00000
    405      -0.2089      0.99982
    406      -0.1811      0.94576
    407      -0.1518      0.32036
    408       1.8735      0.00000
    409       1.9283      0.00000
    410       1.9882      0.00000
    411       2.0812      0.00000
    412       2.4534      0.00000
```

The mean potential at the atoms differs from the perfect cell's so that +0.093 eV is added to each, and the perfect cell's highest filled level, −0.016 eV, is taken away. The shares are from VASP's projections on the atoms.

| Spin | Band | Level (eV) | Filling | Atoms spanned | Largest shares |
|---|---|---|---|---|---|
| up | 407 | −0.06 | 0.74 | 13.9 | Ag101 14%, Ag98 10%, Ag102 10% |
| up | 408 | 2.01 | 0.00 | 4 | Cr21 45%, Cr24 15%, Cr20 10% |
| down | 406 | −0.07 | 0.95 | 9.9 | Ag97 18%, Br43 15%, Ag100 13% |
| down | 407 | −0.04 | 0.32 | 7 | Br75 34%, Ag97 10%, Br43 6% |

The orbital that holds the hole, or part of it, spans 13.9 atoms and lies near the valence band's edge, so the hole has gone to the band. From this start the defect doesn't localise that carrier, so this isn't counted as a charge state of its own. The carrier is taken as free, which leaves out any weaker binding.

##### Charge −1

VASP printed this energy after each step of the relaxation, in eV, and then these last iterations.

```
   1 F= -.13976833E+04 E0= -.13976833E+04  d E =-.938947E-17  mag=    -0.0000
   1 F= -.13978130E+04 E0= -.13978130E+04  d E =-.139781E+04  mag=     0.0000
   2 F= -.13978546E+04 E0= -.13978546E+04  d E =-.139785E+04  mag=     0.0000
   3 F= -.13978617E+04 E0= -.13978617E+04  d E =-.139786E+04  mag=     0.0000
   4 F= -.13978658E+04 E0= -.13978658E+04  d E =-.139787E+04  mag=     0.0000
   5 F= -.13978677E+04 E0= -.13978677E+04  d E =-.139787E+04  mag=     0.0000
   6 F= -.13978683E+04 E0= -.13978683E+04  d E =-.139787E+04  mag=     0.0000
   7 F= -.13978674E+04 E0= -.13978674E+04  d E =-.139787E+04  mag=     0.0000
   8 F= -.13978704E+04 E0= -.13978704E+04  d E =-.139787E+04  mag=     0.0000
   9 F= -.13978710E+04 E0= -.13978710E+04  d E =-.139787E+04  mag=     0.0000
  10 F= -.13978723E+04 E0= -.13978723E+04  d E =-.139787E+04  mag=     0.0000
  11 F= -.13978726E+04 E0= -.13978726E+04  d E =-.139787E+04  mag=     0.0000
  12 F= -.13978737E+04 E0= -.13978737E+04  d E =-.139787E+04  mag=     0.0000
  13 F= -.13978733E+04 E0= -.13978733E+04  d E =-.139787E+04  mag=     0.0000
   1 F= -.13978759E+04 E0= -.13978759E+04  d E =-.107550E-17  mag=     0.0000

       N       E                     dE             d eps       ncg     rms          rms(c)
...
DAV:   4    -0.139786842388E+04    0.44307E-01   -0.26763E-01  2440   0.184E+00    0.501E-01
DAV:   5    -0.139787651820E+04   -0.80943E-02   -0.79147E-02  2280   0.670E-01    0.523E-01
DAV:   6    -0.139787704692E+04   -0.52872E-03   -0.10093E-02  3000   0.313E-01    0.382E-01
DAV:   7    -0.139787631414E+04    0.73278E-03   -0.39045E-03  2224   0.232E-01    0.232E-01
DAV:   8    -0.139787598427E+04    0.32987E-03   -0.21931E-03  2208   0.146E-01    0.827E-02
DAV:   9    -0.139787588951E+04    0.94762E-04   -0.47797E-04  1072   0.823E-02
   1 F= -.13978759E+04 E0= -.13978759E+04  d E =-.107550E-17  mag=     0.0000

  free  energy   TOTEN  =     -1397.87588951 eV
  energy  without entropy=    -1397.87588951  energy(sigma->0) =    -1397.87588951
```

At this charge every ion could keep its nominal one. It started from the perfect crystal's positions, slightly shaken. In 15 steps F fell by 0.19 eV, E0 ended at −1397.8759 eV, and the largest force ended at 0.030 eV/Å. The cell's moment is 0.00 μB, against 0.00 without the defect. The relaxation and the second sampling of k took 78 min of wall time on 16 CPU cores.

Its atoms are O 1 to 8, Al 9 to 16, Cr 17 to 24, Ga 25 to 32, Br 33 to 96 and Ag 97 to 103. These are the relaxed atoms nearest to the defect, and any others that moved far, with the moments that VASP found in their spheres.

| Atom | From the defect (Å) | Offset x, y, z (Å) | Moved (Å) | Moment (μB) |
|---|---|---|---|---|
| Br76 | 2.35 | 2.00 −0.91 −0.84 | 0.33 | 0.00 |
| Br75 | 2.51 | −0.73 0.55 2.34 | 0.11 | 0.02 |
| Br85 | 2.92 | −0.63 2.01 −2.02 | 0.17 | 0.00 |
| Br48 | 2.99 | −2.00 −2.17 −0.48 | 0.13 | 0.00 |
| O1 | 3.27 | −3.10 1.02 0.24 | 0.04 | 0.00 |
| Ga28 | 3.60 | −2.52 2.43 −0.83 | 0.10 | −0.01 |
| Al9 | 3.60 | −3.53 −0.67 0.19 | 0.08 | 0.00 |
| Cr18 | 3.93 | −2.92 1.54 2.13 | 0.08 | −2.79 |
| Al13 | 4.02 | 3.97 −0.60 0.18 | 0.14 | 0.00 |
| Br87 | 4.09 | 2.41 2.59 2.05 | 0.03 | 0.04 |
| Br51 | 4.15 | 0.15 −1.32 −3.93 | 0.04 | 0.00 |
| Br81 | 4.35 | −1.94 3.71 1.17 | 0.08 | 0.03 |
| Br79 | 4.56 | 3.70 −0.74 2.57 | 0.08 | 0.03 |
| O5 | 4.71 | 4.59 1.04 0.29 | 0.03 | 0.00 |

VASP's levels round the last filled one were these, in eV.

```
 spin component 1
 k-point     1 :       0.2720   -0.2300    0.2920
  band No.  band energies     occupation
    402      -0.2373      1.00000
    403      -0.2259      1.00000
    404      -0.1936      1.00000
    405      -0.1258      1.00000
    406       0.0198      1.00000
    407       0.1224      1.00000
    408       1.8446      0.00000
    409       1.8567      0.00000
    410       1.8849      0.00000
    411       1.9048      0.00000
    412       2.4065      0.00000
    413       2.4242      0.00000
 spin component 2
 k-point     1 :       0.2720   -0.2300    0.2920
  band No.  band energies     occupation
    402      -0.2452      1.00000
    403      -0.2086      1.00000
    404      -0.1685      1.00000
    405      -0.0694      1.00000
    406       0.1737      1.00000
    407       0.2700      1.00000
    408       1.9112      0.00000
    409       1.9546      0.00000
    410       2.0527      0.00000
    411       2.3580      0.00000
    412       2.5128      0.00000
    413       2.5701      0.00000
```

The mean potential at the atoms differs from the perfect cell's so that +0.072 eV is added to each, and the perfect cell's highest filled level, −0.016 eV, is taken away. The shares are from VASP's projections on the atoms.

| Spin | Band | Level (eV) | Filling | Atoms spanned | Largest shares |
|---|---|---|---|---|---|
| up | 406 | 0.11 | 1.00 | 1.8 | Br75 74%, Br48 6%, O1 4% |
| up | 407 | 0.21 | 1.00 | 1.9 | Br75 71%, Br81 9%, Br47 8% |
| up | 408 | 1.93 | 0.00 | 5.7 | Cr20 34%, Cr24 17%, Cr21 12% |
| down | 406 | 0.26 | 1.00 | 1.8 | Br75 74%, Cr18 10%, Br48 5% |
| down | 407 | 0.36 | 1.00 | 1.9 | Br75 72%, Cr18 7%, Br87 4% |
| down | 408 | 2.00 | 0.00 | 1.9 | Cr23 72%, Br70 8%, Br90 8% |

VASP's potentials at the atoms were these, in eV.

```
       1 -78.1334       2 -78.6246       3 -78.6524       4 -78.5761       5 -78.4357
       6 -78.6346       7 -78.6365       8 -78.6055       9 -82.2711      10 -82.7579
      11 -82.7960      12 -82.7527      13 -82.3450      14 -82.7342      15 -82.7779
      16 -82.7685      17-161.3535      18-160.8443      19-161.2363      20-161.3743
      21-161.3471      22-161.1874      23-161.2952      24-161.3662      25 -74.5096
      26 -74.5497      27 -74.4630      28 -74.0272      29 -74.5141      30 -74.5155
      31 -74.5300      32 -74.3853      33 -69.7595      34 -69.5152      35 -69.0601
      36 -69.1624      37 -69.5338      38 -69.7231      39 -69.4333      40 -69.0789
      41 -69.4693      42 -69.7305      43 -68.7552      44 -69.1533      45 -69.1993
      46 -68.9034      47 -69.3596      48 -68.4003      49 -69.6155      50 -69.5086
      51 -68.9166      52 -69.4345      53 -69.3484      54 -69.7663      55 -69.0697
      56 -68.6681      57 -69.5345      58 -69.7297      59 -68.9546      60 -69.5384
      61 -69.2293      62 -68.8326      63 -69.7935      64 -69.2534      65 -69.7393
      66 -69.5319      67 -69.0625      68 -69.3289      69 -69.5277      70 -69.7227
      71 -69.4094      72 -69.0122      73 -69.4699      74 -69.7042      75 -67.7899
      76 -68.4607      77 -69.1996      78 -68.8998      79 -69.4847      80 -69.0217
      81 -69.3182      82 -69.4524      83 -69.0529      84 -69.4261      85 -68.6630
      86 -69.7093      87 -69.2455      88 -68.9435      89 -69.5203      90 -69.7579
      91 -68.9446      92 -69.5098      93 -69.2316      94 -68.8743      95 -69.7784
      96 -69.2279      97 -81.1947      98 -81.3918      99 -81.4324     100 -81.3968
     101 -81.3750     102 -81.4302     103 -81.4159
```

The point-charge model gives +0.305 eV for the images. Beyond 7.61 Å the 41 far atoms' potentials differ from the model's by +0.070 V, with a scatter of 0.035 V. So E_corr = 0.305 − (−1)(0.070) = +0.374 eV.

E_defect − E_perfect = −1397.8759 − (−1420.4327) = 22.557 eV.

With the second sampling of k the same atoms gave this.

```
   1 F= -.13978759E+04 E0= -.13978759E+04  d E =-.695567E-16  mag=     0.0000
```

There the difference is −1397.8759 − (−1420.4321) = 22.556 eV. The error bar is √(0.001² + 0.035² + 0.001²), which is rounded to 0.04 eV.

Against the pure elements, with E_F = 0, E_f = 22.557 + (0.374) + (−21.035) + (−1)(−0.006) = 1.90 ± 0.04 eV. It becomes 1.90 + (−0.83) = 1.08 eV when O-rich and 1.90 + (0.09) = 1.99 eV when O-poor.

##### Its transition levels

Only charge −1 counts as a state of its own, so no level is found.

#### The Ag interstitial, from void 3

##### Charge +1

VASP printed this energy after each step of the relaxation, in eV, and then these last iterations.

```
   1 F= -.14423773E+04 E0= -.14423773E+04  d E =-.715390E-53  mag=    -0.0000
   1 F= -.14424580E+04 E0= -.14424580E+04  d E =-.144246E+04  mag=    -0.0000
   2 F= -.14424960E+04 E0= -.14424960E+04  d E =-.144250E+04  mag=    -0.0000
   3 F= -.14425063E+04 E0= -.14425063E+04  d E =-.144251E+04  mag=    -0.0000
   4 F= -.14425137E+04 E0= -.14425137E+04  d E =-.144251E+04  mag=    -0.0000
   5 F= -.14425180E+04 E0= -.14425180E+04  d E =-.144252E+04  mag=     0.0000
   6 F= -.14425217E+04 E0= -.14425217E+04  d E =-.144252E+04  mag=    -0.0000
   7 F= -.14425238E+04 E0= -.14425238E+04  d E =-.144252E+04  mag=    -0.0000
   8 F= -.14425249E+04 E0= -.14425249E+04  d E =-.144252E+04  mag=    -0.0000
   9 F= -.14425282E+04 E0= -.14425282E+04  d E =-.144253E+04  mag=     0.0000
  10 F= -.14425312E+04 E0= -.14425312E+04  d E =-.144253E+04  mag=     0.0000
  11 F= -.14425338E+04 E0= -.14425338E+04  d E =-.144253E+04  mag=     0.0000
  12 F= -.14425310E+04 E0= -.14425310E+04  d E =-.144253E+04  mag=    -0.0000
  13 F= -.14425385E+04 E0= -.14425385E+04  d E =-.144254E+04  mag=     0.0000
  14 F= -.14425418E+04 E0= -.14425418E+04  d E =-.144254E+04  mag=     0.0000
  15 F= -.14425460E+04 E0= -.14425460E+04  d E =-.144255E+04  mag=     0.0000
  16 F= -.14425479E+04 E0= -.14425479E+04  d E =-.144255E+04  mag=     0.0000
  17 F= -.14425539E+04 E0= -.14425539E+04  d E =-.144255E+04  mag=     0.0000
  18 F= -.14425562E+04 E0= -.14425562E+04  d E =-.144256E+04  mag=     0.0000
   1 F= -.14425585E+04 E0= -.14425585E+04  d E =-.285272E-16  mag=     0.0000
   1 F= -.14425289E+04 E0= -.14425289E+04  d E =-.580055E-16  mag=     0.0000
   1 F= -.14425577E+04 E0= -.14425577E+04  d E =-.238654E-31  mag=     0.0000

       N       E                     dE             d eps       ncg     rms          rms(c)
...
DAV:  11    -0.144256096111E+04    0.46241E-02   -0.14794E-02  2544   0.478E-01    0.246E-01
DAV:  12    -0.144255971671E+04    0.12444E-02   -0.96592E-03  2608   0.243E-01    0.222E-01
DAV:  13    -0.144255906657E+04    0.65014E-03   -0.48033E-03  2528   0.175E-01    0.147E-01
DAV:  14    -0.144255787473E+04    0.11918E-02   -0.15779E-03  1616   0.263E-01    0.147E-01
DAV:  15    -0.144255777722E+04    0.97515E-04   -0.34217E-03  2136   0.152E-01    0.131E-01
DAV:  16    -0.144255774899E+04    0.28223E-04   -0.95405E-04  1464   0.100E-01
   1 F= -.14425577E+04 E0= -.14425577E+04  d E =-.238654E-31  mag=     0.0000

  free  energy   TOTEN  =     -1442.55774899 eV
  energy  without entropy=    -1442.55774899  energy(sigma->0) =    -1442.55774899
```

At this charge every ion could keep its nominal one. It started from PET-MAD's structure, slightly shaken. In 22 steps F fell by 0.18 eV, E0 ended at −1442.5577 eV, and the largest force ended at 0.063 eV/Å. The cell's moment is 0.00 μB, against 0.00 without the defect. The relaxation and the second sampling of k took 108 min of wall time on 16 CPU cores.

Its atoms are O 1 to 8, Al 9 to 16, Cr 17 to 24, Ga 25 to 32, Br 33 to 96 and Ag 97 to 105. These are the relaxed atoms nearest to the defect, and any others that moved far, with the moments that VASP found in their spheres.

| Atom | From the defect (Å) | Offset x, y, z (Å) | Moved (Å) | Moment (μB) |
|---|---|---|---|---|
| Ag105 (the defect's) | 0.00 | 0.00 0.00 0.00 |  | 0.00 |
| Br46 | 2.70 | −1.15 −1.56 1.88 | 0.07 | −0.03 |
| Br48 | 2.71 | −0.49 0.10 −2.66 | 0.17 | 0.00 |
| Br75 | 2.78 | 0.70 2.68 0.18 | 0.14 | 0.03 |
| Br74 | 2.97 | 2.32 −0.31 1.82 | 0.21 | −0.03 |
| Br47 | 3.15 | −2.75 1.53 0.17 | 0.18 | 0.03 |
| Br71 | 3.34 | 1.06 −3.16 −0.28 | 0.05 | −0.04 |
| Al9 | 3.45 | −2.17 1.60 −2.16 | 0.08 | 0.00 |
| Cr21 | 3.57 | 1.14 −2.60 2.16 | 0.12 | 2.80 |
| Br33 | 4.10 | −3.40 −2.02 −1.09 | 0.05 | −0.03 |
| Cr18 | 4.10 | −1.56 3.79 −0.15 | 0.08 | −2.80 |
| O1 | 4.17 | −1.63 3.25 −2.05 | 0.03 | 0.00 |
| Ag101 | 4.33 | 2.15 3.17 −2.00 | 1.23 | 0.00 |
| Al14 | 4.51 | 1.72 −0.38 4.15 | 0.11 | 0.00 |

VASP's levels round the last filled one were these, in eV.

```
 spin component 1
 k-point     1 :       0.2720   -0.2300    0.2920
  band No.  band energies     occupation
    412      -0.0167      1.00000
    413      -0.0054      1.00000
    414       0.0421      1.00000
    415       0.0656      1.00000
    416       0.0714      1.00000
    417       0.1380      1.00000
    418       1.8438      0.00000
    419       2.0994      0.00000
    420       2.1789      0.00000
    421       2.2136      0.00000
    422       2.4210      0.00000
    423       2.6440      0.00000
 spin component 2
 k-point     1 :       0.2720   -0.2300    0.2920
  band No.  band energies     occupation
    412      -0.0344      1.00000
    413       0.0103      1.00000
    414       0.0182      1.00000
    415       0.0516      1.00000
    416       0.0791      1.00000
    417       0.1319      1.00000
    418       1.8931      0.00000
    419       2.0856      0.00000
    420       2.1400      0.00000
    421       2.1911      0.00000
    422       2.4807      0.00000
    423       2.6153      0.00000
```

The mean potential at the atoms differs from the perfect cell's so that −0.065 eV is added to each, and the perfect cell's highest filled level, −0.016 eV, is taken away. The shares are from VASP's projections on the atoms.

| Spin | Band | Level (eV) | Filling | Atoms spanned | Largest shares |
|---|---|---|---|---|---|
| up | 417 | 0.09 | 1.00 | 6.8 | Ag99 30%, Ag103 15%, Br59 13% |
| up | 418 | 1.80 | 0.00 | 1.9 | Cr21 72%, Br54 8%, Br74 7% |
| down | 417 | 0.08 | 1.00 | 7.5 | Ag100 24%, Ag104 21%, Br62 10% |
| down | 418 | 1.84 | 0.00 | 1.9 | Cr18 72%, Br81 8%, Br47 7% |

VASP's potentials at the atoms were these, in eV.

```
       1 -78.5028       2 -78.2926       3 -78.2864       4 -78.2884       5 -78.3948
       6 -78.5602       7 -78.3525       8 -78.3455       9 -82.7397      10 -82.4372
      11 -82.3914      12 -82.3925      13 -82.5130      14 -82.7147      15 -82.4338
      16 -82.4335      17-161.0393      18-161.3155      19-161.0531      20-161.0247
      21-161.3732      22-161.1290      23-161.1249      24-161.1269      25 -74.1504
      26 -74.1708      27 -74.1715      28 -74.3361      29 -74.1843      30 -74.1972
      31 -74.3603      32 -74.2488      33 -69.4442      34 -69.1402      35 -68.6948
      36 -69.1945      37 -69.1670      38 -69.4095      39 -69.0532      40 -68.6993
      41 -69.2105      42 -69.4481      43 -68.6692      44 -69.3383      45 -68.9014
      46 -69.3093      47 -69.8424      48 -69.3526      49 -69.4979      50 -69.3735
      51 -68.6932      52 -69.0818      53 -69.2392      54 -69.6441      55 -69.2398
      56 -68.8128      57 -69.1463      58 -69.4126      59 -68.5637      60 -69.1335
      61 -68.8551      62 -68.5819      63 -69.3872      64 -68.8631      65 -69.4714
      66 -69.1746      67 -68.7079      68 -69.1123      69 -69.1782      70 -69.4557
      71 -69.3815      72 -68.7350      73 -69.3211      74 -69.9384      75 -69.2590
      76 -69.2723      77 -69.1623      78 -68.6022      79 -69.5143      80 -69.0366
      81 -69.6490      82 -69.1997      83 -68.8453      84 -69.2838      85 -69.4028
      86 -69.4199      87 -69.4592      88 -68.8290      89 -69.1431      90 -69.4402
      91 -68.6449      92 -69.1558      93 -68.8866      94 -68.6311      95 -69.4603
      96 -68.9029      97 -81.1369      98 -81.2962      99 -81.0209     100 -81.0077
     101 -81.4010     102 -81.0986     103 -81.0331     104 -81.0342     105 -81.4862
```

The point-charge model gives +0.305 eV for the images. Beyond 7.61 Å the 38 far atoms' potentials differ from the model's by −0.042 V, with a scatter of 0.042 V. So E_corr = 0.305 − (+1)(−0.042) = +0.346 eV.

E_defect − E_perfect = −1442.5577 − (−1420.4327) = −22.125 eV.

With the second sampling of k the same atoms gave this.

```
   1 F= -.14425585E+04 E0= -.14425585E+04  d E =-.992876E-81  mag=    -0.0001
```

There the difference is −1442.5585 − (−1420.4321) = −22.126 eV. The error bar is √(0.001² + 0.042² + 0.004²), which is rounded to 0.04 eV.

Against the pure elements, with E_F = 0, E_f = −22.125 + (0.346) − (−21.035) + (+1)(−0.006) = −0.75 ± 0.04 eV. It becomes −0.75 − (−0.83) = 0.08 eV when O-rich and −0.75 − (0.09) = −0.84 eV when O-poor.

#### The Ag-on-Al antisite, on site Al1

##### Charge 0

VASP printed this energy after each step of the relaxation, in eV, and then these last iterations.

```
   1 F= -.14265732E+04 E0= -.14265732E+04  d E =-.854898E-07  mag=     1.9998
   1 F= -.14280337E+04 E0= -.14280337E+04  d E =-.142803E+04  mag=     2.0000
   2 F= -.14282404E+04 E0= -.14282404E+04  d E =-.142824E+04  mag=     2.0000
   3 F= -.14283511E+04 E0= -.14283511E+04  d E =-.142835E+04  mag=     2.0000
   4 F= -.14284081E+04 E0= -.14284081E+04  d E =-.142841E+04  mag=     2.0000
   5 F= -.14284447E+04 E0= -.14284447E+04  d E =-.142844E+04  mag=     2.0000
   6 F= -.14284601E+04 E0= -.14284601E+04  d E =-.142846E+04  mag=     2.0000
   7 F= -.14284704E+04 E0= -.14284704E+04  d E =-.142847E+04  mag=     2.0000
   8 F= -.14284771E+04 E0= -.14284771E+04  d E =-.142848E+04  mag=     2.0000
   9 F= -.14284814E+04 E0= -.14284814E+04  d E =-.142848E+04  mag=     2.0000
  10 F= -.14284836E+04 E0= -.14284836E+04  d E =-.142848E+04  mag=     2.0000
  11 F= -.14284849E+04 E0= -.14284849E+04  d E =-.142848E+04  mag=     2.0000
  12 F= -.14284865E+04 E0= -.14284865E+04  d E =-.142849E+04  mag=     2.0000
  13 F= -.14284874E+04 E0= -.14284874E+04  d E =-.142849E+04  mag=     2.0000
  14 F= -.14284875E+04 E0= -.14284875E+04  d E =-.142849E+04  mag=     2.0000
  15 F= -.14284882E+04 E0= -.14284882E+04  d E =-.142849E+04  mag=     2.0000
   1 F= -.14284886E+04 E0= -.14284886E+04  d E =-.508331E-14  mag=     2.0000

       N       E                     dE             d eps       ncg     rms          rms(c)
...
DAV:   5    -0.142849012946E+04   -0.73574E-02   -0.78212E-02  2344   0.746E-01    0.545E-01
DAV:   6    -0.142849015612E+04   -0.26655E-04   -0.12516E-02  3072   0.368E-01    0.337E-01
DAV:   7    -0.142848971823E+04    0.43789E-03   -0.38788E-03  2320   0.165E-01    0.287E-01
DAV:   8    -0.142848921808E+04    0.50015E-03   -0.10155E-03  1440   0.124E-01    0.162E-01
DAV:   9    -0.142848877976E+04    0.43833E-03   -0.14181E-03  1640   0.167E-01    0.665E-02
DAV:  10    -0.142848863728E+04    0.14247E-03   -0.65538E-04  1144   0.101E-01
   1 F= -.14284886E+04 E0= -.14284886E+04  d E =-.508331E-14  mag=     2.0000

  free  energy   TOTEN  =     -1428.48863728 eV
  energy  without entropy=    -1428.48863728  energy(sigma->0) =    -1428.48863728
```

It started from PET-MAD's structure, with the bonds round one or two ions bent to hold the extra charge, slightly shaken. In 17 steps F fell by 1.92 eV, E0 ended at −1428.4886 eV, and the largest force ended at 0.056 eV/Å. The cell's moment is 2.00 μB, against 0.00 without the defect. The relaxation and the second sampling of k took 206 min of wall time on 16 CPU cores.

Its atoms are O 1 to 8, Al 9 to 15, Cr 16 to 23, Ga 24 to 31, Br 32 to 95 and Ag 96 to 104. These are the relaxed atoms nearest to the defect, and any others that moved far, with the moments that VASP found in their spheres.

| Atom | From the defect (Å) | Offset x, y, z (Å) | Moved (Å) | Moment (μB) |
|---|---|---|---|---|
| Ag100 (the defect's) | 0.00 | 0.00 0.00 0.00 | 0.77 | 0.24 |
| Br75 | 2.47 | −2.12 0.52 −1.16 | 0.25 | 0.18 |
| O5 | 2.50 | 0.54 2.44 0.12 | 0.16 | 0.11 |
| Br79 | 2.51 | 2.30 −0.96 0.27 | 1.19 | 0.23 |
| Br78 | 2.66 | −0.52 0.69 2.51 | 0.11 | 0.17 |
| Br64 | 3.32 | −1.38 −2.80 1.12 | 0.03 | −0.03 |
| Ag96 | 3.32 | 3.00 1.36 −0.41 | 0.57 | 0.22 |
| Cr21 | 3.49 | 0.55 2.85 1.94 | 0.16 | −2.69 |
| Br42 | 4.15 | 2.84 2.02 2.25 | 0.10 | 0.15 |
| Ga31 | 4.15 | 0.92 3.96 −0.81 | 0.11 | −0.01 |
| Br49 | 4.38 | −0.09 1.62 −4.06 | 0.09 | 0.00 |
| Ag101 | 4.44 | −4.28 1.20 0.00 | 0.24 | 0.07 |
| Ga29 | 4.60 | −1.97 −4.06 −0.88 | 0.03 | 0.00 |
| Br86 | 4.70 | −1.77 3.94 1.85 | 0.10 | 0.05 |

These pairs are much closer than any of their kind in the perfect crystal: Ag–Ag at 3.32 Å.

VASP's levels round the last filled one were these, in eV.

```
 spin component 1
 k-point     1 :       0.2720   -0.2300    0.2920
  band No.  band energies     occupation
    412      -0.1155      1.00000
    413      -0.0877      1.00000
    414      -0.0597      1.00000
    415      -0.0449      1.00000
    416      -0.0358      1.00000
    417      -0.0124      1.00000
    418       1.9638      0.00000
    419       2.0053      0.00000
    420       2.0282      0.00000
    421       2.0618      0.00000
    422       2.5648      0.00000
    423       2.5833      0.00000
 spin component 2
 k-point     1 :       0.2720   -0.2300    0.2920
  band No.  band energies     occupation
    410      -0.1177      1.00000
    411      -0.0988      1.00000
    412      -0.0780      1.00000
    413      -0.0659      1.00000
    414      -0.0284      1.00000
    415       0.0067      1.00000
    416       0.2611      0.00000
    417       0.4193      0.00000
    418       2.0218      0.00000
    419       2.0516      0.00000
    420       2.1278      0.00000
    421       2.3538      0.00000
```

The mean potential at the atoms differs from the perfect cell's so that +0.004 eV is added to each, and the perfect cell's highest filled level, −0.016 eV, is taken away. The shares are from VASP's projections on the atoms.

| Spin | Band | Level (eV) | Filling | Atoms spanned | Largest shares |
|---|---|---|---|---|---|
| up | 417 | 0.01 | 1.00 | 16.1 | Ag102 12%, Ag98 11%, Ag97 11% |
| up | 418 | 1.98 | 0.00 | 2.3 | Cr23 64%, Br94 7%, Br64 7% |
| down | 415 | 0.03 | 1.00 | 5.8 | Ag104 35%, Br93 18%, Br92 9% |
| down | 416 | 0.28 | 0.00 | 7.9 | Ag96 26%, Br79 14%, Br42 11% |
| down | 417 | 0.44 | 0.00 | 6.8 | Ag100 28%, Br75 15%, Br78 14% |

The orbital that holds the hole, or part of it, spans 7.9 atoms and lies near the valence band's edge, so the hole has gone to the band. From this start the defect doesn't localise that carrier, so this isn't counted as a charge state of its own. The carrier is taken as free, which leaves out any weaker binding.

##### Charge −1

VASP printed this energy after each step of the relaxation, in eV, and then these last iterations.

```
   1 F= -.14215119E+04 E0= -.14215119E+04  d E =-.929965E-04  mag=     1.0007
   1 F= -.14259003E+04 E0= -.14259003E+04  d E =-.142590E+04  mag=    -1.0006
   2 F= -.14273109E+04 E0= -.14273109E+04  d E =-.142731E+04  mag=    -0.9977
   3 F= -.14278938E+04 E0= -.14278938E+04  d E =-.142789E+04  mag=    -0.9997
   4 F= -.14280224E+04 E0= -.14280224E+04  d E =-.142802E+04  mag=    -0.9987
   5 F= -.14281172E+04 E0= -.14281172E+04  d E =-.142812E+04  mag=    -1.0002
   6 F= -.14281381E+04 E0= -.14281381E+04  d E =-.142814E+04  mag=    -1.0002
   7 F= -.14281530E+04 E0= -.14281530E+04  d E =-.142815E+04  mag=    -0.9998
   8 F= -.14281639E+04 E0= -.14281639E+04  d E =-.142816E+04  mag=    -0.9998
   9 F= -.14281710E+04 E0= -.14281710E+04  d E =-.142817E+04  mag=    -0.9993
  10 F= -.14281761E+04 E0= -.14281761E+04  d E =-.142818E+04  mag=    -1.0000
  11 F= -.14281799E+04 E0= -.14281799E+04  d E =-.142818E+04  mag=    -1.0002
  12 F= -.14281821E+04 E0= -.14281821E+04  d E =-.142818E+04  mag=    -1.0000
  13 F= -.14281852E+04 E0= -.14281852E+04  d E =-.142819E+04  mag=    -0.9998
  14 F= -.14281879E+04 E0= -.14281879E+04  d E =-.142819E+04  mag=    -0.9999
  15 F= -.14281906E+04 E0= -.14281906E+04  d E =-.142819E+04  mag=    -1.0001
  16 F= -.14281921E+04 E0= -.14281921E+04  d E =-.142819E+04  mag=    -0.9999
  17 F= -.14281913E+04 E0= -.14281913E+04  d E =-.142819E+04  mag=    -0.9998
  18 F= -.14281976E+04 E0= -.14281976E+04  d E =-.142820E+04  mag=    -1.0003
  19 F= -.14281983E+04 E0= -.14281983E+04  d E =-.142820E+04  mag=    -1.0000
  20 F= -.14282013E+04 E0= -.14282013E+04  d E =-.142820E+04  mag=    -1.0000
  21 F= -.14282027E+04 E0= -.14282027E+04  d E =-.142820E+04  mag=    -1.0001
  22 F= -.14282051E+04 E0= -.14282051E+04  d E =-.142821E+04  mag=    -1.0004
  23 F= -.14282047E+04 E0= -.14282047E+04  d E =-.142820E+04  mag=    -0.9999
  24 F= -.14282069E+04 E0= -.14282069E+04  d E =-.142821E+04  mag=    -1.0000
   1 F= -.14282075E+04 E0= -.14282075E+04  d E =-.178035E-22  mag=    -1.0000

       N       E                     dE             d eps       ncg     rms          rms(c)
...
DAV:   6    -0.142821522204E+04   -0.27913E-03   -0.30516E-02  3120   0.512E-01    0.640E-01
DAV:   7    -0.142821258386E+04    0.26382E-02   -0.55167E-03  2904   0.253E-01    0.459E-01
DAV:   8    -0.142820935961E+04    0.32243E-02   -0.42226E-03  2488   0.277E-01    0.206E-01
DAV:   9    -0.142820775408E+04    0.16055E-02   -0.54166E-03  2992   0.314E-01    0.138E-01
DAV:  10    -0.142820754168E+04    0.21239E-03   -0.32769E-03  2168   0.129E-01    0.126E-01
DAV:  11    -0.142820746489E+04    0.76798E-04   -0.35875E-04   992   0.828E-02
   1 F= -.14282075E+04 E0= -.14282075E+04  d E =-.178035E-22  mag=    -1.0000

  free  energy   TOTEN  =     -1428.20746489 eV
  energy  without entropy=    -1428.20746489  energy(sigma->0) =    -1428.20746489
```

It has 1 hole more than the nominal charges would give. It started from the perfect crystal's positions, with the bonds round one or two ions bent to hold the extra charge, slightly shaken. In 26 steps F fell by 6.70 eV, E0 ended at −1428.2075 eV, and the largest force ended at 0.083 eV/Å. The cell's moment is −1.00 μB, against 0.00 without the defect. The relaxation and the second sampling of k took 285 min of wall time on 16 CPU cores.

Its atoms are O 1 to 8, Al 9 to 15, Cr 16 to 23, Ga 24 to 31, Br 32 to 95 and Ag 96 to 104. These are the relaxed atoms nearest to the defect, and any others that moved far, with the moments that VASP found in their spheres.

| Atom | From the defect (Å) | Offset x, y, z (Å) | Moved (Å) | Moment (μB) |
|---|---|---|---|---|
| Ag100 (the defect's) | 0.00 | 0.00 0.00 0.00 | 0.66 | −0.31 |
| O5 | 2.10 | 1.13 1.69 0.50 | 0.20 | −0.07 |
| Br75 | 2.44 | −1.84 −1.30 −0.95 | 0.87 | −0.14 |
| Br79 | 2.61 | 1.88 −1.57 −0.91 | 0.70 | −0.20 |
| Br78 | 2.80 | −0.11 −0.03 2.80 | 0.23 | −0.02 |
| Cr21 | 3.34 | 1.14 2.07 2.36 | 0.03 | −2.78 |
| Ag96 | 3.53 | 3.52 0.17 0.15 | 0.68 | −0.02 |
| Ag101 | 3.57 | −3.56 0.20 0.24 | 0.34 | −0.03 |
| Ga31 | 3.57 | 1.67 3.12 −0.51 | 0.18 | −0.01 |
| Br49 | 3.83 | 0.54 0.73 −3.72 | 0.08 | 0.00 |
| Br64 | 4.11 | −0.84 −3.75 1.45 | 0.09 | −0.03 |
| Br86 | 4.12 | −1.14 3.29 2.22 | 0.15 | 0.03 |
| Br87 | 4.40 | −0.03 4.05 −1.73 | 0.20 | 0.00 |
| Br42 | 4.41 | 3.38 1.04 2.63 | 0.07 | 0.03 |
| Br71 | 5.80 | −3.37 −4.42 −1.65 | 0.50 | 0.00 |

These pairs are much closer than any of their kind in the perfect crystal: Ag–Cr at 3.34 Å, Ag–Ag at 3.53 Å and Ag–Ag at 3.57 Å.

VASP's levels round the last filled one were these, in eV.

```
 spin component 1
 k-point     1 :       0.2720   -0.2300    0.2920
  band No.  band energies     occupation
    411      -0.0523      1.00000
    412       0.0085      1.00000
    413       0.1013      1.00000
    414       0.1573      1.00000
    415       0.3209      1.00000
    416       0.3677      1.00000
    417       0.9835      0.00000
    418       1.9526      0.00000
    419       1.9785      0.00000
    420       1.9948      0.00000
    421       2.0282      0.00000
    422       2.5315      0.00000
 spin component 2
 k-point     1 :       0.2720   -0.2300    0.2920
  band No.  band energies     occupation
    412      -0.0160      1.00000
    413       0.0659      1.00000
    414       0.1495      1.00000
    415       0.2800      1.00000
    416       0.3381      1.00000
    417       0.4559      1.00000
    418       1.9492      0.00000
    419       1.9955      0.00000
    420       2.0954      0.00000
    421       2.5341      0.00000
    422       2.5567      0.00000
    423       2.6730      0.00000
```

The mean potential at the atoms differs from the perfect cell's so that −0.018 eV is added to each, and the perfect cell's highest filled level, −0.016 eV, is taken away. The shares are from VASP's projections on the atoms.

| Spin | Band | Level (eV) | Filling | Atoms spanned | Largest shares |
|---|---|---|---|---|---|
| up | 414 | 0.15 | 1.00 | 7.9 | Br78 22%, Ag100 21%, Br75 9% |
| up | 415 | 0.32 | 1.00 | 4.4 | Ag96 37%, Br42 23%, Br79 18% |
| up | 416 | 0.37 | 1.00 | 4.6 | Ag96 39%, Br79 18%, Br42 15% |
| up | 417 | 0.98 | 0.00 | 4.4 | Ag100 39%, Br79 21%, Br75 15% |
| down | 414 | 0.15 | 1.00 | 10.8 | O5 19%, Br78 12%, Ag96 11% |
| down | 415 | 0.28 | 1.00 | 4.5 | Ag96 38%, Br42 20%, Br79 17% |
| down | 416 | 0.34 | 1.00 | 4.2 | Ag96 38%, Br42 26%, Br79 16% |
| down | 417 | 0.45 | 1.00 | 7.2 | Ag100 26%, Br79 17%, Br75 14% |
| down | 418 | 1.95 | 0.00 | 2.3 | Cr18 65%, Cr17 9%, Br37 7% |

VASP's potentials at the atoms were these, in eV.

```
       1 -78.4743       2 -78.5146       3 -78.5337       4 -78.5461       5 -77.4321
       6 -78.5169       7 -78.4762       8 -78.4322       9 -82.5408      10 -82.6584
      11 -82.6811      12 -82.6882      13 -82.6673      14 -82.6715      15 -82.6142
      16-161.2403      17-161.2357      18-161.2617      19-161.2589      20-161.2449
      21-160.4991      22-161.1029      23-161.2072      24 -74.4482      25 -74.4262
      26 -74.3811      27 -74.3895      28 -74.3760      29 -74.4016      30 -74.3887
      31 -73.7790      32 -69.6708      33 -69.4563      34 -68.9882      35 -69.3178
      36 -69.4450      37 -69.6879      38 -69.3260      39 -68.9501      40 -69.4020
      41 -69.6446      42 -68.2918      43 -69.0576      44 -69.0970      45 -68.8260
      46 -69.6190      47 -69.0455      48 -69.0846      49 -69.3727      50 -68.9081
      51 -69.3130      52 -68.8337      53 -69.6088      54 -69.2647      55 -68.9299
      56 -69.4278      57 -69.6898      58 -68.8364      59 -69.3848      60 -69.1159
      61 -68.8000      62 -69.6856      63 -69.1223      64 -69.6214      65 -69.3824
      66 -68.9407      67 -68.9398      68 -69.4056      69 -69.5716      70 -69.3002
      71 -68.9444      72 -69.3998      73 -69.6284      74 -68.8037      75 -68.9652
      76 -69.1385      77 -68.7937      78 -68.3060      79 -68.4454      80 -69.6402
      81 -69.3899      82 -68.8811      83 -69.2957      84 -69.2906      85 -69.6644
      86 -68.9282      87 -68.6028      88 -69.4102      89 -69.6071      90 -68.8389
      91 -69.4329      92 -69.1310      93 -68.7407      94 -69.6618      95 -69.1577
      96 -80.7707      97 -81.2862      98 -81.3267      99 -81.3102     100 -82.1964
     101 -81.3055     102 -81.2836     103 -81.3208     104 -81.3034
```

The point-charge model gives +0.305 eV for the images. Beyond 7.61 Å the 43 far atoms' potentials differ from the model's by −0.030 V, with a scatter of 0.029 V. So E_corr = 0.305 − (−1)(−0.030) = +0.275 eV.

E_defect − E_perfect = −1428.2075 − (−1420.4327) = −7.775 eV.

With the second sampling of k the same atoms gave this.

```
   1 F= -.14282044E+04 E0= -.14282044E+04  d E =-.213847E-36  mag=    -0.9997
```

There the difference is −1428.2044 − (−1420.4321) = −7.772 eV. The error bar is √(0.002² + 0.029² + 0.002²), which is rounded to 0.03 eV.

Against the pure elements, with E_F = 0, E_f = −7.775 + (0.275) + (−6.668) − (−21.035) + (−1)(−0.006) = 6.87 ± 0.03 eV. It becomes 6.87 + (−4.91) − (−0.83) = 2.79 eV when O-rich and 6.87 + (−2.08) − (0.09) = 4.70 eV when O-poor.

#### The Ag-on-Cr antisite, on site Cr1

##### Charge +1

VASP printed this energy after each step of the relaxation, in eV, and then these last iterations.

```
   1 F= -.14211328E+04 E0= -.14211328E+04  d E =-.902190E-07  mag=    -1.9987
   1 F= -.14218341E+04 E0= -.14218319E+04  d E =-.142183E+04  mag=    -0.0003
   2 F= -.14222420E+04 E0= -.14222359E+04  d E =-.142224E+04  mag=    -0.2522
   3 F= -.14223735E+04 E0= -.14223674E+04  d E =-.142237E+04  mag=    -0.4021
   4 F= -.14224487E+04 E0= -.14224426E+04  d E =-.142245E+04  mag=    -0.4924
   5 F= -.14224776E+04 E0= -.14224717E+04  d E =-.142248E+04  mag=    -0.5399
   6 F= -.14224915E+04 E0= -.14224857E+04  d E =-.142249E+04  mag=    -0.5373
   7 F= -.14225015E+04 E0= -.14224958E+04  d E =-.142250E+04  mag=    -0.5496
   8 F= -.14225087E+04 E0= -.14225029E+04  d E =-.142251E+04  mag=    -0.5658
   9 F= -.14225143E+04 E0= -.14225083E+04  d E =-.142251E+04  mag=    -0.5936
  10 F= -.14225185E+04 E0= -.14225123E+04  d E =-.142252E+04  mag=    -0.5994
  11 F= -.14225208E+04 E0= -.14225145E+04  d E =-.142252E+04  mag=    -0.6182
  12 F= -.14225243E+04 E0= -.14225179E+04  d E =-.142252E+04  mag=    -0.6286
  13 F= -.14225241E+04 E0= -.14225178E+04  d E =-.142252E+04  mag=    -0.6183
  14 F= -.14225271E+04 E0= -.14225208E+04  d E =-.142253E+04  mag=    -0.6285
  15 F= -.14225275E+04 E0= -.14225212E+04  d E =-.142253E+04  mag=    -0.6360
  16 F= -.14225285E+04 E0= -.14225222E+04  d E =-.142253E+04  mag=    -0.6352
   1 F= -.14225293E+04 E0= -.14225228E+04  d E =-.129703E-01  mag=    -0.6450
   1 F= -.14237717E+04 E0= -.14237653E+04  d E =-.128098E-01  mag=    -2.6631
   1 F= -.14237740E+04 E0= -.14237677E+04  d E =-.142377E+04  mag=    -2.6741
   2 F= -.14237764E+04 E0= -.14237700E+04  d E =-.142378E+04  mag=    -2.6769
   3 F= -.14237764E+04 E0= -.14237700E+04  d E =-.142378E+04  mag=    -2.6809
   4 F= -.14237778E+04 E0= -.14237714E+04  d E =-.142378E+04  mag=    -2.6828
   5 F= -.14237776E+04 E0= -.14237713E+04  d E =-.142378E+04  mag=    -2.6883
   6 F= -.14237786E+04 E0= -.14237722E+04  d E =-.142378E+04  mag=    -2.6870
   1 F= -.14237789E+04 E0= -.14237725E+04  d E =-.127160E-01  mag=    -2.6837

       N       E                     dE             d eps       ncg     rms          rms(c)
...
DAV:   5    -0.142378346751E+04    0.30359E-01   -0.73275E-02  2464   0.104E+00    0.878E-01
DAV:   6    -0.142377940925E+04    0.40583E-02   -0.51763E-02  2472   0.633E-01    0.441E-01
DAV:   7    -0.142377961209E+04   -0.20285E-03   -0.11374E-02  2720   0.297E-01    0.360E-01
DAV:   8    -0.142377932183E+04    0.29026E-03   -0.38343E-03  2152   0.173E-01    0.248E-01
DAV:   9    -0.142377902468E+04    0.29716E-03   -0.20202E-03  1984   0.125E-01    0.142E-01
DAV:  10    -0.142377885418E+04    0.17049E-03   -0.56920E-04  1040   0.955E-02
   1 F= -.14237789E+04 E0= -.14237725E+04  d E =-.127160E-01  mag=    -2.6837

  free  energy   TOTEN  =     -1423.77885418 eV
  energy  without entropy=    -1423.76613819  energy(sigma->0) =    -1423.77249619
```

It started from the perfect crystal's positions, with the bonds round one or two ions bent to hold the extra charge, slightly shaken. In 26 steps F fell by 2.65 eV, E0 ended at −1423.7725 eV, and the largest force ended at 0.026 eV/Å. The cell's moment is −2.67 μB, against 0.00 without the defect. The last 8 of those steps, a run of their own, and the second sampling of k took 176 min of wall time on 16 CPU cores.

Its atoms are O 1 to 8, Al 9 to 16, Cr 17 to 23, Ga 24 to 31, Br 32 to 95 and Ag 96 to 104. These are the relaxed atoms nearest to the defect, and any others that moved far, with the moments that VASP found in their spheres.

| Atom | From the defect (Å) | Offset x, y, z (Å) | Moved (Å) | Moment (μB) |
|---|---|---|---|---|
| Ag100 (the defect's) | 0.00 | 0.00 0.00 0.00 | 0.23 | 0.01 |
| O6 | 2.12 | 0.12 0.56 2.04 | 0.10 | 0.00 |
| Br70 | 2.48 | −0.03 −0.55 −2.42 | 0.21 | −0.02 |
| Br45 | 2.49 | −2.18 1.19 −0.21 | 0.21 | 0.00 |
| Br83 | 2.53 | 2.25 −1.12 0.25 | 0.19 | −0.01 |
| Br53 | 3.00 | −1.26 −2.33 1.42 | 0.48 | 0.00 |
| Br73 | 3.02 | 1.56 2.59 −0.01 | 0.48 | −0.01 |
| Al14 | 3.14 | 0.74 2.20 2.11 | 0.11 | 0.00 |
| Ga30 | 3.24 | −0.42 −0.90 3.08 | 0.11 | 0.00 |
| Cr23 | 3.56 | 2.27 −1.66 −2.17 | 0.13 | 2.79 |
| Ag97 | 3.95 | −2.83 1.57 2.27 | 0.15 | −0.01 |
| Br58 | 4.40 | −3.09 −2.56 −1.81 | 0.04 | −0.04 |
| Br94 | 4.47 | 1.13 −3.93 −1.81 | 0.16 | −0.03 |
| Br64 | 4.52 | 3.32 0.50 −3.03 | 0.06 | −0.03 |

VASP's levels round the last filled one were these, in eV.

```
 spin component 1
 k-point     1 :       0.2720   -0.2300    0.2920
  band No.  band energies     occupation
    404      -0.2579      1.00000
    405      -0.2397      1.00000
    406      -0.2337      1.00000
    407      -0.2087      1.00000
    408      -0.1023      0.98789
    409      -0.0771      0.67953
    410       0.2934      0.00000
    411       1.9196      0.00000
    412       1.9986      0.00000
    413       2.0368      0.00000
    414       2.4911      0.00000
    415       2.5649      0.00000
 spin component 2
 k-point     1 :       0.2720   -0.2300    0.2920
  band No.  band energies     occupation
    406      -0.2290      1.00000
    407      -0.2104      1.00000
    408      -0.1826      1.00000
    409      -0.1718      1.00000
    410      -0.1415      1.00000
    411      -0.0921      0.93649
    412      -0.0667      0.39608
    413       0.2954      0.00000
    414       2.0046      0.00000
    415       2.0314      0.00000
    416       2.0557      0.00000
    417       2.0850      0.00000
```

The mean potential at the atoms differs from the perfect cell's so that +0.037 eV is added to each, and the perfect cell's highest filled level, −0.016 eV, is taken away. The shares are from VASP's projections on the atoms.

| Spin | Band | Level (eV) | Filling | Atoms spanned | Largest shares |
|---|---|---|---|---|---|
| up | 409 | −0.02 | 0.68 | 7.7 | Ag102 30%, Br77 12%, Ag98 9% |
| up | 410 | 0.35 | 0.00 | 5.8 | Ag100 32%, Br45 16%, Br83 13% |
| down | 411 | −0.04 | 0.94 | 15.2 | Ag96 13%, Ag104 11%, Ag101 10% |
| down | 412 | −0.01 | 0.40 | 14 | Ag99 14%, Ag96 11%, Ag104 10% |
| down | 413 | 0.35 | 0.00 | 5.8 | Ag100 32%, Br45 16%, Br83 13% |

The orbital that holds the hole, or part of it, spans 7.7 atoms and lies near the valence band's edge, so the hole has gone to the band. From this start the defect doesn't localise that carrier, so this isn't counted as a charge state of its own. The carrier is taken as free, which leaves out any weaker binding.

##### Charge 0

VASP printed this energy after each step of the relaxation, in eV, and then these last iterations.

```
   1 F= -.14203912E+04 E0= -.14203912E+04  d E =-.609612E-04  mag=    -2.9972
   1 F= -.14223380E+04 E0= -.14223379E+04  d E =-.142234E+04  mag=    -3.0192
   2 F= -.14229592E+04 E0= -.14229592E+04  d E =-.142296E+04  mag=    -3.0141
   3 F= -.14233326E+04 E0= -.14233326E+04  d E =-.142333E+04  mag=    -3.0016
   4 F= -.14234714E+04 E0= -.14234714E+04  d E =-.142347E+04  mag=    -3.0056
   5 F= -.14235314E+04 E0= -.14235314E+04  d E =-.142353E+04  mag=    -3.0007
   6 F= -.14235749E+04 E0= -.14235749E+04  d E =-.142357E+04  mag=    -2.9997
   7 F= -.14236158E+04 E0= -.14236158E+04  d E =-.142362E+04  mag=    -3.0013
   8 F= -.14236643E+04 E0= -.14236643E+04  d E =-.142366E+04  mag=    -2.9983
   9 F= -.14237136E+04 E0= -.14237136E+04  d E =-.142371E+04  mag=    -2.9987
  10 F= -.14237500E+04 E0= -.14237500E+04  d E =-.142375E+04  mag=    -3.0013
  11 F= -.14237725E+04 E0= -.14237725E+04  d E =-.142377E+04  mag=    -3.0008
  12 F= -.14237830E+04 E0= -.14237830E+04  d E =-.142378E+04  mag=    -3.0002
  13 F= -.14237926E+04 E0= -.14237926E+04  d E =-.142379E+04  mag=    -3.0007
  14 F= -.14237979E+04 E0= -.14237979E+04  d E =-.142380E+04  mag=    -3.0003
  15 F= -.14238012E+04 E0= -.14238012E+04  d E =-.142380E+04  mag=    -3.0001
  16 F= -.14238023E+04 E0= -.14238023E+04  d E =-.142380E+04  mag=    -3.0003
  17 F= -.14238030E+04 E0= -.14238030E+04  d E =-.142380E+04  mag=    -3.0000
  18 F= -.14238048E+04 E0= -.14238048E+04  d E =-.142380E+04  mag=    -2.9998
   1 F= -.14238047E+04 E0= -.14238047E+04  d E =-.154867E-16  mag=    -3.0000

       N       E                     dE             d eps       ncg     rms          rms(c)
...
DAV:   5    -0.142380651357E+04   -0.19358E-01   -0.18606E-01  2280   0.106E+00    0.780E-01
DAV:   6    -0.142380765732E+04   -0.11438E-02   -0.23204E-02  3208   0.455E-01    0.586E-01
DAV:   7    -0.142380622334E+04    0.14340E-02   -0.57384E-03  2624   0.230E-01    0.404E-01
DAV:   8    -0.142380513958E+04    0.10838E-02   -0.40788E-03  2496   0.216E-01    0.137E-01
DAV:   9    -0.142380489405E+04    0.24554E-03   -0.18588E-03  2088   0.131E-01    0.102E-01
DAV:  10    -0.142380472490E+04    0.16914E-03   -0.42047E-04  1016   0.796E-02
   1 F= -.14238047E+04 E0= -.14238047E+04  d E =-.154867E-16  mag=    -3.0000

  free  energy   TOTEN  =     -1423.80472490 eV
  energy  without entropy=    -1423.80472490  energy(sigma->0) =    -1423.80472490
```

It has 2 holes more than the nominal charges would give. It started from PET-MAD's structure, with the bonds round one or two ions bent to hold the extra charge, slightly shaken. In 20 steps F fell by 3.41 eV, E0 ended at −1423.8047 eV, and the largest force ended at 0.058 eV/Å. The cell's moment is −3.00 μB, against 0.00 without the defect. The relaxation and the second sampling of k took 199 min of wall time on 16 CPU cores.

Its atoms are O 1 to 8, Al 9 to 16, Cr 17 to 23, Ga 24 to 31, Br 32 to 95 and Ag 96 to 104. These are the relaxed atoms nearest to the defect, and any others that moved far, with the moments that VASP found in their spheres.

| Atom | From the defect (Å) | Offset x, y, z (Å) | Moved (Å) | Moment (μB) |
|---|---|---|---|---|
| Ag100 (the defect's) | 0.00 | 0.00 0.00 0.00 | 0.21 | 0.00 |
| O6 | 2.12 | 0.12 0.56 2.04 | 0.10 | 0.00 |
| Br70 | 2.48 | −0.03 −0.54 −2.42 | 0.20 | −0.02 |
| Br45 | 2.49 | −2.21 1.13 −0.19 | 0.15 | 0.00 |
| Br83 | 2.53 | 2.28 −1.07 0.24 | 0.15 | −0.01 |
| Br53 | 3.00 | −1.20 −2.36 1.41 | 0.47 | 0.00 |
| Br73 | 3.00 | 1.45 2.63 −0.04 | 0.42 | 0.00 |
| Al14 | 3.13 | 0.72 2.21 2.11 | 0.09 | 0.00 |
| Ga30 | 3.23 | −0.40 −0.92 3.07 | 0.10 | 0.00 |
| Cr23 | 3.55 | 2.27 −1.64 −2.18 | 0.12 | 2.79 |
| Ag97 | 3.95 | −2.83 1.53 2.29 | 0.15 | 0.00 |
| Br58 | 4.40 | −3.09 −2.55 −1.81 | 0.04 | −0.03 |
| Br94 | 4.45 | 1.13 −3.90 −1.81 | 0.15 | −0.03 |
| Br64 | 4.54 | 3.32 0.51 −3.05 | 0.05 | −0.03 |

VASP's levels round the last filled one were these, in eV.

```
 spin component 1
 k-point     1 :       0.2720   -0.2300    0.2920
  band No.  band energies     occupation
    404      -0.1577      1.00000
    405      -0.1235      1.00000
    406      -0.1073      1.00000
    407      -0.0754      1.00000
    408      -0.0502      1.00000
    409      -0.0263      1.00000
    410       0.2559      0.00000
    411       1.8595      0.00000
    412       1.9715      0.00000
    413       2.0082      0.00000
    414       2.4273      0.00000
    415       2.5389      0.00000
 spin component 2
 k-point     1 :       0.2720   -0.2300    0.2920
  band No.  band energies     occupation
    407      -0.1180      1.00000
    408      -0.0947      1.00000
    409      -0.0735      1.00000
    410      -0.0608      1.00000
    411      -0.0025      1.00000
    412       0.0212      1.00000
    413       0.2573      0.00000
    414       2.0255      0.00000
    415       2.0684      0.00000
    416       2.0836      0.00000
    417       2.1128      0.00000
    418       2.6255      0.00000
```

The mean potential at the atoms differs from the perfect cell's so that +0.012 eV is added to each, and the perfect cell's highest filled level, −0.016 eV, is taken away. The shares are from VASP's projections on the atoms.

| Spin | Band | Level (eV) | Filling | Atoms spanned | Largest shares |
|---|---|---|---|---|---|
| up | 409 | 0.00 | 1.00 | 12.2 | Ag96 19%, Ag99 13%, Br42 8% |
| up | 410 | 0.28 | 0.00 | 5.9 | Ag100 31%, Br45 16%, Br83 13% |
| up | 411 | 1.89 | 0.00 | 1.9 | Cr23 72%, Br64 8%, Br94 7% |
| down | 412 | 0.05 | 1.00 | 10.3 | Ag96 20%, Ag99 15%, Br42 11% |
| down | 413 | 0.28 | 0.00 | 5.9 | Ag100 31%, Br45 16%, Br83 13% |

E_defect − E_perfect = −1423.8047 − (−1420.4327) = −3.372 eV.

With the second sampling of k the same atoms gave this.

```
   1 F= -.14237992E+04 E0= -.14237992E+04  d E =-.151582E-13  mag=    -2.9999
```

There the difference is −1423.7992 − (−1420.4321) = −3.367 eV. The error bar is √(0.005² + 0.002²), which is rounded to 0.01 eV.

Against the pure elements, with E_F = 0, E_f = −3.372 + (−12.004) − (−21.035) = 5.66 ± 0.01 eV. It becomes 5.66 + (−5.72) − (−0.83) = 0.77 eV when O-rich and 5.66 + (−2.89) − (0.09) = 2.68 eV when O-poor.

##### Charge −1, from the atoms of charge −2

VASP printed this energy after each step of the relaxation, in eV, and then these last iterations.

```
   1 F= -.14230514E+04 E0= -.14230514E+04  d E =-.329022E-12  mag=    -3.9993
   1 F= -.14232958E+04 E0= -.14232958E+04  d E =-.142330E+04  mag=    -2.0004
   2 F= -.14233629E+04 E0= -.14233629E+04  d E =-.142336E+04  mag=    -2.0004
   3 F= -.14233864E+04 E0= -.14233864E+04  d E =-.142339E+04  mag=    -1.9998
   4 F= -.14234056E+04 E0= -.14234056E+04  d E =-.142341E+04  mag=    -1.9996
   5 F= -.14234215E+04 E0= -.14234215E+04  d E =-.142342E+04  mag=    -1.9997
   6 F= -.14234327E+04 E0= -.14234327E+04  d E =-.142343E+04  mag=    -1.9997
   7 F= -.14234427E+04 E0= -.14234427E+04  d E =-.142344E+04  mag=    -2.0000
   8 F= -.14234457E+04 E0= -.14234457E+04  d E =-.142345E+04  mag=    -2.0001
   9 F= -.14234482E+04 E0= -.14234482E+04  d E =-.142345E+04  mag=    -1.9997
   1 F= -.14234489E+04 E0= -.14234489E+04  d E =-.592629E-19  mag=    -2.0000

       N       E                     dE             d eps       ncg     rms          rms(c)
...
DAV:   6    -0.142345408833E+04    0.19270E-02   -0.26415E-02  2872   0.525E-01    0.481E-01
DAV:   7    -0.142345242424E+04    0.16641E-02   -0.10608E-02  2760   0.268E-01    0.430E-01
DAV:   8    -0.142345051679E+04    0.19074E-02   -0.27730E-03  1992   0.201E-01    0.214E-01
DAV:   9    -0.142344913573E+04    0.13811E-02   -0.39337E-03  2456   0.247E-01    0.112E-01
DAV:  10    -0.142344895357E+04    0.18216E-03   -0.25140E-03  2104   0.118E-01    0.121E-01
DAV:  11    -0.142344892166E+04    0.31902E-04   -0.43252E-04  1136   0.656E-02
   1 F= -.14234489E+04 E0= -.14234489E+04  d E =-.592629E-19  mag=    -2.0000

  free  energy   TOTEN  =     -1423.44892166 eV
  energy  without entropy=    -1423.44892166  energy(sigma->0) =    -1423.44892166
```

It has 1 hole more than the nominal charges would give. It started from an earlier relaxed structure of charge −2, whose atoms had ended in other places. In 11 steps F fell by 0.40 eV, E0 ended at −1423.4489 eV, and the largest force ended at 0.043 eV/Å. The cell's moment is −2.00 μB, against 0.00 without the defect. The relaxation and the second sampling of k took 122 min of wall time on 16 CPU cores.

Its atoms are O 1 to 8, Al 9 to 16, Cr 17 to 23, Ga 24 to 31, Br 32 to 95 and Ag 96 to 104. These are the relaxed atoms nearest to the defect, and any others that moved far, with the moments that VASP found in their spheres.

| Atom | From the defect (Å) | Offset x, y, z (Å) | Moved (Å) | Moment (μB) |
|---|---|---|---|---|
| Ag100 (the defect's) | 0.00 | 0.00 0.00 0.00 | 0.21 | 0.33 |
| O6 | 2.27 | 0.25 0.63 2.17 | 0.13 | 0.08 |
| Br45 | 2.56 | −2.29 1.14 −0.10 | 0.17 | 0.16 |
| Br70 | 2.60 | 0.05 −0.52 −2.55 | 0.27 | 0.07 |
| Br83 | 2.62 | 2.39 −1.07 0.20 | 0.13 | 0.11 |
| Br53 | 2.93 | −1.06 −2.31 1.46 | 0.49 | 0.01 |
| Br73 | 2.99 | 1.44 2.62 −0.09 | 0.35 | 0.01 |
| Al14 | 3.19 | 0.79 2.26 2.10 | 0.06 | 0.00 |
| Ga30 | 3.25 | −0.27 −0.84 3.13 | 0.06 | 0.00 |
| Cr23 | 3.61 | 2.36 −1.60 −2.20 | 0.08 | 2.79 |
| Ag97 | 3.96 | −2.69 1.61 2.42 | 0.20 | 0.02 |
| Br58 | 4.44 | −3.11 −2.64 −1.75 | 0.16 | −0.03 |
| Br94 | 4.48 | 1.27 −3.89 −1.83 | 0.07 | −0.03 |
| Br64 | 4.62 | 3.38 0.57 −3.10 | 0.03 | −0.03 |
| Ag98 | 4.85 | −1.72 −2.26 −3.93 | 1.13 | 0.01 |

VASP's levels round the last filled one were these, in eV.

```
 spin component 1
 k-point     1 :       0.2720   -0.2300    0.2920
  band No.  band energies     occupation
    405      -0.0763      1.00000
    406      -0.0618      1.00000
    407      -0.0095      1.00000
    408       0.0086      1.00000
    409       0.1119      1.00000
    410       0.3742      1.00000
    411       1.9725      0.00000
    412       2.0014      0.00000
    413       2.0182      0.00000
    414       2.5620      0.00000
    415       2.5810      0.00000
    416       2.6170      0.00000
 spin component 2
 k-point     1 :       0.2720   -0.2300    0.2920
  band No.  band energies     occupation
    407      -0.1150      1.00000
    408      -0.0841      1.00000
    409      -0.0532      1.00000
    410       0.0247      1.00000
    411       0.1018      1.00000
    412       0.1508      1.00000
    413       0.9493      0.00000
    414       1.9577      0.00000
    415       1.9801      0.00000
    416       1.9990      0.00000
    417       2.0276      0.00000
    418       2.5284      0.00000
```

The mean potential at the atoms differs from the perfect cell's so that −0.006 eV is added to each, and the perfect cell's highest filled level, −0.016 eV, is taken away. The shares are from VASP's projections on the atoms.

| Spin | Band | Level (eV) | Filling | Atoms spanned | Largest shares |
|---|---|---|---|---|---|
| up | 409 | 0.12 | 1.00 | 4.7 | Ag97 36%, Br45 22%, Br76 16% |
| up | 410 | 0.38 | 1.00 | 6.3 | Ag100 30%, Br45 18%, Br83 14% |
| up | 411 | 1.98 | 0.00 | 3.6 | Cr17 47%, Cr20 21%, Br85 5% |
| down | 411 | 0.11 | 1.00 | 8.3 | Ag100 25%, Br53 16%, Br73 13% |
| down | 412 | 0.16 | 1.00 | 5.2 | Ag97 33%, Br45 23%, Br76 13% |
| down | 413 | 0.96 | 0.00 | 4.3 | Ag100 41%, Br45 17%, Br83 12% |

VASP's potentials at the atoms were these, in eV.

```
       1 -78.5478       2 -78.5061       3 -78.4739       4 -78.5076       5 -78.5235
       6 -77.5165       7 -78.4955       8 -78.5079       9 -82.6735      10 -82.6241
      11 -82.4946      12 -82.6603      13 -82.6741      14 -81.9307      15 -82.6535
      16 -82.6603      17-161.2361      18-161.2467      19-161.2470      20-161.2243
      21-161.2394      22-161.2379      23-161.1913      24 -74.4440      25 -74.4258
      26 -74.4000      27 -74.4244      28 -74.3678      29 -74.4389      30 -73.7538
      31 -74.3892      32 -69.6848      33 -69.4589      34 -68.9744      35 -69.3259
      36 -69.4807      37 -69.6713      38 -69.2980      39 -68.9653      40 -69.2653
      41 -69.6494      42 -68.7999      43 -69.3924      44 -69.0806      45 -68.5782
      46 -69.6715      47 -69.1438      48 -69.5984      49 -68.9766      50 -68.9477
      51 -69.2630      52 -69.3575      53 -68.6417      54 -69.3089      55 -68.9393
      56 -69.3285      57 -69.6623      58 -68.7656      59 -69.3141      60 -69.0834
      61 -68.8112      62 -69.6003      63 -68.6286      64 -69.6548      65 -69.3738
      66 -68.8978      67 -69.3136      68 -69.4254      69 -69.6190      70 -69.3621
      71 -69.0165      72 -69.0116      73 -68.4854      74 -68.8031      75 -69.4284
      76 -68.6762      77 -68.7962      78 -69.6276      79 -69.1490      80 -69.6637
      81 -69.3248      82 -68.4973      83 -69.0199      84 -69.4264      85 -69.6390
      86 -69.3060      87 -68.9213      88 -69.4200      89 -69.6683      90 -68.8334
      91 -69.3799      92 -69.1360      93 -68.8452      94 -69.6505      95 -69.2037
      96 -81.2806      97 -81.0750      98 -81.3656      99 -81.2952     100 -82.3980
     101 -81.3158     102 -81.1767     103 -81.3215     104 -81.2967
```

The point-charge model gives +0.305 eV for the images. Beyond 7.61 Å the 46 far atoms' potentials differ from the model's by −0.049 V, with a scatter of 0.084 V. So E_corr = 0.305 − (−1)(−0.049) = +0.255 eV.

E_defect − E_perfect = −1423.4489 − (−1420.4327) = −3.016 eV.

With the second sampling of k the same atoms gave this.

```
   1 F= -.14234480E+04 E0= -.14234480E+04  d E =-.844389E-55  mag=    -1.9999
```

There the difference is −1423.4480 − (−1420.4321) = −3.016 eV. The error bar is √(0.000² + 0.084² + 0.002²), which is rounded to 0.09 eV.

Against the pure elements, with E_F = 0, E_f = −3.016 + (0.255) + (−12.004) − (−21.035) + (−1)(−0.006) = 6.28 ± 0.09 eV. It becomes 6.28 + (−5.72) − (−0.83) = 1.38 eV when O-rich and 6.28 + (−2.89) − (0.09) = 3.29 eV when O-poor.

Another start ended at nearly the same energy, in 75 min of wall time on 16 CPU cores.

```
1 F= -.14234360E+04 E0= -.14234360E+04  d E =-.306432E-55  mag=    -4.0000
```

##### Charge −2, from the atoms of charge −1

VASP printed this energy after each step of the relaxation, in eV, and then these last iterations.

```
   1 F= -.14218537E+04 E0= -.14218506E+04  d E =-.632775E-02  mag=    -3.0031
   1 F= -.14220315E+04 E0= -.14220315E+04  d E =-.142203E+04  mag=    -2.9994
   2 F= -.14221160E+04 E0= -.14221160E+04  d E =-.142212E+04  mag=    -2.9987
   3 F= -.14221624E+04 E0= -.14221624E+04  d E =-.142216E+04  mag=    -3.0006
   4 F= -.14221994E+04 E0= -.14221994E+04  d E =-.142220E+04  mag=    -3.0000
   5 F= -.14222440E+04 E0= -.14222440E+04  d E =-.142224E+04  mag=    -2.9998
   6 F= -.14222614E+04 E0= -.14222614E+04  d E =-.142226E+04  mag=    -3.0007
   7 F= -.14222810E+04 E0= -.14222810E+04  d E =-.142228E+04  mag=    -3.0000
   8 F= -.14222980E+04 E0= -.14222980E+04  d E =-.142230E+04  mag=    -3.0000
   9 F= -.14223074E+04 E0= -.14223074E+04  d E =-.142231E+04  mag=    -2.9996
  10 F= -.14223158E+04 E0= -.14223158E+04  d E =-.142232E+04  mag=    -3.0003
  11 F= -.14223230E+04 E0= -.14223230E+04  d E =-.142232E+04  mag=    -3.0000
  12 F= -.14223258E+04 E0= -.14223258E+04  d E =-.142233E+04  mag=    -2.9998
  13 F= -.14223298E+04 E0= -.14223298E+04  d E =-.142233E+04  mag=    -3.0000
  14 F= -.14223306E+04 E0= -.14223306E+04  d E =-.142233E+04  mag=    -2.9998
  15 F= -.14223334E+04 E0= -.14223334E+04  d E =-.142233E+04  mag=    -3.0001
  16 F= -.14223345E+04 E0= -.14223345E+04  d E =-.142233E+04  mag=    -3.0002
  17 F= -.14223364E+04 E0= -.14223364E+04  d E =-.142234E+04  mag=    -2.9999
  18 F= -.14223350E+04 E0= -.14223350E+04  d E =-.142234E+04  mag=    -3.0001
  19 F= -.14223395E+04 E0= -.14223395E+04  d E =-.142234E+04  mag=    -2.9999
   1 F= -.14223382E+04 E0= -.14223382E+04  d E =-.768358E-13  mag=    -3.0000

       N       E                     dE             d eps       ncg     rms          rms(c)
...
DAV:   9    -0.142234093909E+04    0.30748E-02   -0.93726E-03  2704   0.335E-01    0.193E-01
DAV:  10    -0.142233990526E+04    0.10338E-02   -0.74757E-03  2400   0.219E-01    0.138E-01
DAV:  11    -0.142233920810E+04    0.69716E-03   -0.12595E-03  1624   0.165E-01    0.942E-02
DAV:  12    -0.142233843200E+04    0.77609E-03   -0.18943E-03  1784   0.181E-01    0.683E-02
DAV:  13    -0.142233821161E+04    0.22040E-03   -0.23450E-03  1928   0.152E-01    0.707E-02
DAV:  14    -0.142233821294E+04   -0.13287E-05   -0.10080E-03  1448   0.865E-02
   1 F= -.14223382E+04 E0= -.14223382E+04  d E =-.768358E-13  mag=    -3.0000

  free  energy   TOTEN  =     -1422.33821294 eV
  energy  without entropy=    -1422.33821294  energy(sigma->0) =    -1422.33821294
```

At this charge every ion could keep its nominal one. It started from an earlier relaxed structure of charge −1, whose atoms had ended in other places. In 21 steps F fell by 0.48 eV, E0 ended at −1422.3382 eV, and the largest force ended at 0.070 eV/Å. The cell's moment is −3.00 μB, against 0.00 without the defect. The relaxation and the second sampling of k took 215 min of wall time on 16 CPU cores.

Its atoms are O 1 to 8, Al 9 to 16, Cr 17 to 23, Ga 24 to 31, Br 32 to 95 and Ag 96 to 104. These are the relaxed atoms nearest to the defect, and any others that moved far, with the moments that VASP found in their spheres.

| Atom | From the defect (Å) | Offset x, y, z (Å) | Moved (Å) | Moment (μB) |
|---|---|---|---|---|
| Ag100 (the defect's) | 0.00 | 0.00 0.00 0.00 | 0.50 | 0.00 |
| O6 | 2.61 | 0.60 0.61 2.47 | 0.43 | 0.00 |
| Br45 | 2.64 | −2.30 1.27 0.18 | 0.67 | 0.00 |
| Br70 | 2.70 | 0.45 −0.59 −2.60 | 0.33 | −0.03 |
| Br53 | 2.88 | −0.72 −2.35 1.50 | 0.49 | 0.00 |
| Br83 | 2.97 | 2.73 −1.16 0.24 | 0.12 | 0.00 |
| Br73 | 3.00 | 1.71 2.47 −0.03 | 0.29 | 0.01 |
| Al14 | 3.29 | 1.11 2.19 2.19 | 0.07 | 0.00 |
| Ga30 | 3.34 | 0.11 −0.94 3.21 | 0.13 | 0.00 |
| Cr23 | 3.84 | 2.71 −1.69 −2.13 | 0.05 | 2.79 |
| Ag97 | 3.85 | −2.22 1.52 2.75 | 0.51 | 0.00 |
| Br58 | 4.30 | −2.78 −2.79 −1.74 | 0.20 | −0.03 |
| Ag98 | 4.63 | −1.25 −2.26 −3.84 | 1.30 | 0.00 |
| Br94 | 4.66 | 1.62 −3.99 −1.79 | 0.05 | −0.03 |
| Br49 | 4.93 | −1.81 −0.45 4.57 | 0.39 | 0.00 |

VASP's levels round the last filled one were these, in eV.

```
 spin component 1
 k-point     1 :       0.2720   -0.2300    0.2920
  band No.  band energies     occupation
    405       0.1885      1.00000
    406       0.2272      1.00000
    407       0.6346      1.00000
    408       0.7450      1.00000
    409       0.7932      1.00000
    410       1.2383      1.00000
    411       1.9744      0.00000
    412       2.0105      0.00000
    413       2.2291      0.00000
    414       2.5768      0.00000
    415       2.5901      0.00000
    416       2.8889      0.00000
 spin component 2
 k-point     1 :       0.2720   -0.2300    0.2920
  band No.  band energies     occupation
    408       0.1431      1.00000
    409       0.1665      1.00000
    410       0.6260      1.00000
    411       0.7363      1.00000
    412       0.7867      1.00000
    413       1.2380      1.00000
    414       1.8484      0.00000
    415       1.8655      0.00000
    416       1.8904      0.00000
    417       1.9211      0.00000
    418       2.3855      0.00000
    419       2.4267      0.00000
```

The mean potential at the atoms differs from the perfect cell's so that −0.017 eV is added to each, and the perfect cell's highest filled level, −0.016 eV, is taken away. The shares are from VASP's projections on the atoms.

| Spin | Band | Level (eV) | Filling | Atoms spanned | Largest shares |
|---|---|---|---|---|---|
| up | 405 | 0.19 | 1.00 | 9.5 | Ag98 19%, Br83 19%, Br70 12% |
| up | 406 | 0.23 | 1.00 | 9 | Br83 25%, Ag98 13%, Br70 10% |
| up | 407 | 0.63 | 1.00 | 4.9 | Ag100 39%, Ag97 15%, Br45 12% |
| up | 408 | 0.74 | 1.00 | 3.4 | Br45 48%, Ag100 21%, Ag97 14% |
| up | 409 | 0.79 | 1.00 | 4.9 | Br45 28%, Ag97 26%, Ag100 23% |
| up | 410 | 1.24 | 1.00 | 3.3 | Ag100 50%, Br45 19%, Br83 11% |
| up | 411 | 1.97 | 0.00 | 2.6 | Cr20 59%, Cr17 14%, Br62 6% |
| down | 408 | 0.14 | 1.00 | 11.3 | Ag97 19%, Ag98 13%, Ag102 10% |
| down | 409 | 0.16 | 1.00 | 13.5 | Ag97 16%, Ag98 11%, Ag100 10% |
| down | 410 | 0.62 | 1.00 | 4.6 | Ag100 41%, Ag97 13%, Br45 10% |
| down | 411 | 0.73 | 1.00 | 3.1 | Br45 51%, Ag100 20%, Ag97 15% |
| down | 412 | 0.79 | 1.00 | 4.8 | Ag97 28%, Br45 27%, Ag100 23% |
| down | 413 | 1.24 | 1.00 | 3.3 | Ag100 50%, Br45 20%, Br83 10% |
| down | 414 | 1.85 | 0.00 | 6.1 | Cr22 27%, Cr21 24%, Cr19 15% |
| down | 415 | 1.86 | 0.00 | 4.7 | Cr19 39%, Cr22 21%, Cr18 8% |
| down | 416 | 1.89 | 0.00 | 5.3 | Cr21 38%, Cr18 13%, Cr19 11% |
| down | 417 | 1.92 | 0.00 | 4.4 | Cr18 44%, Cr22 14%, Cr19 8% |

VASP's potentials at the atoms were these, in eV.

```
       1 -78.6465       2 -78.5024       3 -78.4974       4 -78.6219       5 -78.6696
       6 -76.7203       7 -78.3081       8 -78.6268       9 -82.7481      10 -82.5536
      11 -82.5753      12 -82.7758      13 -82.8210      14 -81.5750      15 -82.5787
      16 -82.7781      17-161.2130      18-161.2980      19-161.3554      20-161.2227
      21-161.3773      22-161.3520      23-160.8825      24 -74.5584      25 -74.4416
      26 -74.4498      27 -74.5383      28 -74.4889      29 -74.3717      30 -73.4529
      31 -74.5446      32 -69.7185      33 -69.5564      34 -69.0580      35 -69.4322
      36 -69.4771      37 -69.7900      38 -69.3121      39 -69.0017      40 -69.0478
      41 -69.5910      42 -68.9174      43 -69.4730      44 -68.9694      45 -67.4748
      46 -69.7060      47 -69.2224      48 -69.7418      49 -68.7985      50 -69.0152
      51 -69.2180      52 -69.4745      53 -68.4542      54 -69.4155      55 -69.0376
      56 -69.4383      57 -69.7752      58 -68.7083      59 -69.3853      60 -69.1943
      61 -68.9591      62 -69.6726      63 -68.7173      64 -69.5515      65 -69.4762
      66 -69.0017      67 -69.4647      68 -69.3737      69 -69.7394      70 -68.7795
      71 -68.9918      72 -68.8878      73 -68.2796      74 -68.9152      75 -69.5303
      76 -68.4617      77 -68.7855      78 -69.7411      79 -69.2717      80 -69.7667
      81 -69.3787      82 -68.3585      83 -67.9960      84 -69.5411      85 -69.6642
      86 -69.4691      87 -69.0498      88 -69.5490      89 -69.7924      90 -68.6312
      91 -69.3204      92 -69.2424      93 -68.9813      94 -69.5579      95 -69.1858
      96 -81.4048      97 -80.5911      98 -81.1973      99 -81.4328     100 -80.1565
     101 -81.4499     102 -81.1504     103 -81.2807     104 -81.4282
```

The point-charge model gives +1.218 eV for the images. Beyond 7.61 Å the 44 far atoms' potentials differ from the model's by −0.058 V, with a scatter of 0.104 V. So E_corr = 1.218 − (−2)(−0.058) = +1.103 eV.

E_defect − E_perfect = −1422.3382 − (−1420.4327) = −1.905 eV.

With the second sampling of k the same atoms gave this.

```
   1 F= -.14223405E+04 E0= -.14223405E+04  d E =-.280796E-45  mag=    -3.0001
```

There the difference is −1422.3405 − (−1420.4321) = −1.908 eV. The error bar is √(0.003² + 0.209² + 0.003²), which is rounded to 0.21 eV.

Against the pure elements, with E_F = 0, E_f = −1.905 + (1.103) + (−12.004) − (−21.035) + (−2)(−0.006) = 8.24 ± 0.21 eV. It becomes 8.24 + (−5.72) − (−0.83) = 3.35 eV when O-rich and 8.24 + (−2.89) − (0.09) = 5.26 eV when O-poor.

Another start ended at nearly the same energy, in 281 min of wall time on 16 CPU cores.

```
1 F= -.14223237E+04 E0= -.14223237E+04  d E =-.113445E-41  mag=    -3.0000
```

##### Its transition levels

Its lowest states cross where E_F = (6.28 − (5.66))/1 = 0.62 eV, from 0 to −1 and E_F = (8.24 − (6.28))/1 = 1.96 eV, from −1 to −2.

#### The Ag-on-Ga antisite, on site Ga1

##### Charge 0

VASP printed this energy after each step of the relaxation, in eV, and then these last iterations.

```
   1 F= -.14236903E+04 E0= -.14236903E+04  d E =-.373782E-11  mag=     1.9983
   1 F= -.14252833E+04 E0= -.14252833E+04  d E =-.306258E-11  mag=     1.9998
   1 F= -.14255238E+04 E0= -.14255238E+04  d E =-.266796E-07  mag=     2.0073
   1 F= -.14254675E+04 E0= -.14254627E+04  d E =-.957089E-02  mag=     0.5243
   1 F= -.14256481E+04 E0= -.14256480E+04  d E =-.156869E-03  mag=     2.0014
   1 F= -.14257256E+04 E0= -.14257255E+04  d E =-.209895E-03  mag=     2.0004
   1 F= -.14257534E+04 E0= -.14257533E+04  d E =-.111088E-03  mag=     1.9988
   1 F= -.14257739E+04 E0= -.14257739E+04  d E =-.385809E-05  mag=     1.9981
   1 F= -.14257943E+04 E0= -.14257943E+04  d E =-.371215E-06  mag=     1.9998
   1 F= -.14258014E+04 E0= -.14258014E+04  d E =-.766674E-07  mag=     2.0022
   1 F= -.14258086E+04 E0= -.14258086E+04  d E =-.315297E-08  mag=     2.0042
   1 F= -.14256106E+04 E0= -.14256050E+04  d E =-.112700E-01  mag=    -1.0337
   1 F= -.14257490E+04 E0= -.14257490E+04  d E =-.175173E-11  mag=    -0.0005
   1 F= -.14257336E+04 E0= -.14257336E+04  d E =-.872100E-12  mag=     0.0000
   1 F= -.14257646E+04 E0= -.14257646E+04  d E =-.733069E-12  mag=     0.0005
   1 F= -.14257704E+04 E0= -.14257704E+04  d E =-.450821E-12  mag=    -0.0000
   1 F= -.14257768E+04 E0= -.14257768E+04  d E =-.676432E-13  mag=    -0.0000
   1 F= -.14256422E+04 E0= -.14256422E+04  d E =-.478103E-08  mag=     0.0000
   1 F= -.14258085E+04 E0= -.14258085E+04  d E =-.430050E-09  mag=     1.9973

       N       E                     dE             d eps       ncg     rms          rms(c)
...
DAV:  19    -0.142581118301E+04    0.59149E-02   -0.13452E-02  2360   0.565E-01    0.291E-01
DAV:  20    -0.142581029006E+04    0.89295E-03   -0.16082E-02  2648   0.323E-01    0.242E-01
DAV:  21    -0.142580957995E+04    0.71011E-03   -0.42771E-03  2568   0.183E-01    0.185E-01
DAV:  22    -0.142580869210E+04    0.88785E-03   -0.12519E-03  1480   0.221E-01    0.114E-01
DAV:  23    -0.142580837916E+04    0.31294E-03   -0.28512E-03  2024   0.185E-01    0.950E-02
DAV:  24    -0.142580846345E+04   -0.84288E-04   -0.15002E-03  1808   0.959E-02
   1 F= -.14258085E+04 E0= -.14258085E+04  d E =-.430050E-09  mag=     1.9973

  free  energy   TOTEN  =     -1425.80846345 eV
  energy  without entropy=    -1425.80846345  energy(sigma->0) =    -1425.80846345
```

It started from PET-MAD's structure, with the bonds round one or two ions bent to hold the extra charge, slightly shaken. In 19 steps F fell by 2.12 eV, E0 ended at −1425.8085 eV, and the largest force ended at 0.160 eV/Å. The cell's moment is 2.00 μB, against 0.00 without the defect. The relaxation and the second sampling of k took 192 min of wall time on 16 CPU cores.

Its atoms are O 1 to 8, Al 9 to 16, Cr 17 to 24, Ga 25 to 31, Br 32 to 95 and Ag 96 to 104. These are the relaxed atoms nearest to the defect, and any others that moved far, with the moments that VASP found in their spheres.

| Atom | From the defect (Å) | Offset x, y, z (Å) | Moved (Å) | Moment (μB) |
|---|---|---|---|---|
| Ag100 (the defect's) | 0.00 | 0.00 0.00 0.00 | 0.63 | 0.29 |
| O8 | 2.42 | 0.78 1.73 −1.49 | 0.11 | 0.04 |
| Br66 | 2.44 | 2.28 −0.74 0.45 | 0.35 | 0.26 |
| Br65 | 2.51 | −2.44 0.56 0.12 | 0.87 | 0.22 |
| Br69 | 2.71 | −0.25 −1.10 −2.46 | 0.13 | 0.19 |
| Cr23 | 3.48 | 0.62 1.05 −3.25 | 0.23 | −2.72 |
| Br36 | 3.51 | 1.06 2.28 2.45 | 0.39 | 0.01 |
| Ag104 | 3.52 | −1.92 2.80 −0.93 | 0.55 | 0.22 |
| Al16 | 3.94 | 1.33 3.36 −1.57 | 0.09 | 0.00 |
| Br63 | 4.21 | −0.14 −1.49 3.94 | 0.14 | 0.00 |
| Br72 | 4.23 | 0.31 −4.21 −0.24 | 0.06 | 0.00 |
| Br93 | 4.35 | −1.67 2.02 −3.47 | 0.29 | 0.16 |
| Br67 | 4.41 | 2.98 0.08 −3.25 | 0.08 | 0.05 |
| Br76 | 4.65 | −3.26 −3.23 −0.78 | 0.05 | 0.01 |

These pairs are much closer than any of their kind in the perfect crystal: Ag–Ag at 3.52 Å.

VASP's levels round the last filled one were these, in eV.

```
 spin component 1
 k-point     1 :       0.2720   -0.2300    0.2920
  band No.  band energies     occupation
    407      -0.1139      1.00000
    408      -0.1024      1.00000
    409      -0.0650      1.00000
    410      -0.0503      1.00000
    411      -0.0096      1.00000
    412       0.0126      1.00000
    413       1.9576      0.00000
    414       2.0078      0.00000
    415       2.0456      0.00000
    416       2.0622      0.00000
    417       2.5647      0.00000
    418       2.5907      0.00000
 spin component 2
 k-point     1 :       0.2720   -0.2300    0.2920
  band No.  band energies     occupation
    405      -0.1117      1.00000
    406      -0.0762      1.00000
    407      -0.0590      1.00000
    408      -0.0375      1.00000
    409      -0.0145      1.00000
    410       0.0173      1.00000
    411       0.1830      0.00000
    412       0.6654      0.00000
    413       2.0566      0.00000
    414       2.0903      0.00000
    415       2.1237      0.00000
    416       2.3676      0.00000
```

The mean potential at the atoms differs from the perfect cell's so that −0.008 eV is added to each, and the perfect cell's highest filled level, −0.016 eV, is taken away. The shares are from VASP's projections on the atoms.

| Spin | Band | Level (eV) | Filling | Atoms spanned | Largest shares |
|---|---|---|---|---|---|
| up | 412 | 0.02 | 1.00 | 9.3 | Ag100 23%, Br66 13%, Br69 13% |
| up | 413 | 1.97 | 0.00 | 2 | Cr20 70%, Br32 8%, Br62 8% |
| down | 410 | 0.02 | 1.00 | 7.3 | Ag96 29%, Br42 16%, Ag101 12% |
| down | 411 | 0.19 | 0.00 | 6.5 | Ag104 29%, Br65 17%, Br93 15% |
| down | 412 | 0.67 | 0.00 | 4.6 | Ag100 36%, Br66 22%, Br69 17% |

The orbital that holds the hole, or part of it, spans 6.5 atoms and lies near the valence band's edge, so the hole has gone to the band. From this start the defect doesn't localise that carrier, so this isn't counted as a charge state of its own. The carrier is taken as free, which leaves out any weaker binding.

##### Charge −1

VASP printed this energy after each step of the relaxation, in eV, and then these last iterations.

```
   1 F= -.14181227E+04 E0= -.14181227E+04  d E =-.981725E-07  mag=     1.0007
   1 F= -.14229960E+04 E0= -.14229960E+04  d E =-.142300E+04  mag=    -0.9996
   2 F= -.14247608E+04 E0= -.14247608E+04  d E =-.142476E+04  mag=    -0.9976
   3 F= -.14251817E+04 E0= -.14251817E+04  d E =-.142518E+04  mag=    -1.0018
   4 F= -.14253089E+04 E0= -.14253089E+04  d E =-.142531E+04  mag=    -0.9993
   5 F= -.14253592E+04 E0= -.14253592E+04  d E =-.142536E+04  mag=    -0.9998
   6 F= -.14253747E+04 E0= -.14253747E+04  d E =-.142537E+04  mag=    -0.9999
   7 F= -.14253814E+04 E0= -.14253814E+04  d E =-.142538E+04  mag=    -1.0007
   8 F= -.14253858E+04 E0= -.14253858E+04  d E =-.142539E+04  mag=    -0.9997
   9 F= -.14253897E+04 E0= -.14253897E+04  d E =-.142539E+04  mag=    -0.9997
  10 F= -.14253929E+04 E0= -.14253929E+04  d E =-.142539E+04  mag=    -0.9999
  11 F= -.14253870E+04 E0= -.14253870E+04  d E =-.142539E+04  mag=    -1.0000
  12 F= -.14253979E+04 E0= -.14253979E+04  d E =-.142540E+04  mag=    -1.0002
  13 F= -.14253991E+04 E0= -.14253991E+04  d E =-.142540E+04  mag=    -1.0000
  14 F= -.14254010E+04 E0= -.14254010E+04  d E =-.142540E+04  mag=    -1.0001
  15 F= -.14254025E+04 E0= -.14254025E+04  d E =-.142540E+04  mag=    -0.9999
   1 F= -.14254027E+04 E0= -.14254027E+04  d E =-.107466E-43  mag=    -1.0000

       N       E                     dE             d eps       ncg     rms          rms(c)
...
DAV:   6    -0.142540519415E+04   -0.21032E-03   -0.17467E-02  3200   0.416E-01    0.461E-01
DAV:   7    -0.142540409277E+04    0.11014E-02   -0.61136E-03  2488   0.224E-01    0.318E-01
DAV:   8    -0.142540336292E+04    0.72984E-03   -0.28804E-03  2320   0.163E-01    0.123E-01
DAV:   9    -0.142540293367E+04    0.42925E-03   -0.88529E-04  1280   0.141E-01    0.682E-02
DAV:  10    -0.142540269906E+04    0.23461E-03   -0.10882E-03  1384   0.123E-01    0.487E-02
DAV:  11    -0.142540270056E+04   -0.14942E-05   -0.12109E-03  1464   0.945E-02
   1 F= -.14254027E+04 E0= -.14254027E+04  d E =-.107466E-43  mag=    -1.0000

  free  energy   TOTEN  =     -1425.40270056 eV
  energy  without entropy=    -1425.40270056  energy(sigma->0) =    -1425.40270056
```

It has 1 hole more than the nominal charges would give. It started from the perfect crystal's positions, with the bonds round one or two ions bent to hold the extra charge, slightly shaken. In 17 steps F fell by 7.28 eV, E0 ended at −1425.4027 eV, and the largest force ended at 0.077 eV/Å. The cell's moment is −1.00 μB, against 0.00 without the defect. The relaxation and the second sampling of k took 186 min of wall time on 16 CPU cores.

Its atoms are O 1 to 8, Al 9 to 16, Cr 17 to 24, Ga 25 to 31, Br 32 to 95 and Ag 96 to 104. These are the relaxed atoms nearest to the defect, and any others that moved far, with the moments that VASP found in their spheres.

| Atom | From the defect (Å) | Offset x, y, z (Å) | Moved (Å) | Moment (μB) |
|---|---|---|---|---|
| Ag100 (the defect's) | 0.00 | 0.00 0.00 0.00 | 0.60 | −0.30 |
| O8 | 2.37 | 0.61 1.72 −1.52 | 0.12 | −0.04 |
| Br66 | 2.45 | 2.28 −0.76 0.43 | 0.47 | −0.19 |
| Br65 | 2.50 | −2.33 0.66 0.62 | 0.50 | −0.10 |
| Br69 | 2.73 | −0.53 −1.07 −2.45 | 0.12 | −0.09 |
| Cr23 | 3.50 | 0.48 1.08 −3.29 | 0.20 | −2.77 |
| Br36 | 3.55 | 0.96 2.39 2.44 | 0.32 | 0.00 |
| Ag104 | 3.60 | −2.23 2.59 −1.15 | 0.28 | −0.03 |
| Al16 | 3.84 | 1.13 3.34 −1.52 | 0.04 | 0.00 |
| Br63 | 4.18 | −0.28 −1.51 3.89 | 0.19 | 0.00 |
| Br72 | 4.24 | 0.20 −4.23 −0.26 | 0.06 | 0.00 |
| Br67 | 4.29 | 2.81 −0.01 −3.24 | 0.13 | 0.03 |
| Br93 | 4.61 | −1.75 2.12 −3.69 | 0.07 | 0.02 |
| Ag98 | 4.67 | 1.66 0.51 4.34 | 0.22 | 0.00 |

These pairs are much closer than any of their kind in the perfect crystal: Ag–Ag at 3.60 Å.

VASP's levels round the last filled one were these, in eV.

```
 spin component 1
 k-point     1 :       0.2720   -0.2300    0.2920
  band No.  band energies     occupation
    406      -0.0096      1.00000
    407       0.0778      1.00000
    408       0.1327      1.00000
    409       0.2631      1.00000
    410       0.3767      1.00000
    411       0.4393      1.00000
    412       0.9455      0.00000
    413       1.9257      0.00000
    414       1.9417      0.00000
    415       1.9641      0.00000
    416       1.9944      0.00000
    417       2.4835      0.00000
 spin component 2
 k-point     1 :       0.2720   -0.2300    0.2920
  band No.  band energies     occupation
    407       0.0567      1.00000
    408       0.1383      1.00000
    409       0.1976      1.00000
    410       0.3291      1.00000
    411       0.3728      1.00000
    412       0.5303      1.00000
    413       1.9772      0.00000
    414       2.0454      0.00000
    415       2.1184      0.00000
    416       2.5780      0.00000
    417       2.6044      0.00000
    418       2.6821      0.00000
```

The mean potential at the atoms differs from the perfect cell's so that −0.028 eV is added to each, and the perfect cell's highest filled level, −0.016 eV, is taken away. The shares are from VASP's projections on the atoms.

| Spin | Band | Level (eV) | Filling | Atoms spanned | Largest shares |
|---|---|---|---|---|---|
| up | 408 | 0.12 | 1.00 | 7.2 | Br66 27%, Ag104 17%, Ag100 13% |
| up | 409 | 0.25 | 1.00 | 5.2 | Br66 34%, Ag100 23%, O8 11% |
| up | 410 | 0.36 | 1.00 | 5.3 | Ag104 33%, Br65 16%, Br66 16% |
| up | 411 | 0.43 | 1.00 | 5.5 | Ag104 31%, Br65 19%, Br66 16% |
| up | 412 | 0.93 | 0.00 | 4.2 | Ag100 40%, Br66 22%, Br69 13% |
| up | 413 | 1.91 | 0.00 | 5.7 | Cr20 28%, Cr17 26%, Cr24 16% |
| up | 414 | 1.93 | 0.00 | 4.5 | Cr24 39%, Cr20 25%, Cr21 5% |
| down | 408 | 0.13 | 1.00 | 7 | Br66 30%, Ag100 14%, O8 12% |
| down | 409 | 0.19 | 1.00 | 9 | Br66 21%, O8 18%, Cr23 9% |
| down | 410 | 0.32 | 1.00 | 6.1 | Ag104 31%, Br93 13%, Br65 13% |
| down | 411 | 0.36 | 1.00 | 6.1 | Ag104 30%, Br65 19%, Br66 12% |
| down | 412 | 0.52 | 1.00 | 7.3 | Ag100 24%, Br65 16%, Ag104 15% |
| down | 413 | 1.96 | 0.00 | 2 | Cr18 69%, Br80 8%, Br46 7% |

VASP's potentials at the atoms were these, in eV.

```
       1 -78.5313       2 -78.5534       3 -78.5705       4 -78.4598       5 -78.4135
       6 -78.5326       7 -78.5756       8 -76.7512       9 -82.6884      10 -82.6358
      11 -82.7076      12 -82.5091      13 -82.6207      14 -82.6549      15 -82.6550
      16 -81.8542      17-161.2762      18-161.2231      19-161.1899      20-161.2947
      21-161.2520      22-161.0625      23-160.4498      24-161.2766      25 -74.3407
      26 -74.4568      27 -74.4300      28 -74.4101      29 -74.4778      30 -74.4301
      31 -74.3672      32 -69.6718      33 -69.3307      34 -68.8699      35 -69.2363
      36 -69.5050      37 -69.5968      38 -69.3644      39 -68.9336      40 -69.4214
      41 -69.6866      42 -68.7034      43 -69.4329      44 -69.1035      45 -68.8539
      46 -69.6815      47 -69.1439      48 -69.6001      49 -69.4120      50 -68.9626
      51 -69.3260      52 -69.3776      53 -69.6680      54 -69.2880      55 -68.9379
      56 -69.0393      57 -69.5636      58 -68.8448      59 -69.3980      60 -68.9659
      61 -68.7437      62 -69.6719      63 -69.1943      64 -69.6999      65 -68.4152
      66 -67.9936      67 -68.8727      68 -69.4761      69 -68.4977      70 -69.3339
      71 -68.9895      72 -69.3617      73 -69.6545      74 -68.7971      75 -69.4302
      76 -69.0919      77 -68.8492      78 -69.5762      79 -69.1183      80 -69.6685
      81 -69.3972      82 -68.9627      83 -69.3347      84 -69.4112      85 -69.6733
      86 -68.9019      87 -68.9265      88 -69.1161      89 -69.0455      90 -68.8341
      91 -69.3781      92 -68.7463      93 -68.3175      94 -69.6648      95 -69.1018
      96 -81.2892      97 -81.3037      98 -81.3242      99 -81.1555     100 -81.8413
     101 -81.3182     102 -81.2957     103 -81.3300     104 -80.8122
```

The point-charge model gives +0.305 eV for the images. Beyond 7.61 Å the 46 far atoms' potentials differ from the model's by −0.026 V, with a scatter of 0.040 V. So E_corr = 0.305 − (−1)(−0.026) = +0.278 eV.

E_defect − E_perfect = −1425.4027 − (−1420.4327) = −4.970 eV.

With the second sampling of k the same atoms gave this.

```
   1 F= -.14253980E+04 E0= -.14253980E+04  d E =-.102563E-14  mag=    -1.0022
```

There the difference is −1425.3980 − (−1420.4321) = −4.966 eV. The error bar is √(0.004² + 0.040² + 0.002²), which is rounded to 0.04 eV.

Against the pure elements, with E_F = 0, E_f = −4.970 + (0.278) + (−11.032) − (−21.035) + (−1)(−0.006) = 5.32 ± 0.04 eV. It becomes 5.32 + (−3.58) − (−0.83) = 2.56 eV when O-rich and 5.32 + (−0.73) − (0.09) = 4.50 eV when O-poor.

#### The Br vacancy, on site Br7

##### Charge +1

VASP printed this energy after each step of the relaxation, in eV, and then these last iterations.

```
   1 F= -.14058966E+04 E0= -.14058966E+04  d E =-.106561E-14  mag=    -0.0000
   1 F= -.14063199E+04 E0= -.14063199E+04  d E =-.140632E+04  mag=     0.0000
   2 F= -.14063968E+04 E0= -.14063968E+04  d E =-.140640E+04  mag=     0.0000
   3 F= -.14064862E+04 E0= -.14064862E+04  d E =-.140649E+04  mag=     0.0000
   4 F= -.14065500E+04 E0= -.14065500E+04  d E =-.140655E+04  mag=     0.0000
   5 F= -.14065958E+04 E0= -.14065958E+04  d E =-.140660E+04  mag=     0.0000
   6 F= -.14066278E+04 E0= -.14066278E+04  d E =-.140663E+04  mag=     0.0000
   7 F= -.14066438E+04 E0= -.14066438E+04  d E =-.140664E+04  mag=     0.0000
   8 F= -.14066627E+04 E0= -.14066627E+04  d E =-.140666E+04  mag=     0.0000
   9 F= -.14066676E+04 E0= -.14066676E+04  d E =-.140667E+04  mag=     0.0000
  10 F= -.14066714E+04 E0= -.14066714E+04  d E =-.140667E+04  mag=     0.0000
  11 F= -.14066739E+04 E0= -.14066739E+04  d E =-.140667E+04  mag=     0.0000
  12 F= -.14066754E+04 E0= -.14066754E+04  d E =-.140668E+04  mag=     0.0000
  13 F= -.14066758E+04 E0= -.14066758E+04  d E =-.140668E+04  mag=     0.0000
  14 F= -.14066763E+04 E0= -.14066763E+04  d E =-.140668E+04  mag=     0.0000
  15 F= -.14066766E+04 E0= -.14066766E+04  d E =-.140668E+04  mag=    -0.0000
  16 F= -.14066772E+04 E0= -.14066772E+04  d E =-.140668E+04  mag=     0.0000
  17 F= -.14066774E+04 E0= -.14066774E+04  d E =-.140668E+04  mag=     0.0000
  18 F= -.14066779E+04 E0= -.14066779E+04  d E =-.140668E+04  mag=     0.0000
   1 F= -.14066781E+04 E0= -.14066781E+04  d E =-.839430E-14  mag=     0.0000

       N       E                     dE             d eps       ncg     rms          rms(c)
...
DAV:   5    -0.140667996597E+04   -0.52647E-02   -0.60325E-02  2272   0.595E-01    0.501E-01
DAV:   6    -0.140668003881E+04   -0.72838E-04   -0.74368E-03  3016   0.286E-01    0.341E-01
DAV:   7    -0.140667937683E+04    0.66198E-03   -0.23289E-03  1704   0.156E-01    0.224E-01
DAV:   8    -0.140667852741E+04    0.84942E-03   -0.19339E-03  2136   0.150E-01    0.944E-02
DAV:   9    -0.140667823362E+04    0.29379E-03   -0.10468E-03  1440   0.966E-02    0.642E-02
DAV:  10    -0.140667806546E+04    0.16816E-03   -0.35213E-04   920   0.819E-02
   1 F= -.14066781E+04 E0= -.14066781E+04  d E =-.839430E-14  mag=     0.0000

  free  energy   TOTEN  =     -1406.67806546 eV
  energy  without entropy=    -1406.67806546  energy(sigma->0) =    -1406.67806546
```

At this charge every ion could keep its nominal one. It started from the perfect crystal's positions, slightly shaken. In 20 steps F fell by 0.78 eV, E0 ended at −1406.6781 eV, and the largest force ended at 0.049 eV/Å. The cell's moment is 0.00 μB, against 0.00 without the defect. The relaxation and the second sampling of k took 216 min of wall time on 16 CPU cores.

Its atoms are O 1 to 8, Al 9 to 16, Cr 17 to 24, Ga 25 to 32, Br 33 to 95 and Ag 96 to 103. These are the relaxed atoms nearest to the defect, and any others that moved far, with the moments that VASP found in their spheres.

| Atom | From the defect (Å) | Offset x, y, z (Å) | Moved (Å) | Moment (μB) |
|---|---|---|---|---|
| Cr18 | 2.69 | −2.44 1.10 −0.25 | 0.22 | −2.82 |
| O1 | 3.09 | −2.24 0.45 −2.07 | 0.17 | 0.00 |
| Br47 | 3.40 | −3.15 −1.26 0.22 | 0.24 | 0.03 |
| Br36 | 3.49 | −2.21 1.63 2.14 | 0.03 | 0.03 |
| Br80 | 3.51 | −1.22 3.11 −1.08 | 0.14 | 0.03 |
| Br74 | 3.60 | 1.30 −2.93 1.64 | 0.11 | −0.03 |
| Br86 | 3.64 | 3.06 1.94 −0.38 | 0.13 | 0.04 |
| Br70 | 3.68 | 2.13 0.48 2.96 | 0.04 | 0.03 |
| Al9 | 3.71 | −2.78 −1.22 −2.14 | 0.13 | 0.00 |
| Br48 | 3.95 | −1.11 −2.70 −2.66 | 0.29 | 0.00 |
| Ag100 | 4.05 | 0.45 −0.95 −3.91 | 1.54 | 0.00 |
| Ga28 | 4.11 | −1.81 1.94 −3.14 | 0.08 | −0.01 |
| Br93 | 4.16 | 0.89 3.65 1.78 | 0.04 | 0.03 |
| Cr23 | 4.57 | 3.14 2.63 2.03 | 0.04 | −2.80 |

VASP's levels round the last filled one were these, in eV.

```
 spin component 1
 k-point     1 :       0.2720   -0.2300    0.2920
  band No.  band energies     occupation
    403      -0.1292      1.00000
    404      -0.0970      1.00000
    405      -0.0770      1.00000
    406      -0.0522      1.00000
    407      -0.0384      1.00000
    408       0.0366      1.00000
    409       1.9976      0.00000
    410       2.0299      0.00000
    411       2.0840      0.00000
    412       2.1088      0.00000
    413       2.5978      0.00000
    414       2.6124      0.00000
 spin component 2
 k-point     1 :       0.2720   -0.2300    0.2920
  band No.  band energies     occupation
    403      -0.1473      1.00000
    404      -0.1186      1.00000
    405      -0.0984      1.00000
    406      -0.0745      1.00000
    407      -0.0487      1.00000
    408      -0.0135      1.00000
    409       0.8788      0.00000
    410       1.8229      0.00000
    411       1.9407      0.00000
    412       2.0596      0.00000
    413       2.0894      0.00000
    414       2.3260      0.00000
```

The mean potential at the atoms differs from the perfect cell's so that +0.069 eV is added to each, and the perfect cell's highest filled level, −0.016 eV, is taken away. The shares are from VASP's projections on the atoms.

| Spin | Band | Level (eV) | Filling | Atoms spanned | Largest shares |
|---|---|---|---|---|---|
| up | 408 | 0.12 | 1.00 | 7 | Ag102 26%, Ag98 20%, Br90 12% |
| up | 409 | 2.08 | 0.00 | 2 | Cr17 70%, Br85 8%, Br42 8% |
| down | 408 | 0.07 | 1.00 | 8.7 | Ag102 24%, Ag98 18%, Br90 9% |
| down | 409 | 0.96 | 0.00 | 1.8 | Cr18 72%, Br55 15%, Br80 4% |
| down | 410 | 1.91 | 0.00 | 2.5 | Cr19 61%, Cr18 10%, Br38 6% |

VASP's potentials at the atoms were these, in eV.

```
       1 -79.1106       2 -78.5398       3 -78.4171       4 -78.6200       5 -78.4292
       6 -78.4300       7 -78.3905       8 -78.4243       9 -83.0866      10 -82.6138
      11 -82.5231      12 -82.6582      13 -82.5572      14 -82.5864      15 -82.5232
      16 -82.5420      17-161.2055      18-161.8188      19-161.4289      20-161.1486
      21-161.1785      22-161.1661      23-161.1608      24-161.1270      25 -74.4053
      26 -74.2901      27 -74.5677      28 -74.7864      29 -74.3088      30 -74.2991
      31 -74.3128      32 -74.3101      33 -69.5419      34 -69.3786      35 -68.9066
      36 -69.6337      37 -69.2891      38 -69.6922      39 -69.2002      40 -68.8236
      41 -69.3374      42 -69.6058      43 -68.7308      44 -69.5702      45 -69.0662
      46 -68.7330      47 -70.1963      48 -69.6961      49 -69.5386      50 -69.3092
      51 -69.5129      52 -69.2181      53 -69.3425      54 -69.5475      55 -70.0688
      56 -69.1863      57 -69.3338      58 -69.6882      59 -68.6725      60 -69.2570
      61 -69.0880      62 -68.9374      63 -69.5274      64 -68.9950      65 -69.5304
      66 -69.3035      67 -68.8328      68 -69.1907      69 -69.2947      70 -69.5631
      71 -69.1941      72 -68.8741      73 -69.3499      74 -69.6012      75 -69.1635
      76 -69.0458      77 -68.7529      78 -69.5201      79 -69.0348      80 -70.1347
      81 -69.5310      82 -68.8601      83 -69.2003      84 -69.8530      85 -69.7086
      86 -69.2117      87 -68.8453      88 -69.3063      89 -69.5282      90 -68.6567
      91 -69.2999      92 -69.0128      93 -68.7334      94 -69.5168      95 -68.9874
      96 -81.2592      97 -81.1879      98 -81.1436      99 -81.2533     100 -81.6852
     101 -81.2598     102 -81.1331     103 -81.1823
```

The point-charge model gives +0.305 eV for the images. Beyond 7.61 Å the 37 far atoms' potentials differ from the model's by +0.102 V, with a scatter of 0.070 V. So E_corr = 0.305 − (+1)(0.102) = +0.203 eV.

E_defect − E_perfect = −1406.6781 − (−1420.4327) = 13.755 eV.

With the second sampling of k the same atoms gave this.

```
   1 F= -.14066765E+04 E0= -.14066765E+04  d E =-.970370E-38  mag=     0.0000
```

There the difference is −1406.6765 − (−1420.4321) = 13.756 eV. The error bar is √(0.001² + 0.070² + 0.001²), which is rounded to 0.07 eV.

Against the pure elements, with E_F = 0, E_f = 13.755 + (0.203) + (−13.063) + (+1)(−0.006) = 0.89 ± 0.07 eV. It becomes 0.89 + (0.09) = 0.98 eV when O-rich and 0.89 + (−0.85) = 0.04 eV when O-poor.

##### Charge 0

VASP printed this energy after each step of the relaxation, in eV, and then these last iterations.

```
   1 F= -.14054070E+04 E0= -.14054070E+04  d E =-.284511E-32  mag=    -1.0007
   1 F= -.14057246E+04 E0= -.14057246E+04  d E =-.140572E+04  mag=    -0.9983
   2 F= -.14058201E+04 E0= -.14058201E+04  d E =-.140582E+04  mag=    -0.9999
   3 F= -.14058346E+04 E0= -.14058346E+04  d E =-.140583E+04  mag=    -0.9999
   4 F= -.14058473E+04 E0= -.14058473E+04  d E =-.140585E+04  mag=    -1.0005
   5 F= -.14058524E+04 E0= -.14058524E+04  d E =-.140585E+04  mag=    -1.0000
   6 F= -.14058558E+04 E0= -.14058558E+04  d E =-.140586E+04  mag=    -0.9994
   7 F= -.14058561E+04 E0= -.14058561E+04  d E =-.140586E+04  mag=    -1.0001
   8 F= -.14058591E+04 E0= -.14058591E+04  d E =-.140586E+04  mag=    -0.9998
   1 F= -.14058599E+04 E0= -.14058599E+04  d E =-.589220E-18  mag=    -1.0000

       N       E                     dE             d eps       ncg     rms          rms(c)
...
DAV:   4    -0.140585445375E+04    0.47959E-01   -0.22812E-01  2272   0.159E+00    0.394E-01
DAV:   5    -0.140586140713E+04   -0.69534E-02   -0.67675E-02  2360   0.662E-01    0.496E-01
DAV:   6    -0.140586138843E+04    0.18696E-04   -0.79069E-03  2968   0.295E-01    0.342E-01
DAV:   7    -0.140586068013E+04    0.70831E-03   -0.22991E-03  1800   0.168E-01    0.262E-01
DAV:   8    -0.140586007531E+04    0.60482E-03   -0.22147E-03  1984   0.168E-01    0.108E-01
DAV:   9    -0.140585986966E+04    0.20565E-03   -0.89245E-04  1264   0.114E-01
   1 F= -.14058599E+04 E0= -.14058599E+04  d E =-.589220E-18  mag=    -1.0000

  free  energy   TOTEN  =     -1405.85986966 eV
  energy  without entropy=    -1405.85986966  energy(sigma->0) =    -1405.85986966
```

It has 1 electron more than the nominal charges would give. It started from PET-MAD's structure, with the bonds round one or two ions bent to hold the extra charge, slightly shaken. In 10 steps F fell by 0.45 eV, E0 ended at −1405.8599 eV, and the largest force ended at 0.044 eV/Å. The cell's moment is −1.00 μB, against 0.00 without the defect. The relaxation and the second sampling of k took 129 min of wall time on 16 CPU cores.

Its atoms are O 1 to 8, Al 9 to 16, Cr 17 to 24, Ga 25 to 32, Br 33 to 95 and Ag 96 to 103. These are the relaxed atoms nearest to the defect, and any others that moved far, with the moments that VASP found in their spheres.

| Atom | From the defect (Å) | Offset x, y, z (Å) | Moved (Å) | Moment (μB) |
|---|---|---|---|---|
| Cr18 | 2.56 | −2.31 1.07 −0.23 | 0.10 | −3.44 |
| O1 | 3.10 | −2.20 0.42 −2.15 | 0.20 | 0.00 |
| Br47 | 3.46 | −3.17 −1.37 0.16 | 0.20 | 0.01 |
| Br80 | 3.51 | −1.04 3.13 −1.20 | 0.23 | 0.01 |
| Br36 | 3.57 | −2.26 1.68 2.20 | 0.09 | 0.04 |
| Br74 | 3.61 | 1.29 −2.95 1.64 | 0.10 | −0.03 |
| Br70 | 3.66 | 2.12 0.48 2.94 | 0.04 | 0.03 |
| Br86 | 3.67 | 3.07 1.97 −0.40 | 0.10 | 0.04 |
| Al9 | 3.73 | −2.80 −1.20 −2.15 | 0.12 | 0.00 |
| Ag100 | 4.02 | 0.38 −0.95 −3.89 | 1.53 | 0.00 |
| Br48 | 4.10 | −1.19 −2.76 −2.79 | 0.19 | 0.00 |
| Ga28 | 4.10 | −1.79 1.94 −3.14 | 0.10 | 0.00 |
| Br93 | 4.15 | 0.90 3.65 1.76 | 0.02 | 0.03 |
| Br78 | 4.56 | 4.35 −1.36 0.07 | 0.05 | 0.03 |

VASP's levels round the last filled one were these, in eV.

```
 spin component 1
 k-point     1 :       0.2720   -0.2300    0.2920
  band No.  band energies     occupation
    403      -0.1724      1.00000
    404      -0.1566      1.00000
    405      -0.1410      1.00000
    406      -0.1102      1.00000
    407      -0.0879      1.00000
    408      -0.0485      1.00000
    409       1.9029      0.00000
    410       1.9403      0.00000
    411       1.9799      0.00000
    412       2.0005      0.00000
    413       2.4850      0.00000
    414       2.5336      0.00000
 spin component 2
 k-point     1 :       0.2720   -0.2300    0.2920
  band No.  band energies     occupation
    404      -0.1304      1.00000
    405      -0.0701      1.00000
    406      -0.0487      1.00000
    407      -0.0214      1.00000
    408       0.1603      1.00000
    409       0.8981      1.00000
    410       1.9823      0.00000
    411       2.0370      0.00000
    412       2.1175      0.00000
    413       2.5618      0.00000
    414       2.5956      0.00000
    415       2.7127      0.00000
```

The mean potential at the atoms differs from the perfect cell's so that +0.028 eV is added to each, and the perfect cell's highest filled level, −0.016 eV, is taken away. The shares are from VASP's projections on the atoms.

| Spin | Band | Level (eV) | Filling | Atoms spanned | Largest shares |
|---|---|---|---|---|---|
| up | 408 | 0.00 | 1.00 | 5.5 | Ag99 35%, Br62 21%, Br61 8% |
| up | 409 | 1.95 | 0.00 | 2.1 | Cr17 68%, Br42 8%, Br85 7% |
| down | 408 | 0.20 | 1.00 | 2.3 | Cr18 64%, Br55 15%, Br43 4% |
| down | 409 | 0.94 | 1.00 | 2 | Cr18 68%, Br55 19%, Br80 4% |
| down | 410 | 2.03 | 0.00 | 2.1 | Cr23 67%, Br70 7%, Br89 7% |

E_defect − E_perfect = −1405.8599 − (−1420.4327) = 14.573 eV.

With the second sampling of k the same atoms gave this.

```
   1 F= -.14058588E+04 E0= -.14058588E+04  d E =-.138991E-12  mag=    -1.0001
```

There the difference is −1405.8588 − (−1420.4321) = 14.573 eV. The error bar is √(0.000² + 0.001²), which is rounded to 0.01 eV.

Against the pure elements, with E_F = 0, E_f = 14.573 + (−13.063) = 1.51 ± 0.01 eV. It becomes 1.51 + (0.09) = 1.60 eV when O-rich and 1.51 + (−0.85) = 0.66 eV when O-poor.

##### Charge −1

VASP printed this energy after each step of the relaxation, in eV, and then these last iterations.

```
   1 F= -.14032247E+04 E0= -.14032178E+04  d E =-.136257E-01  mag=    -0.9765
   1 F= -.14032265E+04 E0= -.14032198E+04  d E =-.134349E-01  mag=    -0.9694
   1 F= -.14036906E+04 E0= -.14036849E+04  d E =-.140369E+04  mag=    -1.2152
   2 F= -.14037200E+04 E0= -.14037149E+04  d E =-.140372E+04  mag=    -1.3526
   3 F= -.14038688E+04 E0= -.14038636E+04  d E =-.140387E+04  mag=    -1.2884
   4 F= -.14038834E+04 E0= -.14038780E+04  d E =-.140388E+04  mag=    -1.2389
   5 F= -.14039154E+04 E0= -.14039100E+04  d E =-.140392E+04  mag=    -1.2382
   6 F= -.14039708E+04 E0= -.14039656E+04  d E =-.140397E+04  mag=    -1.3132
   7 F= -.14040310E+04 E0= -.14040260E+04  d E =-.140403E+04  mag=    -1.3641
   8 F= -.14039188E+04 E0= -.14039141E+04  d E =-.140392E+04  mag=    -1.4489
   9 F= -.14036059E+04 E0= -.14036019E+04  d E =-.140361E+04  mag=    -1.5913
  10 F= -.14040070E+04 E0= -.14040036E+04  d E =-.140401E+04  mag=    -1.6956
  11 F= -.14039946E+04 E0= -.14039917E+04  d E =-.140399E+04  mag=    -1.7573
  12 F= -.14040625E+04 E0= -.14040624E+04  d E =-.140406E+04  mag=    -1.9971
  13 F= -.14041445E+04 E0= -.14041445E+04  d E =-.140414E+04  mag=    -2.0000
  14 F= -.14041665E+04 E0= -.14041665E+04  d E =-.140417E+04  mag=    -2.0000
  15 F= -.14041792E+04 E0= -.14041792E+04  d E =-.140418E+04  mag=    -2.0000
  16 F= -.14041806E+04 E0= -.14041806E+04  d E =-.140418E+04  mag=    -2.0000
  17 F= -.14041934E+04 E0= -.14041934E+04  d E =-.140419E+04  mag=    -2.0000
  18 F= -.14041927E+04 E0= -.14041927E+04  d E =-.140419E+04  mag=    -2.0000
  19 F= -.14041981E+04 E0= -.14041981E+04  d E =-.140420E+04  mag=    -2.0000
  20 F= -.14041933E+04 E0= -.14041933E+04  d E =-.140419E+04  mag=    -2.0000
  21 F= -.14041999E+04 E0= -.14041999E+04  d E =-.140420E+04  mag=    -2.0000
  22 F= -.14041981E+04 E0= -.14041981E+04  d E =-.140420E+04  mag=    -2.0000
  23 F= -.14042064E+04 E0= -.14042064E+04  d E =-.140421E+04  mag=    -2.0000
  24 F= -.14042043E+04 E0= -.14042043E+04  d E =-.140420E+04  mag=    -2.0000
  25 F= -.14042076E+04 E0= -.14042076E+04  d E =-.140421E+04  mag=    -2.0000
  26 F= -.14040250E+04 E0= -.14040250E+04  d E =-.140402E+04  mag=    -2.0000
  27 F= -.14042050E+04 E0= -.14042050E+04  d E =-.140421E+04  mag=    -2.0000
  28 F= -.14042060E+04 E0= -.14042060E+04  d E =-.140421E+04  mag=    -2.0000
  29 F= -.14042055E+04 E0= -.14042055E+04  d E =-.140421E+04  mag=    -2.0000
  30 F= -.14041980E+04 E0= -.14041980E+04  d E =-.140420E+04  mag=    -2.0000
   1 F= -.14041996E+04 E0= -.14041996E+04  d E =-.301492E-19  mag=    -2.0000

       N       E                     dE             d eps       ncg     rms          rms(c)
DAV:   1    -0.140419960962E+04   -0.14042E+04   -0.13869E-04  1005   0.310E-02    0.259E-02
DAV:   2    -0.140419961640E+04   -0.67812E-05   -0.44842E-05   960   0.283E-02    0.204E-02
DAV:   3    -0.140419961788E+04   -0.14745E-05   -0.20841E-05   960   0.170E-02
   1 F= -.14041996E+04 E0= -.14041996E+04  d E =-.301492E-19  mag=    -2.0000

  free  energy   TOTEN  =     -1404.19961788 eV
  energy  without entropy=    -1404.19961788  energy(sigma->0) =    -1404.19961788
```

It has 2 electrons more than the nominal charges would give. It started from the perfect crystal's positions, with the bonds round one or two ions bent to hold the extra charge, slightly shaken. In 33 steps F fell by 0.97 eV, E0 ended at −1404.1996 eV, and the largest force ended at 0.210 eV/Å. The cell's moment is −2.00 μB, against 0.00 without the defect. The last 32 of those steps, a run of their own, and the second sampling of k took 139 min of wall time on 60 CPU cores.

Its atoms are O 1 to 8, Al 9 to 16, Cr 17 to 24, Ga 25 to 32, Br 33 to 95 and Ag 96 to 103. These are the relaxed atoms nearest to the defect, and any others that moved far, with the moments that VASP found in their spheres.

| Atom | From the defect (Å) | Offset x, y, z (Å) | Moved (Å) | Moment (μB) |
|---|---|---|---|---|
| Cr18 | 2.57 | −2.31 1.10 −0.23 | 0.13 | −3.44 |
| O1 | 3.11 | −2.21 0.46 −2.15 | 0.18 | 0.00 |
| Br47 | 3.42 | −3.13 −1.35 0.17 | 0.22 | 0.01 |
| Br80 | 3.53 | −1.03 3.15 −1.20 | 0.22 | 0.01 |
| Br74 | 3.57 | 1.23 −2.90 1.68 | 0.19 | −0.03 |
| Br36 | 3.59 | −2.28 1.69 2.20 | 0.11 | 0.04 |
| Br86 | 3.61 | 3.03 1.88 −0.51 | 0.21 | 0.04 |
| Al9 | 3.70 | −2.77 −1.18 −2.15 | 0.13 | 0.00 |
| Br70 | 3.76 | 1.88 0.29 3.24 | 0.46 | −0.02 |
| Ag100 | 3.91 | 0.50 −0.91 −3.77 | 1.40 | 0.00 |
| Br48 | 4.04 | −1.15 −2.72 −2.77 | 0.18 | 0.00 |
| Ga28 | 4.10 | −1.77 1.97 −3.13 | 0.11 | −0.01 |
| Br93 | 4.19 | 0.83 3.73 1.71 | 0.13 | 0.02 |
| Cr23 | 4.46 | 3.08 2.59 1.93 | 0.14 | −3.45 |
| Br89 | 7.05 | 4.51 5.13 1.74 | 0.33 | −0.02 |

VASP's levels round the last filled one were these, in eV.

```
 spin component 1
 k-point     1 :       0.2720   -0.2300    0.2920
  band No.  band energies     occupation
    403      -0.1729      1.00000
    404      -0.1337      1.00000
    405      -0.1013      1.00000
    406      -0.0092      1.00000
    407       0.0698      1.00000
    408       0.1749      1.00000
    409       1.8228      0.00000
    410       1.8540      0.00000
    411       1.9171      0.00000
    412       1.9315      0.00000
    413       2.3740      0.00000
    414       2.4334      0.00000
 spin component 2
 k-point     1 :       0.2720   -0.2300    0.2920
  band No.  band energies     occupation
    405       0.0962      1.00000
    406       0.3473      1.00000
    407       0.4202      1.00000
    408       0.7372      1.00000
    409       0.8213      1.00000
    410       1.4660      1.00000
    411       2.0845      0.00000
    412       2.1266      0.00000
    413       2.6882      0.00000
    414       2.7584      0.00000
    415       3.2790      0.00000
    416       3.3548      0.00000
```

The mean potential at the atoms differs from the perfect cell's so that −0.017 eV is added to each, and the perfect cell's highest filled level, −0.016 eV, is taken away. The shares are from VASP's projections on the atoms.

| Spin | Band | Level (eV) | Filling | Atoms spanned | Largest shares |
|---|---|---|---|---|---|
| up | 408 | 0.17 | 1.00 | 3.3 | Ag103 45%, Br93 29%, Br92 13% |
| up | 409 | 1.82 | 0.00 | 2 | Cr17 69%, Br85 8%, Br42 7% |
| up | 410 | 1.85 | 0.00 | 2.2 | Cr21 66%, Br54 7%, Br74 7% |
| up | 411 | 1.92 | 0.00 | 3.4 | Cr20 49%, Cr24 22%, Br63 6% |
| up | 412 | 1.93 | 0.00 | 4 | Cr24 46%, Cr20 18%, Cr21 6% |
| down | 406 | 0.35 | 1.00 | 4.4 | Ag103 29%, Cr23 28%, Br93 23% |
| down | 407 | 0.42 | 1.00 | 1.6 | Cr23 79%, Br86 13% |
| down | 408 | 0.74 | 1.00 | 2.1 | Cr23 67%, Br93 18%, Br68 5% |
| down | 409 | 0.82 | 1.00 | 2.1 | Cr18 66%, Br55 19%, Br80 4% |
| down | 410 | 1.47 | 1.00 | 1.7 | Cr23 76%, Br89 9%, Br70 8% |
| down | 411 | 2.08 | 0.00 | 2.1 | Cr19 67%, Br38 7%, Br58 7% |

VASP's potentials at the atoms were these, in eV.

```
       1 -78.3773       2 -78.7304       3 -78.6149       4 -78.3935       5 -78.3923
       6 -78.6116       7 -78.5955       8 -77.7437       9 -82.7298      10 -82.8133
      11 -82.7239      12 -82.5748      13 -82.6100      14 -82.7789      15 -82.7050
      16 -82.0884      17-161.4024      18-158.7714      19-161.0759      20-161.3359
      21-161.3549      22-161.0385      23-158.0533      24-161.3107      25 -74.3558
      26 -74.4691      27 -74.7299      28 -74.4006      29 -73.9106      30 -74.5283
      31 -74.5271      32 -74.3861      33 -69.7086      34 -69.3293      35 -68.9157
      36 -68.9672      37 -69.4078      38 -69.6085      39 -69.4352      40 -68.9925
      41 -69.5330      42 -69.7779      43 -68.6417      44 -69.5128      45 -69.2750
      46 -68.9244      47 -69.5320      48 -69.5900      49 -69.5854      50 -69.5205
      51 -69.5889      52 -69.4388      53 -69.4118      54 -69.7556      55 -68.6357
      56 -68.9696      57 -69.2822      58 -69.5470      59 -68.8761      60 -69.4838
      61 -69.0722      62 -68.6367      63 -69.6872      64 -69.1869      65 -69.7598
      66 -69.0643      67 -68.5985      68 -68.7221      69 -69.5037      70 -68.7698
      71 -69.3948      72 -69.0950      73 -69.4534      74 -69.7991      75 -69.3288
      76 -69.1832      77 -68.9891      78 -69.5385      79 -69.0721      80 -69.4699
      81 -69.6775      82 -69.0491      83 -69.4197      84 -69.6450      85 -69.8542
      86 -68.8118      87 -68.9746      88 -69.1128      89 -68.6124      90 -68.8718
      91 -69.4210      92 -68.7439      93 -68.0984      94 -69.6703      95 -69.1559
      96 -81.2770      97 -81.3968      98 -81.3302      99 -81.1377     100 -81.6896
     101 -81.4743     102 -81.3751     103 -80.9460
```

The point-charge model gives +0.305 eV for the images. Beyond 7.61 Å the 38 far atoms' potentials differ from the model's by −0.010 V, with a scatter of 0.147 V. So E_corr = 0.305 − (−1)(−0.010) = +0.295 eV.

E_defect − E_perfect = −1404.1996 − (−1420.4327) = 16.233 eV.

With the second sampling of k the same atoms gave this.

```
   1 F= -.14041998E+04 E0= -.14041998E+04  d E =-.134294E-19  mag=    -2.0000
```

There the difference is −1404.1998 − (−1420.4321) = 16.232 eV. The error bar is √(0.001² + 0.147² + 0.014²), which is rounded to 0.15 eV.

Against the pure elements, with E_F = 0, E_f = 16.233 + (0.295) + (−13.063) + (−1)(−0.006) = 3.47 ± 0.15 eV. It becomes 3.47 + (0.09) = 3.56 eV when O-rich and 3.47 + (−0.85) = 2.62 eV when O-poor.

##### Its transition levels

Its lowest states cross where E_F = (1.51 − (0.89))/1 = 0.62 eV, from +1 to 0 and E_F = (3.47 − (1.51))/1 = 1.96 eV, from 0 to −1.

#### The Br interstitial, from void 8

##### Charge +1

VASP printed this energy after each step of the relaxation, in eV, and then these last iterations.

```
   1 F= -.14304080E+04 E0= -.14304077E+04  d E =-.688653E-03  mag=     1.9958
   1 F= -.14315349E+04 E0= -.14315338E+04  d E =-.143153E+04  mag=     1.9936
   2 F= -.14316811E+04 E0= -.14316786E+04  d E =-.143168E+04  mag=     1.9496
   3 F= -.14318397E+04 E0= -.14318388E+04  d E =-.143184E+04  mag=     2.0036
   4 F= -.14319009E+04 E0= -.14318996E+04  d E =-.143190E+04  mag=     1.9962
   5 F= -.14319399E+04 E0= -.14319381E+04  d E =-.143194E+04  mag=     1.9957
   6 F= -.14319853E+04 E0= -.14319833E+04  d E =-.143199E+04  mag=     1.9851
   7 F= -.14320596E+04 E0= -.14320569E+04  d E =-.143206E+04  mag=     1.9605
   8 F= -.14321399E+04 E0= -.14321380E+04  d E =-.143214E+04  mag=     1.9874
   9 F= -.14322567E+04 E0= -.14322551E+04  d E =-.143226E+04  mag=     1.9997
  10 F= -.14324043E+04 E0= -.14324016E+04  d E =-.143240E+04  mag=     1.9988
  11 F= -.14322295E+04 E0= -.14322265E+04  d E =-.143223E+04  mag=     1.9997
  12 F= -.14324983E+04 E0= -.14324944E+04  d E =-.143250E+04  mag=     1.9996
  13 F= -.14325471E+04 E0= -.14325431E+04  d E =-.143255E+04  mag=     2.0007
  14 F= -.14325662E+04 E0= -.14325625E+04  d E =-.143257E+04  mag=     1.9997
  15 F= -.14325760E+04 E0= -.14325725E+04  d E =-.143258E+04  mag=     1.9997
  16 F= -.14325865E+04 E0= -.14325833E+04  d E =-.143259E+04  mag=     1.9999
  17 F= -.14325967E+04 E0= -.14325939E+04  d E =-.143260E+04  mag=     1.9994
  18 F= -.14326070E+04 E0= -.14326052E+04  d E =-.143261E+04  mag=     2.0003
  19 F= -.14326272E+04 E0= -.14326270E+04  d E =-.143263E+04  mag=     2.0006
  20 F= -.14326297E+04 E0= -.14326297E+04  d E =-.143263E+04  mag=     1.9990
  21 F= -.14326617E+04 E0= -.14326617E+04  d E =-.143266E+04  mag=     2.0002
  22 F= -.14326732E+04 E0= -.14326732E+04  d E =-.143267E+04  mag=     1.9996
  23 F= -.14326866E+04 E0= -.14326866E+04  d E =-.143269E+04  mag=     2.0001
  24 F= -.14326991E+04 E0= -.14326991E+04  d E =-.143270E+04  mag=     1.9997
  25 F= -.14327089E+04 E0= -.14327089E+04  d E =-.143271E+04  mag=     1.9996
  26 F= -.14327154E+04 E0= -.14327154E+04  d E =-.143272E+04  mag=     1.9994
  27 F= -.14327244E+04 E0= -.14327244E+04  d E =-.143272E+04  mag=     1.9998
  28 F= -.14327283E+04 E0= -.14327283E+04  d E =-.143273E+04  mag=     1.9999
  29 F= -.14327312E+04 E0= -.14327312E+04  d E =-.143273E+04  mag=     1.9999
   1 F= -.14327328E+04 E0= -.14327328E+04  d E =-.712687E-09  mag=     2.0000
   1 F= -.14327257E+04 E0= -.14327257E+04  d E =-.315909E-08  mag=     2.0001
   1 F= -.14327339E+04 E0= -.14327339E+04  d E =-.459491E-09  mag=     2.0000

       N       E                     dE             d eps       ncg     rms          rms(c)
...
DAV:   9    -0.143273646833E+04    0.34848E-02   -0.16629E-02  2768   0.432E-01    0.300E-01
DAV:  10    -0.143273526499E+04    0.12033E-02   -0.70345E-03  2760   0.225E-01    0.233E-01
DAV:  11    -0.143273481263E+04    0.45236E-03   -0.18305E-03  1872   0.152E-01    0.153E-01
DAV:  12    -0.143273409063E+04    0.72201E-03   -0.16058E-03  1696   0.174E-01    0.998E-02
DAV:  13    -0.143273392913E+04    0.16150E-03   -0.28723E-03  2248   0.146E-01    0.897E-02
DAV:  14    -0.143273394216E+04   -0.13035E-04   -0.77098E-04  1224   0.772E-02
   1 F= -.14327339E+04 E0= -.14327339E+04  d E =-.459491E-09  mag=     2.0000

  free  energy   TOTEN  =     -1432.73394216 eV
  energy  without entropy=    -1432.73394216  energy(sigma->0) =    -1432.73394216
```

It started from PET-MAD's structure, with the bonds round one or two ions bent to hold the extra charge, slightly shaken. In 33 steps F fell by 2.33 eV, E0 ended at −1432.7339 eV, and the largest force ended at 0.059 eV/Å. The cell's moment is 2.00 μB, against 0.00 without the defect. The relaxation and the second sampling of k took 301 min of wall time on 16 CPU cores.

Its atoms are O 1 to 8, Al 9 to 16, Cr 17 to 24, Ga 25 to 32, Br 33 to 97 and Ag 98 to 105. These are the relaxed atoms nearest to the defect, and any others that moved far, with the moments that VASP found in their spheres.

| Atom | From the defect (Å) | Offset x, y, z (Å) | Moved (Å) | Moment (μB) |
|---|---|---|---|---|
| Br97 (the defect's) | 0.00 | 0.00 0.00 0.00 |  | 0.70 |
| Br77 | 3.07 | −1.51 −1.01 −2.47 | 0.14 | 0.16 |
| Br64 | 3.17 | 1.60 0.88 2.60 | 0.11 | 0.13 |
| Br66 | 3.28 | −0.17 3.06 −1.18 | 0.29 | 0.11 |
| Br53 | 3.38 | 0.23 −3.10 1.31 | 0.22 | 0.09 |
| Br60 | 3.45 | −1.99 1.90 2.09 | 0.18 | 0.01 |
| Br73 | 3.47 | 2.09 −2.02 −1.89 | 0.15 | 0.01 |
| Ga29 | 3.76 | 1.89 2.46 −2.12 | 0.12 | −0.01 |
| Ga32 | 3.90 | −1.83 −2.57 2.29 | 0.08 | −0.01 |
| Br67 | 3.95 | 3.54 1.55 −0.86 | 0.19 | 0.00 |
| Al14 | 3.96 | 0.22 −2.41 −3.14 | 0.14 | 0.00 |
| Br88 | 4.01 | −3.49 −1.68 1.05 | 0.10 | 0.00 |
| Al11 | 4.02 | −0.09 2.29 3.31 | 0.14 | 0.00 |
| Br35 | 4.32 | −3.93 1.57 −0.90 | 0.06 | 0.00 |

VASP's levels round the last filled one were these, in eV.

```
 spin component 1
 k-point     1 :       0.2720   -0.2300    0.2920
  band No.  band energies     occupation
    411      -0.0476      1.00000
    412      -0.0351      1.00000
    413      -0.0154      1.00000
    414      -0.0061      1.00000
    415       0.0163      1.00000
    416       0.0541      1.00000
    417       2.0781      0.00000
    418       2.1085      0.00000
    419       2.1576      0.00000
    420       2.1871      0.00000
    421       2.6862      0.00000
    422       2.7023      0.00000
 spin component 2
 k-point     1 :       0.2720   -0.2300    0.2920
  band No.  band energies     occupation
    409      -0.0728      1.00000
    410      -0.0656      1.00000
    411      -0.0477      1.00000
    412      -0.0128      1.00000
    413       0.0441      1.00000
    414       0.0619      1.00000
    415       0.2270      0.00000
    416       0.6930      0.00000
    417       2.0445      0.00000
    418       2.0804      0.00000
    419       2.1384      0.00000
    420       2.1684      0.00000
```

The mean potential at the atoms differs from the perfect cell's so that −0.043 eV is added to each, and the perfect cell's highest filled level, −0.016 eV, is taken away. The shares are from VASP's projections on the atoms.

| Spin | Band | Level (eV) | Filling | Atoms spanned | Largest shares |
|---|---|---|---|---|---|
| up | 416 | 0.03 | 1.00 | 9.2 | Ag104 21%, Br91 16%, Ag103 11% |
| up | 417 | 2.05 | 0.00 | 2.8 | Cr21 57%, Cr20 14%, Br54 6% |
| down | 414 | 0.03 | 1.00 | 7 | Ag101 29%, Br62 15%, Ag102 14% |
| down | 415 | 0.20 | 0.00 | 6 | Br97 34%, Br66 13%, Ag105 11% |
| down | 416 | 0.67 | 0.00 | 3 | Br97 52%, Br77 19%, Br64 15% |

The orbital that holds the hole, or part of it, spans 6 atoms and lies near the valence band's edge, so the hole has gone to the band. From this start the defect doesn't localise that carrier, so this isn't counted as a charge state of its own. The carrier is taken as free, which leaves out any weaker binding.

##### Charge 0, from the atoms of charge −1

VASP printed this energy after each step of the relaxation, in eV, and then these last iterations.

```
   1 F= -.14324277E+04 E0= -.14324277E+04  d E =-.326109E-04  mag=    -0.9989
   1 F= -.14325703E+04 E0= -.14325703E+04  d E =-.143257E+04  mag=     0.9998
   2 F= -.14326173E+04 E0= -.14326173E+04  d E =-.143262E+04  mag=     0.9998
   3 F= -.14326384E+04 E0= -.14326384E+04  d E =-.143264E+04  mag=     1.0004
   4 F= -.14326501E+04 E0= -.14326501E+04  d E =-.143265E+04  mag=     0.9999
   5 F= -.14326606E+04 E0= -.14326606E+04  d E =-.143266E+04  mag=     0.9996
   6 F= -.14326674E+04 E0= -.14326674E+04  d E =-.143267E+04  mag=     1.0004
   7 F= -.14326748E+04 E0= -.14326748E+04  d E =-.143267E+04  mag=     1.0000
   8 F= -.14326826E+04 E0= -.14326826E+04  d E =-.143268E+04  mag=     0.9999
   9 F= -.14326910E+04 E0= -.14326910E+04  d E =-.143269E+04  mag=     0.9999
  10 F= -.14326968E+04 E0= -.14326968E+04  d E =-.143270E+04  mag=     1.0001
  11 F= -.14327076E+04 E0= -.14327076E+04  d E =-.143271E+04  mag=     0.9999
  12 F= -.14327184E+04 E0= -.14327184E+04  d E =-.143272E+04  mag=     1.0000
  13 F= -.14327301E+04 E0= -.14327301E+04  d E =-.143273E+04  mag=     1.0002
  14 F= -.14327392E+04 E0= -.14327392E+04  d E =-.143274E+04  mag=     1.0000
  15 F= -.14327420E+04 E0= -.14327420E+04  d E =-.143274E+04  mag=     1.0000
  16 F= -.14327521E+04 E0= -.14327521E+04  d E =-.143275E+04  mag=     1.0001
  17 F= -.14327578E+04 E0= -.14327578E+04  d E =-.143276E+04  mag=     1.0000
  18 F= -.14327626E+04 E0= -.14327626E+04  d E =-.143276E+04  mag=     1.0000
  19 F= -.14327648E+04 E0= -.14327648E+04  d E =-.143276E+04  mag=     1.0001
  20 F= -.14327656E+04 E0= -.14327656E+04  d E =-.143277E+04  mag=     1.0000
  21 F= -.14327685E+04 E0= -.14327685E+04  d E =-.143277E+04  mag=     1.0001
  22 F= -.14327696E+04 E0= -.14327696E+04  d E =-.143277E+04  mag=     0.9999
  23 F= -.14327703E+04 E0= -.14327703E+04  d E =-.143277E+04  mag=     0.9999
   1 F= -.14327721E+04 E0= -.14327721E+04  d E =-.171368E-20  mag=     1.0000
   1 F= -.14327388E+04 E0= -.14327388E+04  d E =-.903272E-23  mag=     1.0002
   1 F= -.14327716E+04 E0= -.14327716E+04  d E =-.850520E-20  mag=     1.0000

       N       E                     dE             d eps       ncg     rms          rms(c)
...
DAV:  10    -0.143278265891E+04    0.85174E-02   -0.45558E-02  2328   0.593E-01    0.623E-01
DAV:  11    -0.143277833081E+04    0.43281E-02   -0.22994E-02  2832   0.601E-01    0.409E-01
DAV:  12    -0.143277381749E+04    0.45133E-02   -0.13326E-02  2792   0.419E-01    0.241E-01
DAV:  13    -0.143277144431E+04    0.23732E-02   -0.10588E-02  2632   0.410E-01    0.172E-01
DAV:  14    -0.143277163639E+04   -0.19208E-03   -0.11679E-02  2496   0.258E-01    0.153E-01
DAV:  15    -0.143277164228E+04   -0.58930E-05   -0.15434E-03  1584   0.133E-01
   1 F= -.14327716E+04 E0= -.14327716E+04  d E =-.850520E-20  mag=     1.0000

  free  energy   TOTEN  =     -1432.77164228 eV
  energy  without entropy=    -1432.77164228  energy(sigma->0) =    -1432.77164228
```

It has 1 hole more than the nominal charges would give. It started from an earlier relaxed structure of charge −1, whose atoms had ended in other places. In 27 steps F fell by 0.34 eV, E0 ended at −1432.7716 eV, and the largest force ended at 0.043 eV/Å. The cell's moment is 1.00 μB, against 0.00 without the defect. The relaxation and the second sampling of k took 122 min of wall time on 16 CPU cores.

Its atoms are O 1 to 8, Al 9 to 16, Cr 17 to 24, Ga 25 to 32, Br 33 to 97 and Ag 98 to 105. These are the relaxed atoms nearest to the defect, and any others that moved far, with the moments that VASP found in their spheres.

| Atom | From the defect (Å) | Offset x, y, z (Å) | Moved (Å) | Moment (μB) |
|---|---|---|---|---|
| Br97 (the defect's) | 0.00 | 0.00 0.00 0.00 |  | 0.20 |
| Al14 | 2.44 | −1.46 1.37 −1.39 | 0.64 | 0.00 |
| Ag103 | 2.61 | 2.27 1.11 −0.65 | 0.71 | 0.23 |
| O6 | 3.01 | −2.54 −0.05 −1.62 | 0.10 | 0.00 |
| Br73 | 3.27 | 0.57 2.91 −1.39 | 1.46 | 0.20 |
| Br83 | 3.32 | −1.87 −2.65 0.72 | 0.67 | 0.06 |
| Br82 | 3.44 | 3.19 −1.01 0.79 | 0.55 | 0.05 |
| Br53 | 3.59 | −2.05 0.84 2.83 | 0.20 | 0.00 |
| Ga31 | 3.64 | −3.28 −1.44 −0.62 | 0.27 | 0.00 |
| Br84 | 3.78 | −0.49 −1.75 −3.32 | 0.27 | −0.04 |
| Br56 | 3.99 | 2.08 2.35 2.46 | 0.15 | 0.00 |
| Br44 | 4.03 | 0.72 −2.06 3.39 | 0.16 | 0.00 |
| Br77 | 4.13 | −2.92 2.89 −0.38 | 0.89 | 0.01 |
| Br74 | 4.41 | −1.48 1.64 −3.81 | 0.17 | −0.03 |
| Br78 | 4.43 | 2.88 0.36 −3.36 | 0.44 | −0.02 |
| Ga27 | 5.32 | 5.07 −1.53 −0.49 | 0.40 | 0.00 |
| Br54 | 5.39 | −3.91 −2.63 −2.62 | 0.31 | −0.02 |
| Ag99 | 5.49 | −5.11 1.53 −1.28 | 0.68 | 0.01 |
| Br70 | 6.20 | −1.03 5.56 −2.55 | 0.41 | 0.06 |
| Br80 | 6.33 | −3.31 −3.18 4.35 | 0.33 | 0.00 |
| Br51 | 7.23 | 6.78 −2.44 0.66 | 0.39 | 0.00 |

VASP's levels round the last filled one were these, in eV.

```
 spin component 1
 k-point     1 :       0.2720   -0.2300    0.2920
  band No.  band energies     occupation
    411      -0.0068      1.00000
    412       0.0243      1.00000
    413       0.0607      1.00000
    414       0.0675      1.00000
    415       0.0809      1.00000
    416       0.1709      1.00000
    417       2.1093      0.00000
    418       2.1409      0.00000
    419       2.1798      0.00000
    420       2.3562      0.00000
    421       2.6841      0.00000
    422       2.7181      0.00000
 spin component 2
 k-point     1 :       0.2720   -0.2300    0.2920
  band No.  band energies     occupation
    410      -0.0410      1.00000
    411      -0.0108      1.00000
    412       0.0126      1.00000
    413       0.0270      1.00000
    414       0.0418      1.00000
    415       0.1114      1.00000
    416       0.6723      0.00000
    417       2.0607      0.00000
    418       2.1005      0.00000
    419       2.1213      0.00000
    420       2.1505      0.00000
    421       2.6322      0.00000
```

The mean potential at the atoms differs from the perfect cell's so that −0.061 eV is added to each, and the perfect cell's highest filled level, −0.016 eV, is taken away. The shares are from VASP's projections on the atoms.

| Spin | Band | Level (eV) | Filling | Atoms spanned | Largest shares |
|---|---|---|---|---|---|
| up | 416 | 0.13 | 1.00 | 9.8 | Ag103 19%, Br73 16%, Br97 15% |
| up | 417 | 2.06 | 0.00 | 3.4 | Cr17 46%, Cr20 26%, Br86 5% |
| down | 415 | 0.07 | 1.00 | 4.8 | Ag98 39%, Br43 18%, Br80 9% |
| down | 416 | 0.63 | 0.00 | 4.9 | Ag103 31%, Br73 22%, Br97 22% |

E_defect − E_perfect = −1432.7716 − (−1420.4327) = −12.339 eV.

With the second sampling of k the same atoms gave this.

```
   1 F= -.14327727E+04 E0= -.14327727E+04  d E =-.189814E-21  mag=     1.0000
```

There the difference is −1432.7727 − (−1420.4321) = −12.341 eV. The error bar is √(0.002² + 0.002²), which is rounded to 0.01 eV.

Against the pure elements, with E_F = 0, E_f = −12.339 − (−13.063) = 0.72 ± 0.01 eV. It becomes 0.72 − (0.09) = 0.63 eV when O-rich and 0.72 − (−0.85) = 1.58 eV when O-poor.

Another start, from void 4, ended at nearly the same energy, in 136 min of wall time on 16 CPU cores.

```
1 F= -.14327702E+04 E0= -.14327702E+04  d E =-.999850E-21  mag=    -1.0000
```

##### Charge 0, another start

VASP printed this energy after each step of the relaxation, in eV, and then these last iterations.

```
   1 F= -.14311648E+04 E0= -.14311597E+04  d E =-.103330E-01  mag=     0.9990
   1 F= -.14316372E+04 E0= -.14316327E+04  d E =-.143164E+04  mag=     1.0000
   2 F= -.14317664E+04 E0= -.14317620E+04  d E =-.143177E+04  mag=     0.9982
   3 F= -.14318687E+04 E0= -.14318651E+04  d E =-.143187E+04  mag=     0.7028
   4 F= -.14320165E+04 E0= -.14320161E+04  d E =-.143202E+04  mag=     0.9717
   5 F= -.14320673E+04 E0= -.14320673E+04  d E =-.143207E+04  mag=     0.9771
   6 F= -.14322341E+04 E0= -.14322341E+04  d E =-.143223E+04  mag=     0.9992
   7 F= -.14323900E+04 E0= -.14323900E+04  d E =-.143239E+04  mag=     1.0009
   8 F= -.14324408E+04 E0= -.14324408E+04  d E =-.143244E+04  mag=     0.9961
   9 F= -.14324456E+04 E0= -.14324456E+04  d E =-.143245E+04  mag=     0.9993
  10 F= -.14324785E+04 E0= -.14324785E+04  d E =-.143248E+04  mag=     1.0013
  11 F= -.14324854E+04 E0= -.14324854E+04  d E =-.143249E+04  mag=     0.9989
  12 F= -.14324890E+04 E0= -.14324890E+04  d E =-.143249E+04  mag=     0.9998
  13 F= -.14324902E+04 E0= -.14324902E+04  d E =-.143249E+04  mag=     1.0004
  14 F= -.14324914E+04 E0= -.14324914E+04  d E =-.143249E+04  mag=     0.9999
  15 F= -.14324917E+04 E0= -.14324917E+04  d E =-.143249E+04  mag=     0.9983
  16 F= -.14324935E+04 E0= -.14324935E+04  d E =-.143249E+04  mag=     1.0008
  17 F= -.14324938E+04 E0= -.14324938E+04  d E =-.143249E+04  mag=     1.0007
   1 F= -.14324946E+04 E0= -.14324946E+04  d E =-.588774E-16  mag=     1.0000
   1 F= -.14322864E+04 E0= -.14322864E+04  d E =-.155684E-19  mag=    -1.0000
   1 F= -.14324900E+04 E0= -.14324900E+04  d E =-.587606E-19  mag=    -1.0000

       N       E                     dE             d eps       ncg     rms          rms(c)
...
DAV:  15    -0.143249266121E+04   -0.17268E-03   -0.22964E-02  2288   0.374E-01    0.412E-01
DAV:  16    -0.143249266472E+04   -0.35062E-05   -0.41742E-03  2616   0.179E-01    0.368E-01
DAV:  17    -0.143249153115E+04    0.11336E-02   -0.14692E-03  1680   0.215E-01    0.261E-01
DAV:  18    -0.143248987014E+04    0.16610E-02   -0.70568E-03  2016   0.409E-01    0.155E-01
DAV:  19    -0.143249005018E+04   -0.18004E-03   -0.67471E-03  2608   0.177E-01    0.142E-01
DAV:  20    -0.143248999715E+04    0.53025E-04   -0.92899E-04  1336   0.935E-02
   1 F= -.14324900E+04 E0= -.14324900E+04  d E =-.587606E-19  mag=    -1.0000

  free  energy   TOTEN  =     -1432.48999715 eV
  energy  without entropy=    -1432.48999715  energy(sigma->0) =    -1432.48999715
```

It has 1 hole more than the nominal charges would give. It started from PET-MAD's structure, with the bonds round one or two ions bent to hold the extra charge, slightly shaken. In 21 steps F fell by 1.33 eV, E0 ended at −1432.4900 eV, and the largest force ended at 0.043 eV/Å. The cell's moment is −1.00 μB, against 0.00 without the defect. The relaxation and the second sampling of k took 113 min of wall time on 16 CPU cores.

Its atoms are O 1 to 8, Al 9 to 16, Cr 17 to 24, Ga 25 to 32, Br 33 to 97 and Ag 98 to 105. These are the relaxed atoms nearest to the defect, and any others that moved far, with the moments that VASP found in their spheres.

| Atom | From the defect (Å) | Offset x, y, z (Å) | Moved (Å) | Moment (μB) |
|---|---|---|---|---|
| Br97 (the defect's) | 0.00 | 0.00 0.00 0.00 |  | −0.36 |
| Ga29 | 2.55 | 1.23 1.60 −1.56 | 0.11 | 0.00 |
| Br66 | 2.93 | −0.84 2.69 −0.76 | 0.57 | −0.24 |
| Br73 | 3.39 | 1.26 −2.81 −1.42 | 0.12 | −0.03 |
| Br67 | 3.60 | 3.32 1.19 −0.69 | 0.60 | 0.00 |
| Br64 | 3.65 | 1.00 −0.10 3.51 | 0.54 | 0.00 |
| Br77 | 3.65 | −2.36 −1.83 −2.10 | 0.23 | 0.00 |
| Br60 | 3.68 | −2.53 0.92 2.51 | 0.14 | 0.00 |
| Br70 | 3.71 | 0.63 0.43 −3.63 | 0.02 | 0.03 |
| Al11 | 4.15 | −0.72 1.38 3.85 | 0.20 | 0.00 |
| Al14 | 4.22 | −0.63 −3.19 −2.68 | 0.10 | 0.00 |
| Br53 | 4.27 | −0.59 −3.89 1.66 | 0.10 | 0.00 |
| Br56 | 4.40 | 3.30 −2.48 1.53 | 0.08 | 0.00 |
| O8 | 4.44 | 1.69 3.12 −2.67 | 0.10 | 0.00 |
| Ag105 | 5.46 | −1.38 4.58 −2.63 | 0.48 | −0.09 |

These pairs are much closer than any of their kind in the perfect crystal: Br–Br at 2.93 Å.

VASP's levels round the last filled one were these, in eV.

```
 spin component 1
 k-point     1 :       0.2720   -0.2300    0.2920
  band No.  band energies     occupation
    410      -0.0635      1.00000
    411      -0.0505      1.00000
    412      -0.0264      1.00000
    413       0.0112      1.00000
    414       0.0801      1.00000
    415       0.1470      1.00000
    416       0.7764      0.00000
    417       2.0810      0.00000
    418       2.0993      0.00000
    419       2.1165      0.00000
    420       2.1414      0.00000
    421       2.6620      0.00000
 spin component 2
 k-point     1 :       0.2720   -0.2300    0.2920
  band No.  band energies     occupation
    411      -0.0218      1.00000
    412      -0.0108      1.00000
    413      -0.0007      1.00000
    414       0.0529      1.00000
    415       0.0675      1.00000
    416       0.0833      1.00000
    417       2.0855      0.00000
    418       2.1237      0.00000
    419       2.1773      0.00000
    420       2.2222      0.00000
    421       2.6634      0.00000
    422       2.6862      0.00000
```

The mean potential at the atoms differs from the perfect cell's so that −0.064 eV is added to each, and the perfect cell's highest filled level, −0.016 eV, is taken away. The shares are from VASP's projections on the atoms.

| Spin | Band | Level (eV) | Filling | Atoms spanned | Largest shares |
|---|---|---|---|---|---|
| up | 415 | 0.10 | 1.00 | 6 | Ag99 32%, Br46 17%, Br77 15% |
| up | 416 | 0.73 | 0.00 | 3.4 | Br97 44%, Br66 29%, Ag105 13% |
| down | 416 | 0.04 | 1.00 | 9.5 | Ag99 25%, Br46 12%, Br77 10% |
| down | 417 | 2.04 | 0.00 | 2.5 | Cr19 61%, Cr18 11%, Br38 7% |

E_defect − E_perfect = −1432.4900 − (−1420.4327) = −12.057 eV.

With the second sampling of k the same atoms gave this.

```
   1 F= -.14324866E+04 E0= -.14324866E+04  d E =-.516608E-59  mag=    -0.9999
```

There the difference is −1432.4866 − (−1420.4321) = −12.055 eV. The error bar is √(0.003² + 0.006²), which is rounded to 0.01 eV.

Against the pure elements, with E_F = 0, E_f = −12.057 − (−13.063) = 1.01 ± 0.01 eV. It becomes 1.01 − (0.09) = 0.92 eV when O-rich and 1.01 − (−0.85) = 1.86 eV when O-poor. The first start shown for this charge has a formation energy lower by 0.282 eV, and that one counts.

##### Charge −1, from void 4

VASP printed this energy after each step of the relaxation, in eV, and then these last iterations.

```
   1 F= -.14315048E+04 E0= -.14315048E+04  d E =-.484817E-26  mag=    -0.0000
   1 F= -.14317191E+04 E0= -.14317191E+04  d E =-.143172E+04  mag=    -0.0000
   2 F= -.14318370E+04 E0= -.14318370E+04  d E =-.143184E+04  mag=    -0.0000
   3 F= -.14318768E+04 E0= -.14318768E+04  d E =-.143188E+04  mag=     0.0000
   4 F= -.14319051E+04 E0= -.14319051E+04  d E =-.143191E+04  mag=    -0.0000
   5 F= -.14319210E+04 E0= -.14319210E+04  d E =-.143192E+04  mag=     0.0000
   6 F= -.14319308E+04 E0= -.14319308E+04  d E =-.143193E+04  mag=    -0.0000
   7 F= -.14319364E+04 E0= -.14319364E+04  d E =-.143194E+04  mag=     0.0000
   8 F= -.14319395E+04 E0= -.14319395E+04  d E =-.143194E+04  mag=    -0.0000
   9 F= -.14319403E+04 E0= -.14319403E+04  d E =-.143194E+04  mag=    -0.0000
  10 F= -.14319403E+04 E0= -.14319403E+04  d E =-.143194E+04  mag=    -0.0000
  11 F= -.14319437E+04 E0= -.14319437E+04  d E =-.143194E+04  mag=     0.0000
  12 F= -.14319452E+04 E0= -.14319452E+04  d E =-.143195E+04  mag=    -0.0000
  13 F= -.14319470E+04 E0= -.14319470E+04  d E =-.143195E+04  mag=    -0.0000
  14 F= -.14319475E+04 E0= -.14319475E+04  d E =-.143195E+04  mag=     0.0000
  15 F= -.14319485E+04 E0= -.14319485E+04  d E =-.143195E+04  mag=     0.0000
  16 F= -.14319489E+04 E0= -.14319489E+04  d E =-.143195E+04  mag=    -0.0000
  17 F= -.14319506E+04 E0= -.14319506E+04  d E =-.143195E+04  mag=    -0.0000
  18 F= -.14319510E+04 E0= -.14319510E+04  d E =-.143195E+04  mag=    -0.0000
   1 F= -.14319520E+04 E0= -.14319520E+04  d E =-.533194E-47  mag=    -0.0000

       N       E                     dE             d eps       ncg     rms          rms(c)
...
DAV:   5    -0.143195279821E+04   -0.78823E-02   -0.75831E-02  2312   0.742E-01    0.533E-01
DAV:   6    -0.143195303681E+04   -0.23861E-03   -0.10578E-02  3232   0.352E-01    0.340E-01
DAV:   7    -0.143195264241E+04    0.39441E-03   -0.25570E-03  1800   0.135E-01    0.273E-01
DAV:   8    -0.143195226347E+04    0.37894E-03   -0.49893E-04  1016   0.103E-01    0.168E-01
DAV:   9    -0.143195197414E+04    0.28932E-03   -0.24782E-03  2112   0.168E-01    0.698E-02
DAV:  10    -0.143195198056E+04   -0.64187E-05   -0.55666E-04  1072   0.673E-02
   1 F= -.14319520E+04 E0= -.14319520E+04  d E =-.533194E-47  mag=    -0.0000

  free  energy   TOTEN  =     -1431.95198056 eV
  energy  without entropy=    -1431.95198056  energy(sigma->0) =    -1431.95198056
```

At this charge every ion could keep its nominal one. It started from PET-OMat's structure, slightly shaken. In 20 steps F fell by 0.45 eV, E0 ended at −1431.9520 eV, and the largest force ended at 0.041 eV/Å. The cell's moment is 0.00 μB, against 0.00 without the defect. The relaxation and the second sampling of k took 293 min of wall time on 16 CPU cores.

Its atoms are O 1 to 8, Al 9 to 16, Cr 17 to 24, Ga 25 to 32, Br 33 to 97 and Ag 98 to 105. These are the relaxed atoms nearest to the defect, and any others that moved far, with the moments that VASP found in their spheres.

| Atom | From the defect (Å) | Offset x, y, z (Å) | Moved (Å) | Moment (μB) |
|---|---|---|---|---|
| Br97 (the defect's) | 0.00 | 0.00 0.00 0.00 |  | 0.00 |
| Al14 | 2.40 | −1.62 1.51 −0.94 | 0.73 | 0.00 |
| Ag103 | 2.70 | 1.98 1.54 −1.00 | 0.42 | 0.00 |
| O6 | 3.00 | −2.66 0.07 −1.37 | 0.21 | 0.01 |
| Br73 | 3.33 | −0.07 3.31 −0.32 | 1.02 | 0.01 |
| Br82 | 3.41 | 3.10 −0.92 1.06 | 0.63 | 0.00 |
| Br83 | 3.53 | −2.11 −2.67 0.93 | 0.93 | 0.00 |
| Br84 | 3.59 | −0.49 −1.57 −3.19 | 0.22 | −0.04 |
| Br53 | 3.62 | −2.10 0.90 2.80 | 0.18 | 0.00 |
| Ga31 | 3.66 | −3.37 −1.36 −0.44 | 0.32 | 0.01 |
| Br44 | 4.09 | 0.67 −2.00 3.51 | 0.11 | 0.00 |
| Br74 | 4.09 | −1.40 1.85 −3.37 | 0.43 | −0.03 |
| Br56 | 4.11 | 2.07 2.47 2.56 | 0.18 | 0.00 |
| Cr21 | 4.27 | −2.72 −0.31 −3.28 | 0.14 | 2.79 |
| Br77 | 4.48 | −3.43 2.87 −0.17 | 0.75 | 0.00 |
| Br50 | 5.43 | −5.35 −0.72 0.59 | 0.32 | 0.00 |
| Br80 | 6.45 | −3.41 −3.08 4.52 | 0.40 | 0.00 |
| Br67 | 6.45 | 1.80 6.17 0.54 | 0.51 | 0.00 |
| Br57 | 6.70 | −2.98 −5.99 −0.20 | 0.34 | 0.00 |
| Br51 | 7.10 | 6.70 −2.27 0.60 | 0.36 | 0.00 |

VASP's levels round the last filled one were these, in eV.

```
 spin component 1
 k-point     1 :       0.2720   -0.2300    0.2920
  band No.  band energies     occupation
    411      -0.0220      1.00000
    412       0.0295      1.00000
    413       0.1565      1.00000
    414       0.2340      1.00000
    415       0.3759      1.00000
    416       0.8743      1.00000
    417       2.0033      0.00000
    418       2.1090      0.00000
    419       2.1388      0.00000
    420       2.3897      0.00000
    421       2.5994      0.00000
    422       2.6511      0.00000
 spin component 2
 k-point     1 :       0.2720   -0.2300    0.2920
  band No.  band energies     occupation
    411       0.0075      1.00000
    412       0.0288      1.00000
    413       0.1121      1.00000
    414       0.1934      1.00000
    415       0.3405      1.00000
    416       0.8529      1.00000
    417       1.9845      0.00000
    418       2.0323      0.00000
    419       2.0470      0.00000
    420       2.2098      0.00000
    421       2.5652      0.00000
    422       2.6002      0.00000
```

The mean potential at the atoms differs from the perfect cell's so that −0.077 eV is added to each, and the perfect cell's highest filled level, −0.016 eV, is taken away. The shares are from VASP's projections on the atoms.

| Spin | Band | Level (eV) | Filling | Atoms spanned | Largest shares |
|---|---|---|---|---|---|
| up | 414 | 0.17 | 1.00 | 6.5 | Ag103 26%, Br97 24%, Br78 13% |
| up | 415 | 0.32 | 1.00 | 4.4 | Ag99 39%, Br77 23%, Br46 15% |
| up | 416 | 0.81 | 1.00 | 4.6 | Ag103 36%, Br97 21%, Br73 18% |
| up | 417 | 1.94 | 0.00 | 1.9 | Cr20 71%, Br33 8%, Br63 8% |
| down | 414 | 0.13 | 1.00 | 7.6 | Ag103 25%, Br97 21%, Br78 10% |
| down | 415 | 0.28 | 1.00 | 4.2 | Ag99 40%, Br77 23%, Br46 13% |
| down | 416 | 0.79 | 1.00 | 4.5 | Ag103 37%, Br97 21%, Br73 19% |
| down | 417 | 1.92 | 0.00 | 2.8 | Cr19 58%, Cr18 11%, Br38 6% |

VASP's potentials at the atoms were these, in eV.

```
       1 -78.4940       2 -78.3819       3 -78.4945       4 -78.4616       5 -78.4319
       6 -77.8480       7 -78.3833       8 -78.3094       9 -82.6527      10 -82.5298
      11 -82.6548      12 -82.5559      13 -82.5663      14 -82.2046      15 -82.5840
      16 -82.5666      17-161.1213      18-161.2119      19-161.2177      20-161.2038
      21-160.8259      22-161.1750      23-161.0288      24-161.0553      25 -74.3834
      26 -74.3814      27 -74.1921      28 -74.3435      29 -74.2939      30 -74.3298
      31 -73.9582      32 -74.3268      33 -69.6402      34 -69.3870      35 -68.9062
      36 -69.2743      37 -69.3821      38 -69.6370      39 -69.2297      40 -68.9181
      41 -69.1910      42 -69.5542      43 -68.7506      44 -69.3573      45 -69.0608
      46 -68.4737      47 -69.5985      48 -69.0833      49 -69.5596      50 -68.8807
      51 -68.7543      52 -69.1855      53 -69.3145      54 -69.2567      55 -69.2674
      56 -68.8468      57 -69.2556      58 -69.6334      59 -68.7610      60 -69.3856
      61 -69.0714      62 -68.7864      63 -69.6453      64 -69.1181      65 -69.5467
      66 -69.2482      67 -68.8097      68 -69.2206      69 -69.3312      70 -69.5152
      71 -69.0490      72 -68.8938      73 -68.1617      74 -69.0541      75 -68.7299
      76 -69.3035      77 -68.3753      78 -68.5022      79 -69.5606      80 -69.0129
      81 -69.5630      82 -68.9048      83 -68.5271      84 -68.9988      85 -69.3158
      86 -69.5155      87 -69.2022      88 -68.8385      89 -69.3534      90 -69.5370
      91 -68.7018      92 -69.3738      93 -69.0271      94 -68.7204      95 -69.5786
      96 -69.0748      97 -68.2329      98 -81.2376      99 -80.8323     100 -81.2727
     101 -81.2719     102 -81.2223     103 -80.7552     104 -81.2585     105 -81.1847
```

The point-charge model gives +0.305 eV for the images. Beyond 7.61 Å the 43 far atoms' potentials differ from the model's by −0.103 V, with a scatter of 0.047 V. So E_corr = 0.305 − (−1)(−0.103) = +0.202 eV.

E_defect − E_perfect = −1431.9520 − (−1420.4327) = −11.519 eV.

With the second sampling of k the same atoms gave this.

```
   1 F= -.14319517E+04 E0= -.14319517E+04  d E =-.176416E-20  mag=     0.0001
```

There the difference is −1431.9516 − (−1420.4321) = −11.520 eV. The error bar is √(0.000² + 0.047² + 0.001²), which is rounded to 0.05 eV.

Against the pure elements, with E_F = 0, E_f = −11.519 + (0.202) − (−13.063) + (−1)(−0.006) = 1.75 ± 0.05 eV. It becomes 1.75 − (0.09) = 1.66 eV when O-rich and 1.75 − (−0.85) = 2.60 eV when O-poor.

##### Charge −1, another start

VASP printed this energy after each step of the relaxation, in eV, and then these last iterations.

```
   1 F= -.14309194E+04 E0= -.14309194E+04  d E =-.576013E-24  mag=     0.0000
   1 F= -.14313655E+04 E0= -.14313655E+04  d E =-.143137E+04  mag=    -0.0000
   2 F= -.14315263E+04 E0= -.14315263E+04  d E =-.143153E+04  mag=    -0.0000
   3 F= -.14315899E+04 E0= -.14315899E+04  d E =-.143159E+04  mag=    -0.0000
   4 F= -.14316366E+04 E0= -.14316366E+04  d E =-.143164E+04  mag=    -0.0000
   5 F= -.14317001E+04 E0= -.14317001E+04  d E =-.143170E+04  mag=    -0.0000
   6 F= -.14317444E+04 E0= -.14317444E+04  d E =-.143174E+04  mag=     0.0000
   7 F= -.14317643E+04 E0= -.14317643E+04  d E =-.143176E+04  mag=     0.0000
   8 F= -.14317708E+04 E0= -.14317708E+04  d E =-.143177E+04  mag=     0.0000
   9 F= -.14317782E+04 E0= -.14317782E+04  d E =-.143178E+04  mag=     0.0000
  10 F= -.14317834E+04 E0= -.14317834E+04  d E =-.143178E+04  mag=     0.0000
  11 F= -.14317862E+04 E0= -.14317862E+04  d E =-.143179E+04  mag=     0.0000
  12 F= -.14317862E+04 E0= -.14317862E+04  d E =-.143179E+04  mag=     0.0000
  13 F= -.14317909E+04 E0= -.14317909E+04  d E =-.143179E+04  mag=     0.0000
  14 F= -.14317913E+04 E0= -.14317913E+04  d E =-.143179E+04  mag=     0.0000
  15 F= -.14317944E+04 E0= -.14317944E+04  d E =-.143179E+04  mag=     0.0000
  16 F= -.14317948E+04 E0= -.14317948E+04  d E =-.143179E+04  mag=     0.0000
  17 F= -.14317951E+04 E0= -.14317951E+04  d E =-.143180E+04  mag=     0.0000
  18 F= -.14317978E+04 E0= -.14317978E+04  d E =-.143180E+04  mag=     0.0000
   1 F= -.14317984E+04 E0= -.14317984E+04  d E =-.352499E-94  mag=     0.0000

       N       E                     dE             d eps       ncg     rms          rms(c)
...
DAV:   9    -0.143179940869E+04    0.11606E-02   -0.52845E-03  2832   0.233E-01    0.143E-01
DAV:  10    -0.143179899115E+04    0.41755E-03   -0.33669E-03  2024   0.143E-01    0.129E-01
DAV:  11    -0.143179871492E+04    0.27623E-03   -0.62753E-04  1176   0.140E-01    0.777E-02
DAV:  12    -0.143179845202E+04    0.26290E-03   -0.35401E-04   944   0.114E-01    0.520E-02
DAV:  13    -0.143179831065E+04    0.14137E-03   -0.30105E-03  2096   0.181E-01    0.581E-02
DAV:  14    -0.143179840094E+04   -0.90293E-04   -0.10540E-03  1408   0.780E-02
   1 F= -.14317984E+04 E0= -.14317984E+04  d E =-.352499E-94  mag=     0.0000

  free  energy   TOTEN  =     -1431.79840094 eV
  energy  without entropy=    -1431.79840094  energy(sigma->0) =    -1431.79840094
```

At this charge every ion could keep its nominal one. It started from PET-MAD's structure, slightly shaken. In 20 steps F fell by 0.88 eV, E0 ended at −1431.7984 eV, and the largest force ended at 0.054 eV/Å. The cell's moment is 0.00 μB, against 0.00 without the defect. The relaxation and the second sampling of k took 203 min of wall time on 16 CPU cores.

Its atoms are O 1 to 8, Al 9 to 16, Cr 17 to 24, Ga 25 to 32, Br 33 to 97 and Ag 98 to 105. These are the relaxed atoms nearest to the defect, and any others that moved far, with the moments that VASP found in their spheres.

| Atom | From the defect (Å) | Offset x, y, z (Å) | Moved (Å) | Moment (μB) |
|---|---|---|---|---|
| Br97 (the defect's) | 0.00 | 0.00 0.00 0.00 |  | 0.00 |
| Ga29 | 2.40 | 0.74 1.82 −1.39 | 0.31 | −0.01 |
| Br66 | 3.40 | −1.08 3.17 −0.53 | 0.83 | 0.00 |
| Br73 | 3.47 | 0.86 −3.06 −1.40 | 0.52 | 0.00 |
| Br67 | 3.55 | 3.03 1.69 −0.79 | 0.96 | 0.00 |
| Br64 | 3.57 | 0.58 0.06 3.52 | 0.63 | 0.00 |
| Br70 | 3.62 | 0.11 0.65 −3.56 | 0.17 | 0.03 |
| Br77 | 3.75 | −2.70 −1.70 −1.98 | 0.13 | 0.00 |
| Br56 | 3.93 | 2.86 −2.25 1.46 | 0.11 | 0.00 |
| Br60 | 3.94 | −2.94 1.06 2.39 | 0.19 | 0.00 |
| Al11 | 4.20 | −1.13 1.55 3.74 | 0.17 | 0.00 |
| Br53 | 4.22 | −1.11 −3.73 1.62 | 0.11 | 0.00 |
| Al14 | 4.23 | −1.04 −3.11 −2.66 | 0.12 | 0.00 |
| O8 | 4.42 | 1.19 3.30 −2.69 | 0.15 | −0.01 |
| Ag105 | 5.65 | −1.82 4.66 −2.62 | 0.38 | 0.00 |
| Br40 | 6.33 | −1.98 5.76 1.71 | 0.30 | 0.00 |
| Ag101 | 7.30 | 5.64 3.95 −2.42 | 0.45 | 0.00 |

VASP's levels round the last filled one were these, in eV.

```
 spin component 1
 k-point     1 :       0.2720   -0.2300    0.2920
  band No.  band energies     occupation
    411       0.0410      1.00000
    412       0.0799      1.00000
    413       0.1610      1.00000
    414       0.2381      1.00000
    415       0.5821      1.00000
    416       0.7423      1.00000
    417       2.0069      0.00000
    418       2.0369      0.00000
    419       2.0515      0.00000
    420       2.1121      0.00000
    421       2.5894      0.00000
    422       2.6040      0.00000
 spin component 2
 k-point     1 :       0.2720   -0.2300    0.2920
  band No.  band energies     occupation
    411       0.0252      1.00000
    412       0.0808      1.00000
    413       0.2131      1.00000
    414       0.2456      1.00000
    415       0.5809      1.00000
    416       0.7445      1.00000
    417       2.0217      0.00000
    418       2.0531      0.00000
    419       2.1203      0.00000
    420       2.4842      0.00000
    421       2.6017      0.00000
    422       2.6190      0.00000
```

The mean potential at the atoms differs from the perfect cell's so that −0.070 eV is added to each, and the perfect cell's highest filled level, −0.016 eV, is taken away. The shares are from VASP's projections on the atoms.

| Spin | Band | Level (eV) | Filling | Atoms spanned | Largest shares |
|---|---|---|---|---|---|
| up | 413 | 0.11 | 1.00 | 5.6 | Ag105 35%, Br94 15%, Br66 13% |
| up | 414 | 0.18 | 1.00 | 7.7 | Ag105 23%, Br97 20%, Br66 11% |
| up | 415 | 0.53 | 1.00 | 2.6 | Br97 59%, Br67 15%, Br64 5% |
| up | 416 | 0.69 | 1.00 | 3.1 | Br97 51%, Br66 20%, Ag105 11% |
| up | 417 | 1.95 | 0.00 | 3.5 | Cr24 49%, Cr21 19%, Br65 5% |
| down | 413 | 0.16 | 1.00 | 8 | Ag105 22%, Br97 15%, Br67 14% |
| down | 414 | 0.19 | 1.00 | 5.6 | Ag105 35%, Br94 14%, Br66 14% |
| down | 415 | 0.53 | 1.00 | 2.6 | Br97 59%, Br67 15%, Br64 5% |
| down | 416 | 0.69 | 1.00 | 3.1 | Br97 51%, Br66 20%, Ag105 11% |
| down | 417 | 1.97 | 0.00 | 3.1 | Cr18 51%, Cr19 22%, Br81 6% |

VASP's potentials at the atoms were these, in eV.

```
       1 -78.4883       2 -78.4934       3 -78.4260       4 -78.4424       5 -78.4063
       6 -78.4021       7 -78.4850       8 -77.5366       9 -82.6451      10 -82.6382
      11 -82.5589      12 -82.4971      13 -82.5790      14 -82.5104      15 -82.5924
      16 -82.2092      17-161.1845      18-161.1927      19-161.1791      20-161.1475
      21-161.1747      22-161.0750      23-160.7235      24-161.2064      25 -74.3644
      26 -74.3138      27 -74.3825      28 -74.3581      29 -73.5430      30 -74.3851
      31 -74.3476      32 -74.3280      33 -69.4901      34 -69.3960      35 -68.8906
      36 -69.2245      37 -69.2750      38 -69.6090      39 -69.2476      40 -68.7951
      41 -69.3857      42 -69.6269      43 -68.7109      44 -69.3798      45 -69.1146
      46 -68.7445      47 -69.6347      48 -69.1152      49 -69.5718      50 -69.3361
      51 -68.9264      52 -69.2653      53 -69.3091      54 -69.6116      55 -69.2542
      56 -68.8572      57 -69.1987      58 -69.5616      59 -68.6626      60 -69.2849
      61 -68.8002      62 -68.7210      63 -69.5025      64 -68.8758      65 -69.6221
      66 -68.3508      67 -67.9113      68 -69.0266      69 -69.3410      70 -68.9066
      71 -69.2668      72 -68.9099      73 -69.1506      74 -69.5679      75 -68.7570
      76 -69.3725      77 -68.9765      78 -68.8087      79 -69.5632      80 -69.0770
      81 -69.6110      82 -69.3362      83 -68.8980      84 -69.2456      85 -69.3733
      86 -69.6105      87 -69.0267      88 -68.8834      89 -69.1285      90 -69.2237
      91 -68.7490      92 -69.2863      93 -68.8031      94 -68.4993      95 -69.6125
      96 -69.1007      97 -67.4448      98 -81.2463      99 -81.2184     100 -81.1821
     101 -81.1558     102 -81.2645     103 -81.2379     104 -81.2381     105 -80.9003
```

The point-charge model gives +0.305 eV for the images. Beyond 7.61 Å the 40 far atoms' potentials differ from the model's by −0.093 V, with a scatter of 0.057 V. So E_corr = 0.305 − (−1)(−0.093) = +0.211 eV.

E_defect − E_perfect = −1431.7984 − (−1420.4327) = −11.366 eV.

With the second sampling of k the same atoms gave this.

```
   1 F= -.14317963E+04 E0= -.14317963E+04  d E =-.214547E-29  mag=     0.0000
```

There the difference is −1431.7964 − (−1420.4321) = −11.364 eV. The error bar is √(0.001² + 0.057² + 0.002²), which is rounded to 0.06 eV.

Against the pure elements, with E_F = 0, E_f = −11.366 + (0.211) − (−13.063) + (−1)(−0.006) = 1.92 ± 0.06 eV. It becomes 1.92 − (0.09) = 1.83 eV when O-rich and 1.92 − (−0.85) = 2.77 eV when O-poor. The first start shown for this charge has a formation energy lower by 0.163 eV, and that one counts.

##### Its transition levels

Its lowest states cross where E_F = (1.75 − (0.72))/1 = 1.03 eV, from 0 to −1.

#### The Br-on-O antisite, on site O1

##### Charge +1

VASP printed this energy after each step of the relaxation, in eV, and then these last iterations.

```
   1 F= -.14137407E+04 E0= -.14137407E+04  d E =-.111194E-37  mag=    -0.0000
   1 F= -.14215008E+04 E0= -.14215008E+04  d E =-.142150E+04  mag=     0.0000
   2 F= -.14238805E+04 E0= -.14238805E+04  d E =-.142388E+04  mag=     0.0000
   3 F= -.14249415E+04 E0= -.14249415E+04  d E =-.142494E+04  mag=     0.0000
   4 F= -.14251246E+04 E0= -.14251246E+04  d E =-.142512E+04  mag=     0.0000
   5 F= -.14251979E+04 E0= -.14251979E+04  d E =-.142520E+04  mag=    -0.0000
   6 F= -.14252186E+04 E0= -.14252186E+04  d E =-.142522E+04  mag=    -0.0000
   7 F= -.14252375E+04 E0= -.14252375E+04  d E =-.142524E+04  mag=    -0.0000
   8 F= -.14252557E+04 E0= -.14252557E+04  d E =-.142526E+04  mag=     0.0000
   9 F= -.14252633E+04 E0= -.14252633E+04  d E =-.142526E+04  mag=     0.0000
  10 F= -.14252688E+04 E0= -.14252688E+04  d E =-.142527E+04  mag=     0.0000
  11 F= -.14252723E+04 E0= -.14252723E+04  d E =-.142527E+04  mag=     0.0000
  12 F= -.14252750E+04 E0= -.14252750E+04  d E =-.142527E+04  mag=     0.0000
  13 F= -.14252735E+04 E0= -.14252735E+04  d E =-.142527E+04  mag=     0.0000
  14 F= -.14252795E+04 E0= -.14252795E+04  d E =-.142528E+04  mag=     0.0000
  15 F= -.14252790E+04 E0= -.14252790E+04  d E =-.142528E+04  mag=     0.0000
  16 F= -.14252823E+04 E0= -.14252823E+04  d E =-.142528E+04  mag=     0.0000
  17 F= -.14252831E+04 E0= -.14252831E+04  d E =-.142528E+04  mag=     0.0000
  18 F= -.14252862E+04 E0= -.14252862E+04  d E =-.142529E+04  mag=     0.0000
  19 F= -.14252841E+04 E0= -.14252841E+04  d E =-.142528E+04  mag=     0.0000
  20 F= -.14252888E+04 E0= -.14252888E+04  d E =-.142529E+04  mag=     0.0000
  21 F= -.14252840E+04 E0= -.14252840E+04  d E =-.142528E+04  mag=     0.0000
  22 F= -.14252907E+04 E0= -.14252907E+04  d E =-.142529E+04  mag=     0.0000
  23 F= -.14252869E+04 E0= -.14252869E+04  d E =-.142529E+04  mag=     0.0000
  24 F= -.14252916E+04 E0= -.14252916E+04  d E =-.142529E+04  mag=     0.0000
  25 F= -.14252911E+04 E0= -.14252911E+04  d E =-.142529E+04  mag=     0.0000
   1 F= -.14252936E+04 E0= -.14252936E+04  d E =-.142416E-21  mag=     0.0000
   1 F= -.14252419E+04 E0= -.14252419E+04  d E =-.302542E-15  mag=     0.0000
   1 F= -.14252936E+04 E0= -.14252936E+04  d E =-.234402E-11  mag=     0.0000

       N       E                     dE             d eps       ncg     rms          rms(c)
...
DAV:  13    -0.142529828840E+04    0.63173E-02   -0.62115E-02  2488   0.645E-01    0.423E-01
DAV:  14    -0.142529648542E+04    0.18030E-02   -0.20308E-02  2880   0.413E-01    0.327E-01
DAV:  15    -0.142529479780E+04    0.16876E-02   -0.49768E-03  2040   0.287E-01    0.224E-01
DAV:  16    -0.142529342017E+04    0.13776E-02   -0.54554E-03  2208   0.314E-01    0.135E-01
DAV:  17    -0.142529351709E+04   -0.96925E-04   -0.53354E-03  2440   0.186E-01    0.100E-01
DAV:  18    -0.142529355144E+04   -0.34353E-04   -0.85689E-04  1264   0.870E-02
   1 F= -.14252936E+04 E0= -.14252936E+04  d E =-.234402E-11  mag=     0.0000

  free  energy   TOTEN  =     -1425.29355144 eV
  energy  without entropy=    -1425.29355144  energy(sigma->0) =    -1425.29355144
```

At this charge every ion could keep its nominal one. It started from the perfect crystal's positions, slightly shaken. In 29 steps F fell by 11.55 eV, E0 ended at −1425.2936 eV, and the largest force ended at 0.027 eV/Å. The cell's moment is 0.00 μB, against 0.00 without the defect. The relaxation and the second sampling of k took 124 min of wall time on 16 CPU cores.

Its atoms are O 1 to 7, Al 8 to 15, Cr 16 to 23, Ga 24 to 31, Br 32 to 96 and Ag 97 to 104. These are the relaxed atoms nearest to the defect, and any others that moved far, with the moments that VASP found in their spheres.

| Atom | From the defect (Å) | Offset x, y, z (Å) | Moved (Å) | Moment (μB) |
|---|---|---|---|---|
| Br64 (the defect's) | 0.00 | 0.00 0.00 0.00 | 0.80 | 0.03 |
| Al12 | 2.43 | −0.27 −2.32 0.67 | 0.66 | 0.00 |
| Cr21 | 2.59 | 0.43 0.55 2.49 | 0.17 | −2.84 |
| Ga31 | 2.70 | 1.59 2.10 −0.59 | 0.94 | 0.00 |
| Br87 | 3.46 | −1.83 1.63 2.44 | 0.13 | 0.04 |
| Br79 | 3.48 | −0.63 −1.77 2.92 | 0.13 | 0.03 |
| Br88 | 3.50 | 0.00 2.92 −1.93 | 1.03 | 0.00 |
| Br76 | 3.52 | −2.14 −2.73 −0.56 | 0.61 | 0.00 |
| Br48 | 3.57 | 1.51 2.77 1.68 | 0.14 | 0.03 |
| Br49 | 3.71 | −0.11 −0.68 −3.65 | 0.28 | 0.00 |
| Br42 | 3.77 | 2.67 −0.47 2.62 | 0.27 | 0.02 |
| Ag97 | 3.77 | 3.49 −1.39 0.32 | 0.34 | 0.00 |
| Br80 | 3.83 | 1.59 −3.48 0.12 | 0.40 | 0.00 |
| Br52 | 3.87 | 3.51 1.08 −1.23 | 0.63 | 0.00 |
| Br59 | 6.21 | 0.92 6.10 −0.63 | 0.31 | 0.00 |
| Br77 | 6.40 | 1.37 3.24 −5.34 | 0.39 | 0.00 |
| Br72 | 7.13 | −3.77 −5.88 −1.45 | 0.31 | 0.00 |

VASP's levels round the last filled one were these, in eV.

```
 spin component 1
 k-point     1 :       0.2720   -0.2300    0.2920
  band No.  band energies     occupation
    407      -0.0246      1.00000
    408       0.0137      1.00000
    409       0.0368      1.00000
    410       0.0570      1.00000
    411       0.0742      1.00000
    412       0.1506      1.00000
    413       2.1414      0.00000
    414       2.1555      0.00000
    415       2.1797      0.00000
    416       2.1974      0.00000
    417       2.7326      0.00000
    418       2.7475      0.00000
 spin component 2
 k-point     1 :       0.2720   -0.2300    0.2920
  band No.  band energies     occupation
    407      -0.0195      1.00000
    408      -0.0075      1.00000
    409       0.0052      1.00000
    410       0.0303      1.00000
    411       0.0961      1.00000
    412       0.1167      1.00000
    413       1.3996      0.00000
    414       1.7862      0.00000
    415       2.1097      0.00000
    416       2.1454      0.00000
    417       2.1961      0.00000
    418       2.6351      0.00000
```

The mean potential at the atoms differs from the perfect cell's so that −0.043 eV is added to each, and the perfect cell's highest filled level, −0.016 eV, is taken away. The shares are from VASP's projections on the atoms.

| Spin | Band | Level (eV) | Filling | Atoms spanned | Largest shares |
|---|---|---|---|---|---|
| up | 412 | 0.12 | 1.00 | 4.9 | Ag98 39%, Br45 18%, Br77 10% |
| up | 413 | 2.11 | 0.00 | 4.5 | Cr23 42%, Cr20 13%, Cr16 11% |
| down | 412 | 0.09 | 1.00 | 6.5 | Ag100 30%, Ag104 18%, Br61 12% |
| down | 413 | 1.37 | 0.00 | 1.8 | Cr21 74%, Br79 8%, Br48 7% |
| down | 414 | 1.76 | 0.00 | 2.1 | Cr21 67%, Br87 9%, Br42 8% |

VASP's potentials at the atoms were these, in eV.

```
       1 -78.3599       2 -78.3055       3 -78.3034       4 -78.2761       5 -78.3434
       6 -78.3188       7 -78.3884       8 -82.5322       9 -82.4721      10 -82.4325
      11 -82.4021      12 -83.5851      13 -82.4594      14 -82.4582      15 -82.4701
      16-161.0526      17-161.0840      18-161.0343      19-161.0362      20-161.0489
      21-161.6284      22-161.1443      23-161.0426      24 -74.1635      25 -74.1825
      26 -74.1854      27 -74.2598      28 -74.2165      29 -74.2190      30 -74.2479
      31 -75.2349      32 -69.4589      33 -69.1560      34 -68.7384      35 -69.0737
      36 -69.1953      37 -69.4384      38 -69.0820      39 -68.7599      40 -69.2493
      41 -69.4619      42 -69.0262      43 -69.3483      44 -68.9116      45 -68.6060
      46 -69.4939      47 -68.9871      48 -70.2727      49 -69.2115      50 -68.7272
      51 -69.0730      52 -69.7760      53 -69.4724      54 -69.0912      55 -68.7815
      56 -69.1423      57 -69.4047      58 -68.5998      59 -69.2017      60 -68.8668
      61 -68.5985      62 -69.4489      63 -68.9936      64 -70.6215      65 -69.5578
      66 -69.2061      67 -68.7515      68 -69.5160      69 -69.1855      70 -69.4960
      71 -69.1013      72 -68.7581      73 -69.2029      74 -69.4680      75 -68.6292
      76 -69.6090      77 -68.8975      78 -68.5974      79 -70.1862      80 -69.5521
      81 -69.4882      82 -69.1885      83 -68.8477      84 -69.0738      85 -69.2935
      86 -69.4249      87 -69.4543      88 -69.3967      89 -69.1731      90 -69.5005
      91 -68.6052      92 -69.1897      93 -68.9136      94 -68.6669      95 -69.4628
      96 -68.9510      97 -81.4854      98 -81.1006      99 -81.0951     100 -81.0411
     101 -81.2259     102 -81.0550     103 -81.0674     104 -81.0519
```

The point-charge model gives +0.305 eV for the images. Beyond 7.61 Å the 42 far atoms' potentials differ from the model's by −0.034 V, with a scatter of 0.024 V. So E_corr = 0.305 − (+1)(−0.034) = +0.339 eV.

E_defect − E_perfect = −1425.2936 − (−1420.4327) = −4.861 eV.

With the second sampling of k the same atoms gave this.

```
   1 F= -.14252938E+04 E0= -.14252938E+04  d E =-.806918E-28  mag=    -0.0000
```

There the difference is −1425.2938 − (−1420.4321) = −4.862 eV. The error bar is √(0.001² + 0.024² + 0.002²), which is rounded to 0.03 eV.

Against the pure elements, with E_F = 0, E_f = −4.861 + (0.339) − (−13.063) + (−5.676) + (+1)(−0.006) = 2.86 ± 0.03 eV. It becomes 2.86 − (0.09) + (−2.32) = 0.45 eV when O-rich and 2.86 − (−0.85) + (−4.21) = −0.50 eV when O-poor.

##### Charge 0

VASP printed this energy after each step of the relaxation, in eV, and then these last iterations.

```
   1 F= -.14238151E+04 E0= -.14238151E+04  d E =-.325499E-62  mag=    -1.0002
   1 F= -.14239813E+04 E0= -.14239813E+04  d E =-.142398E+04  mag=    -1.0017
   2 F= -.14241162E+04 E0= -.14241162E+04  d E =-.142412E+04  mag=    -0.9983
   3 F= -.14241644E+04 E0= -.14241644E+04  d E =-.142416E+04  mag=    -1.0012
   4 F= -.14241934E+04 E0= -.14241934E+04  d E =-.142419E+04  mag=    -0.9999
   5 F= -.14242150E+04 E0= -.14242150E+04  d E =-.142422E+04  mag=    -0.9994
   6 F= -.14242273E+04 E0= -.14242273E+04  d E =-.142423E+04  mag=    -1.0003
   7 F= -.14242343E+04 E0= -.14242343E+04  d E =-.142423E+04  mag=    -1.0002
   8 F= -.14242389E+04 E0= -.14242389E+04  d E =-.142424E+04  mag=    -0.9995
   9 F= -.14242413E+04 E0= -.14242413E+04  d E =-.142424E+04  mag=    -1.0002
  10 F= -.14242432E+04 E0= -.14242432E+04  d E =-.142424E+04  mag=    -1.0003
  11 F= -.14242437E+04 E0= -.14242437E+04  d E =-.142424E+04  mag=    -1.0000
  12 F= -.14242454E+04 E0= -.14242454E+04  d E =-.142425E+04  mag=    -0.9998
   1 F= -.14242463E+04 E0= -.14242463E+04  d E =-.692083E-65  mag=    -1.0000

       N       E                     dE             d eps       ncg     rms          rms(c)
...
DAV:   7    -0.142425129367E+04    0.29835E-02   -0.12885E-02  2864   0.340E-01    0.584E-01
DAV:   8    -0.142424880935E+04    0.24843E-02   -0.64300E-03  2520   0.271E-01    0.283E-01
DAV:   9    -0.142424738765E+04    0.14217E-02   -0.43376E-03  2744   0.280E-01    0.159E-01
DAV:  10    -0.142424656532E+04    0.82232E-03   -0.20681E-03  2088   0.175E-01    0.935E-02
DAV:  11    -0.142424640253E+04    0.16279E-03   -0.25510E-03  2216   0.151E-01    0.844E-02
DAV:  12    -0.142424630112E+04    0.10141E-03   -0.50334E-04  1192   0.813E-02
   1 F= -.14242463E+04 E0= -.14242463E+04  d E =-.692083E-65  mag=    -1.0000

  free  energy   TOTEN  =     -1424.24630112 eV
  energy  without entropy=    -1424.24630112  energy(sigma->0) =    -1424.24630112
```

It has 1 electron more than the nominal charges would give. It started from PET-MAD's structure, with the bonds round one or two ions bent to hold the extra charge, slightly shaken. In 14 steps F fell by 0.43 eV, E0 ended at −1424.2463 eV, and the largest force ended at 0.070 eV/Å. The cell's moment is −1.00 μB, against 0.00 without the defect. The relaxation and the second sampling of k took 71 min of wall time on 16 CPU cores.

Its atoms are O 1 to 7, Al 8 to 15, Cr 16 to 23, Ga 24 to 31, Br 32 to 96 and Ag 97 to 104. These are the relaxed atoms nearest to the defect, and any others that moved far, with the moments that VASP found in their spheres.

| Atom | From the defect (Å) | Offset x, y, z (Å) | Moved (Å) | Moment (μB) |
|---|---|---|---|---|
| Br64 (the defect's) | 0.00 | 0.00 0.00 0.00 | 0.90 | 0.01 |
| Al12 | 2.41 | −0.10 −2.32 0.63 | 0.54 | 0.00 |
| Ga31 | 2.59 | 1.61 1.92 −0.67 | 0.83 | 0.00 |
| Cr21 | 2.80 | 0.64 0.55 2.67 | 0.21 | −3.47 |
| Br87 | 3.45 | −1.64 1.66 2.54 | 0.26 | 0.03 |
| Br88 | 3.49 | 0.06 2.83 −2.03 | 1.02 | 0.00 |
| Br76 | 3.53 | −1.95 −2.87 −0.63 | 0.62 | 0.00 |
| Br79 | 3.57 | −0.59 −2.07 2.85 | 0.28 | −0.01 |
| Br48 | 3.69 | 1.91 2.82 1.43 | 0.39 | −0.01 |
| Br49 | 3.75 | 0.06 −0.89 −3.65 | 0.17 | 0.00 |
| Br80 | 3.85 | 1.78 −3.41 −0.01 | 0.20 | 0.00 |
| Br52 | 3.85 | 3.44 0.82 −1.52 | 0.35 | 0.00 |
| Ag97 | 3.86 | 3.64 −1.22 0.38 | 0.07 | 0.00 |
| Br42 | 4.01 | 2.86 −0.59 2.75 | 0.14 | 0.02 |
| Br59 | 6.18 | 1.06 6.05 −0.70 | 0.37 | 0.00 |
| Br77 | 6.37 | 1.52 3.10 −5.36 | 0.39 | 0.00 |
| Br72 | 7.19 | −3.68 −6.01 −1.42 | 0.37 | 0.00 |

VASP's levels round the last filled one were these, in eV.

```
 spin component 1
 k-point     1 :       0.2720   -0.2300    0.2920
  band No.  band energies     occupation
    407      -0.0440      1.00000
    408      -0.0313      1.00000
    409      -0.0232      1.00000
    410      -0.0120      1.00000
    411       0.0438      1.00000
    412       0.0651      1.00000
    413       2.0771      0.00000
    414       2.1034      0.00000
    415       2.1209      0.00000
    416       2.1509      0.00000
    417       2.6599      0.00000
    418       2.6764      0.00000
 spin component 2
 k-point     1 :       0.2720   -0.2300    0.2920
  band No.  band energies     occupation
    408       0.0082      1.00000
    409       0.0754      1.00000
    410       0.0992      1.00000
    411       0.2278      1.00000
    412       0.2574      1.00000
    413       0.8625      1.00000
    414       2.0833      0.00000
    415       2.1139      0.00000
    416       2.2836      0.00000
    417       2.6593      0.00000
    418       2.6996      0.00000
    419       2.8575      0.00000
```

The mean potential at the atoms differs from the perfect cell's so that −0.080 eV is added to each, and the perfect cell's highest filled level, −0.016 eV, is taken away. The shares are from VASP's projections on the atoms.

| Spin | Band | Level (eV) | Filling | Atoms spanned | Largest shares |
|---|---|---|---|---|---|
| up | 412 | 0.00 | 1.00 | 7.1 | Ag98 32%, Br45 15%, Br77 9% |
| up | 413 | 2.01 | 0.00 | 3.9 | Cr19 44%, Cr16 23%, Br32 5% |
| down | 411 | 0.16 | 1.00 | 3.4 | Cr21 43%, Br42 30%, Br87 8% |
| down | 412 | 0.19 | 1.00 | 3.2 | Cr21 52%, Br68 20%, Ag100 7% |
| down | 413 | 0.80 | 1.00 | 1.8 | Cr21 74%, Br79 8%, Br48 7% |
| down | 414 | 2.02 | 0.00 | 3.4 | Cr17 46%, Cr18 27%, Br81 5% |

E_defect − E_perfect = −1424.2463 − (−1420.4327) = −3.814 eV.

With the second sampling of k the same atoms gave this.

```
   1 F= -.14242461E+04 E0= -.14242461E+04  d E =-.725006E-18  mag=    -1.0001
```

There the difference is −1424.2461 − (−1420.4321) = −3.814 eV. The error bar is √(0.000² + 0.003²), which is rounded to 0.01 eV.

Against the pure elements, with E_F = 0, E_f = −3.814 − (−13.063) + (−5.676) = 3.57 ± 0.01 eV. It becomes 3.57 − (0.09) + (−2.32) = 1.16 eV when O-rich and 3.57 − (−0.85) + (−4.21) = 0.22 eV when O-poor.

##### Its transition levels

Its lowest states cross where E_F = (3.57 − (2.86))/1 = 0.71 eV, from +1 to 0. This leaves out charge −1, for which no run reached a usable energy, and which could add a level or replace one.

#### The O vacancy, on site O1

##### Charge +2

VASP printed this energy after each step of the relaxation, in eV, and then these last iterations.

```
   1 F= -.14093837E+04 E0= -.14093793E+04  d E =-.881419E-02  mag=    -0.0000
   1 F= -.14096450E+04 E0= -.14096405E+04  d E =-.140964E+04  mag=    -0.0000
   2 F= -.14098751E+04 E0= -.14098701E+04  d E =-.140988E+04  mag=    -0.0000
   3 F= -.14100585E+04 E0= -.14100540E+04  d E =-.141006E+04  mag=     0.0000
   4 F= -.14102159E+04 E0= -.14102127E+04  d E =-.141022E+04  mag=     0.0000
   5 F= -.14103875E+04 E0= -.14103848E+04  d E =-.141039E+04  mag=     0.0000
   6 F= -.14104813E+04 E0= -.14104792E+04  d E =-.141048E+04  mag=    -0.0000
   7 F= -.14104013E+04 E0= -.14104003E+04  d E =-.141040E+04  mag=    -0.0000
   8 F= -.14107282E+04 E0= -.14107272E+04  d E =-.141073E+04  mag=    -0.0000
   9 F= -.14108970E+04 E0= -.14108970E+04  d E =-.141090E+04  mag=    -0.0000
  10 F= -.14108937E+04 E0= -.14108937E+04  d E =-.141089E+04  mag=    -0.0000
  11 F= -.14108911E+04 E0= -.14108911E+04  d E =-.141089E+04  mag=     0.0000
  12 F= -.14110101E+04 E0= -.14110101E+04  d E =-.141101E+04  mag=     0.0000
  13 F= -.14110279E+04 E0= -.14110279E+04  d E =-.141103E+04  mag=     0.0000
  14 F= -.14111318E+04 E0= -.14111318E+04  d E =-.141113E+04  mag=     0.0000
  15 F= -.14111649E+04 E0= -.14111649E+04  d E =-.141116E+04  mag=    -0.0000
  16 F= -.14112121E+04 E0= -.14112121E+04  d E =-.141121E+04  mag=     0.0000
  17 F= -.14112347E+04 E0= -.14112347E+04  d E =-.141123E+04  mag=     0.0000
  18 F= -.14112450E+04 E0= -.14112450E+04  d E =-.141124E+04  mag=     0.0000
  19 F= -.14112420E+04 E0= -.14112420E+04  d E =-.141124E+04  mag=     0.0000
  20 F= -.14112568E+04 E0= -.14112568E+04  d E =-.141126E+04  mag=     0.0000
  21 F= -.14112571E+04 E0= -.14112571E+04  d E =-.141126E+04  mag=     0.0000
  22 F= -.14112665E+04 E0= -.14112665E+04  d E =-.141127E+04  mag=     0.0000
  23 F= -.14112659E+04 E0= -.14112659E+04  d E =-.141127E+04  mag=     0.0000
  24 F= -.14112685E+04 E0= -.14112685E+04  d E =-.141127E+04  mag=     0.0000
  25 F= -.14112695E+04 E0= -.14112695E+04  d E =-.141127E+04  mag=     0.0000
   1 F= -.14112722E+04 E0= -.14112722E+04  d E =-.127361E-15  mag=     0.0000
   1 F= -.14111728E+04 E0= -.14111728E+04  d E =-.505322E-14  mag=     0.0000
   1 F= -.14112702E+04 E0= -.14112702E+04  d E =-.184406E-14  mag=     0.0000

       N       E                     dE             d eps       ncg     rms          rms(c)
...
DAV:  14    -0.141127198579E+04    0.60361E-02   -0.21034E-02  2640   0.635E-01    0.277E-01
DAV:  15    -0.141127151455E+04    0.47124E-03   -0.22715E-02  2552   0.338E-01    0.208E-01
DAV:  16    -0.141127118798E+04    0.32657E-03   -0.33894E-03  2336   0.181E-01    0.187E-01
DAV:  17    -0.141127033491E+04    0.85307E-03   -0.18118E-03  1816   0.194E-01    0.111E-01
DAV:  18    -0.141127019360E+04    0.14131E-03   -0.34903E-03  2296   0.165E-01    0.838E-02
DAV:  19    -0.141127022564E+04   -0.32046E-04   -0.85019E-04  1280   0.838E-02
   1 F= -.14112702E+04 E0= -.14112702E+04  d E =-.184406E-14  mag=     0.0000

  free  energy   TOTEN  =     -1411.27022564 eV
  energy  without entropy=    -1411.27022564  energy(sigma->0) =    -1411.27022564
```

At this charge every ion could keep its nominal one. It started from the perfect crystal's positions, slightly shaken. In 29 steps F fell by 1.89 eV, E0 ended at −1411.2702 eV, and the largest force ended at 0.057 eV/Å. The cell's moment is 0.00 μB, against 0.00 without the defect. The relaxation and the second sampling of k took 345 min of wall time on 16 CPU cores.

Its atoms are O 1 to 7, Al 8 to 15, Cr 16 to 23, Ga 24 to 31, Br 32 to 95 and Ag 96 to 103. These are the relaxed atoms nearest to the defect, and any others that moved far, with the moments that VASP found in their spheres.

| Atom | From the defect (Å) | Offset x, y, z (Å) | Moved (Å) | Moment (μB) |
|---|---|---|---|---|
| Cr21 | 2.10 | 0.13 0.50 2.03 | 0.15 | −2.87 |
| Al12 | 2.97 | −0.85 −2.84 0.17 | 1.24 | 0.00 |
| Ag96 | 3.04 | 2.98 −0.28 −0.56 | 0.82 | 0.01 |
| Br78 | 3.06 | −0.95 −1.80 2.29 | 0.05 | 0.03 |
| Br42 | 3.08 | 2.32 −0.52 1.97 | 0.21 | 0.04 |
| Br87 | 3.11 | −1.31 2.18 −1.80 | 0.47 | 0.00 |
| Ga31 | 3.13 | 0.71 2.85 −1.08 | 1.42 | 0.00 |
| Br86 | 3.15 | −2.14 1.50 1.77 | 0.09 | 0.04 |
| Br48 | 3.21 | 1.15 2.71 1.28 | 0.33 | 0.03 |
| Br79 | 3.27 | 1.19 −2.95 −0.78 | 0.16 | 0.00 |
| Br75 | 3.32 | −2.39 −1.94 −1.24 | 0.21 | 0.00 |
| Br52 | 3.77 | 2.52 1.84 −2.12 | 0.91 | 0.00 |
| Br49 | 4.46 | −0.49 −0.81 −4.36 | 0.14 | 0.00 |
| Br67 | 4.50 | 0.15 1.02 4.38 | 0.14 | 0.07 |
| Ag100 | 5.09 | −4.90 −1.31 −0.40 | 0.44 | 0.00 |
| Br64 | 5.38 | −1.48 −5.11 0.81 | 0.34 | −0.01 |
| Br43 | 5.48 | 4.99 −1.93 −1.19 | 0.41 | 0.00 |
| Br59 | 5.58 | 0.70 5.41 −1.20 | 0.47 | 0.00 |
| Br63 | 6.48 | 4.32 4.81 −0.53 | 0.35 | 0.00 |
| Al10 | 6.71 | 2.64 6.17 0.11 | 0.33 | 0.00 |
| Br47 | 7.62 | −6.88 −3.13 −0.95 | 0.41 | 0.00 |
| Ag98 | 9.55 | 6.20 7.26 −0.17 | 0.42 | 0.00 |

VASP's levels round the last filled one were these, in eV.

```
 spin component 1
 k-point     1 :       0.2720   -0.2300    0.2920
  band No.  band energies     occupation
    403      -0.0713      1.00000
    404      -0.0199      1.00000
    405      -0.0079      1.00000
    406       0.0225      1.00000
    407       0.0545      1.00000
    408       0.1726      1.00000
    409       1.2901      0.00000
    410       2.0298      0.00000
    411       2.1300      0.00000
    412       2.1981      0.00000
    413       2.3425      0.00000
    414       2.4630      0.00000
 spin component 2
 k-point     1 :       0.2720   -0.2300    0.2920
  band No.  band energies     occupation
    403      -0.0513      1.00000
    404      -0.0307      1.00000
    405       0.0036      1.00000
    406       0.0495      1.00000
    407       0.0776      1.00000
    408       0.1214      1.00000
    409       0.7179      0.00000
    410       1.6007      0.00000
    411       1.9652      0.00000
    412       2.1552      0.00000
    413       2.1862      0.00000
    414       2.4712      0.00000
```

The mean potential at the atoms differs from the perfect cell's so that +0.053 eV is added to each, and the perfect cell's highest filled level, −0.016 eV, is taken away. The shares are from VASP's projections on the atoms.

| Spin | Band | Level (eV) | Filling | Atoms spanned | Largest shares |
|---|---|---|---|---|---|
| up | 407 | 0.12 | 1.00 | 5.3 | Ag101 37%, Br77 19%, Ag97 9% |
| up | 408 | 0.24 | 1.00 | 4.7 | Ag97 41%, Br45 15%, Ag101 9% |
| up | 409 | 1.36 | 0.00 | 1.8 | Cr23 74%, Br94 12%, Br90 3% |
| down | 406 | 0.12 | 1.00 | 5 | Ag100 37%, Br74 23%, Br47 8% |
| down | 407 | 0.15 | 1.00 | 7.6 | Ag99 26%, Ag103 18%, Br61 12% |
| down | 408 | 0.19 | 1.00 | 4.5 | Ag97 42%, Br45 13%, Ag101 10% |
| down | 409 | 0.79 | 0.00 | 1.9 | Cr21 71%, Br67 14%, Br42 4% |
| down | 410 | 1.67 | 0.00 | 2.1 | Cr21 68%, Br42 8%, Br86 7% |

VASP's potentials at the atoms were these, in eV.

```
       1 -78.3038       2 -78.2598       3 -78.5370       4 -78.3351       5 -78.3157
       6 -78.8400       7 -78.4626       8 -82.4913       9 -82.3878      10 -82.9700
      11 -82.4190      12 -83.4905      13 -82.4212      14 -82.8506      15 -82.5068
      16-161.0429      17-161.0487      18-161.0684      19-161.1775      20-161.1070
      21-161.7436      22-161.2847      23-161.5142      24 -74.2672      25 -74.2699
      26 -74.1283      27 -74.1630      28 -74.2839      29 -74.7924      30 -74.1153
      31 -75.2277      32 -69.5155      33 -69.2747      34 -68.8489      35 -69.0668
      36 -69.3253      37 -69.4683      38 -69.1496      39 -68.7664      40 -69.1433
      41 -69.3888      42 -69.3281      43 -69.2565      44 -68.8585      45 -68.6350
      46 -69.4197      47 -69.0708      48 -70.3243      49 -69.0504      50 -68.6995
      51 -69.1129      52 -69.8906      53 -69.4322      54 -69.1124      55 -68.7197
      56 -69.1614      57 -69.4301      58 -68.7680      59 -70.7003      60 -68.9006
      61 -68.6424      62 -69.7055      63 -69.1314      64 -70.4133      65 -69.2731
      66 -68.8024      67 -69.8674      68 -69.7034      69 -69.5564      70 -69.4065
      71 -69.1944      72 -69.1460      73 -69.4745      74 -68.5488      75 -69.4798
      76 -68.8938      77 -68.6027      78 -70.1893      79 -69.1608      80 -69.4263
      81 -69.1245      82 -68.6968      83 -69.3147      84 -69.1535      85 -69.3820
      86 -69.5428      87 -69.3944      88 -69.1977      89 -69.5584      90 -68.9596
      91 -69.4372      92 -68.9015      93 -68.7855      94 -69.9933      95 -69.3322
      96 -81.7163      97 -81.0042      98 -81.2801      99 -81.0832     100 -81.0910
     101 -80.9875     102 -81.5989     103 -81.0937
```

The point-charge model gives +1.218 eV for the images. Beyond 7.61 Å the 45 far atoms' potentials differ from the model's by +0.168 V, with a scatter of 0.174 V. So E_corr = 1.218 − (+2)(0.168) = +0.882 eV.

E_defect − E_perfect = −1411.2702 − (−1420.4327) = 9.162 eV.

With the second sampling of k the same atoms gave this.

```
   1 F= -.14112692E+04 E0= -.14112692E+04  d E =-.861101E-45  mag=     0.0000
```

There the difference is −1411.2692 − (−1420.4321) = 9.163 eV. The error bar is √(0.000² + 0.347² + 0.005²), which is rounded to 0.35 eV.

Against the pure elements, with E_F = 0, E_f = 9.162 + (0.882) + (−5.676) + (+2)(−0.006) = 4.36 ± 0.35 eV. It becomes 4.36 + (−2.32) = 2.03 eV when O-rich and 4.36 + (−4.21) = 0.15 eV when O-poor.

##### Charge +1

VASP printed this energy after each step of the relaxation, in eV, and then these last iterations.

```
   1 F= -.14090553E+04 E0= -.14090523E+04  d E =-.610403E-02  mag=    -0.9989
   1 F= -.14095665E+04 E0= -.14095665E+04  d E =-.140957E+04  mag=    -0.9988
   2 F= -.14097378E+04 E0= -.14097378E+04  d E =-.140974E+04  mag=    -1.0008
   3 F= -.14098317E+04 E0= -.14098317E+04  d E =-.140983E+04  mag=    -0.9991
   4 F= -.14099918E+04 E0= -.14099918E+04  d E =-.140999E+04  mag=    -0.9992
   5 F= -.14101499E+04 E0= -.14101499E+04  d E =-.141015E+04  mag=    -0.9992
   6 F= -.14102768E+04 E0= -.14102768E+04  d E =-.141028E+04  mag=    -1.0003
   7 F= -.14103481E+04 E0= -.14103481E+04  d E =-.141035E+04  mag=    -1.0002
   8 F= -.14103822E+04 E0= -.14103822E+04  d E =-.141038E+04  mag=    -1.0002
   9 F= -.14104472E+04 E0= -.14104472E+04  d E =-.141045E+04  mag=    -1.0008
  10 F= -.14104853E+04 E0= -.14104853E+04  d E =-.141049E+04  mag=    -1.0000
  11 F= -.14105253E+04 E0= -.14105253E+04  d E =-.141053E+04  mag=    -0.9999
  12 F= -.14105269E+04 E0= -.14105269E+04  d E =-.141053E+04  mag=    -1.0000
  13 F= -.14105506E+04 E0= -.14105506E+04  d E =-.141055E+04  mag=    -1.0002
  14 F= -.14105533E+04 E0= -.14105533E+04  d E =-.141055E+04  mag=    -0.9998
  15 F= -.14105574E+04 E0= -.14105574E+04  d E =-.141056E+04  mag=    -1.0000
  16 F= -.14105606E+04 E0= -.14105606E+04  d E =-.141056E+04  mag=    -0.9998
  17 F= -.14105634E+04 E0= -.14105634E+04  d E =-.141056E+04  mag=    -1.0000
  18 F= -.14105641E+04 E0= -.14105641E+04  d E =-.141056E+04  mag=    -1.0001
   1 F= -.14105661E+04 E0= -.14105661E+04  d E =-.703300E-44  mag=    -1.0000

       N       E                     dE             d eps       ncg     rms          rms(c)
...
DAV:   5    -0.141056628907E+04   -0.91520E-02   -0.82994E-02  2216   0.822E-01    0.612E-01
DAV:   6    -0.141056684060E+04   -0.55153E-03   -0.13516E-02  3200   0.386E-01    0.376E-01
DAV:   7    -0.141056669417E+04    0.14643E-03   -0.29502E-03  1768   0.132E-01    0.317E-01
DAV:   8    -0.141056628108E+04    0.41309E-03   -0.80313E-04  1224   0.127E-01    0.179E-01
DAV:   9    -0.141056610632E+04    0.17476E-03   -0.21965E-03  2064   0.169E-01    0.726E-02
DAV:  10    -0.141056612077E+04   -0.14446E-04   -0.49728E-04  1008   0.699E-02
   1 F= -.14105661E+04 E0= -.14105661E+04  d E =-.703300E-44  mag=    -1.0000

  free  energy   TOTEN  =     -1410.56612077 eV
  energy  without entropy=    -1410.56612077  energy(sigma->0) =    -1410.56612077
```

It has 1 electron more than the nominal charges would give. It started from the perfect crystal's positions, with the bonds round one or two ions bent to hold the extra charge, slightly shaken. In 20 steps F fell by 1.51 eV, E0 ended at −1410.5661 eV, and the largest force ended at 0.069 eV/Å. The cell's moment is −1.00 μB, against 0.00 without the defect. The relaxation and the second sampling of k took 183 min of wall time on 16 CPU cores.

Its atoms are O 1 to 7, Al 8 to 15, Cr 16 to 23, Ga 24 to 31, Br 32 to 95 and Ag 96 to 103. These are the relaxed atoms nearest to the defect, and any others that moved far, with the moments that VASP found in their spheres.

| Atom | From the defect (Å) | Offset x, y, z (Å) | Moved (Å) | Moment (μB) |
|---|---|---|---|---|
| Cr21 | 2.19 | 0.16 0.53 2.12 | 0.23 | −3.43 |
| Ga31 | 2.54 | 0.82 2.11 −1.17 | 0.71 | −0.01 |
| Al12 | 2.98 | −0.86 −2.84 0.21 | 1.27 | 0.00 |
| Br78 | 3.09 | −1.09 −1.81 2.25 | 0.15 | 0.01 |
| Br48 | 3.15 | 1.34 2.67 1.00 | 0.22 | 0.01 |
| Br86 | 3.21 | −2.09 1.63 1.80 | 0.11 | 0.03 |
| Br87 | 3.24 | −1.24 2.21 −2.02 | 0.27 | 0.00 |
| Ag96 | 3.28 | 3.17 −0.80 −0.17 | 0.26 | 0.00 |
| Br42 | 3.32 | 2.38 −0.58 2.24 | 0.17 | 0.02 |
| Br75 | 3.37 | −2.35 −2.02 −1.32 | 0.10 | 0.00 |
| Br79 | 3.37 | 1.20 −3.08 −0.67 | 0.10 | 0.00 |
| Br52 | 3.50 | 2.53 1.01 −2.20 | 0.08 | 0.00 |
| Br49 | 4.48 | −0.51 −0.92 −4.36 | 0.12 | 0.00 |
| Br67 | 4.76 | 0.15 1.22 4.60 | 0.30 | 0.02 |

VASP's levels round the last filled one were these, in eV.

```
 spin component 1
 k-point     1 :       0.2720   -0.2300    0.2920
  band No.  band energies     occupation
    403      -0.0903      1.00000
    404      -0.0695      1.00000
    405      -0.0548      1.00000
    406      -0.0372      1.00000
    407       0.0298      1.00000
    408       0.0509      1.00000
    409       1.3182      0.00000
    410       2.0321      0.00000
    411       2.0686      0.00000
    412       2.1246      0.00000
    413       2.3322      0.00000
    414       2.5751      0.00000
 spin component 2
 k-point     1 :       0.2720   -0.2300    0.2920
  band No.  band energies     occupation
    404      -0.0366      1.00000
    405      -0.0182      1.00000
    406       0.0107      1.00000
    407       0.0843      1.00000
    408       0.1407      1.00000
    409       0.5249      1.00000
    410       2.0935      0.00000
    411       2.1261      0.00000
    412       2.2311      0.00000
    413       2.6230      0.00000
    414       2.6834      0.00000
    415       2.7056      0.00000
```

The mean potential at the atoms differs from the perfect cell's so that +0.012 eV is added to each, and the perfect cell's highest filled level, −0.016 eV, is taken away. The shares are from VASP's projections on the atoms.

| Spin | Band | Level (eV) | Filling | Atoms spanned | Largest shares |
|---|---|---|---|---|---|
| up | 408 | 0.08 | 1.00 | 5.9 | Ag103 33%, Ag99 17%, Br93 13% |
| up | 409 | 1.35 | 0.00 | 1.8 | Cr23 74%, Br94 12%, Br64 3% |
| down | 407 | 0.11 | 1.00 | 5.6 | Ag103 35%, Br93 19%, Cr21 9% |
| down | 408 | 0.17 | 1.00 | 7.7 | Cr21 23%, Br67 18%, Ag99 16% |
| down | 409 | 0.55 | 1.00 | 2.2 | Cr21 66%, Br67 16%, Br42 4% |
| down | 410 | 2.12 | 0.00 | 3 | Cr17 53%, Cr18 20%, Br80 6% |

VASP's potentials at the atoms were these, in eV.

```
       1 -78.3930       2 -78.3847       3 -78.4427       4 -78.3474       5 -78.4459
       6 -78.8341       7 -78.2686       8 -82.5763       9 -82.5154      10 -82.6520
      11 -82.4573      12 -83.4056      13 -82.5613      14 -82.8236      15 -82.4358
      16-161.1183      17-161.1161      18-161.1058      19-161.1577      20-161.2065
      21-159.0046      22-160.9961      23-161.5318      24 -74.2688      25 -74.2803
      26 -74.2556      27 -74.2689      28 -74.1656      29 -74.7694      30 -74.2970
      31 -75.3896      32 -69.5259      33 -69.2990      34 -68.8268      35 -69.1264
      36 -69.3041      37 -69.4962      38 -69.1887      39 -68.7970      40 -69.2942
      41 -69.4866      42 -68.6337      43 -69.3790      44 -68.9633      45 -68.7524
      46 -69.5279      47 -69.0960      48 -70.2109      49 -69.2401      50 -68.8054
      51 -69.1603      52 -70.0838      53 -69.5762      54 -69.1643      55 -68.8159
      56 -69.2044      57 -69.4747      58 -68.7062      59 -69.5846      60 -68.8955
      61 -68.6728      62 -69.5783      63 -69.0821      64 -70.4139      65 -69.1639
      66 -68.7108      67 -68.7017      68 -69.6265      69 -69.4016      70 -69.4288
      71 -69.1927      72 -69.2656      73 -69.5807      74 -68.6383      75 -69.5454
      76 -69.0394      77 -68.6832      78 -69.7326      79 -69.2525      80 -69.5051
      81 -69.2537      82 -68.8655      83 -69.3932      84 -69.2838      85 -69.4910
      86 -69.0164      87 -69.7261      88 -69.2074      89 -69.4332      90 -68.9849
      91 -69.4000      92 -68.8925      93 -68.5406      94 -69.9791      95 -69.2308
      96 -81.4651      97 -81.1673      98 -81.2070      99 -81.0927     100 -81.1963
     101 -81.1240     102 -81.3979     103 -81.0327
```

The point-charge model gives +0.305 eV for the images. Beyond 7.61 Å the 44 far atoms' potentials differ from the model's by +0.084 V, with a scatter of 0.150 V. So E_corr = 0.305 − (+1)(0.084) = +0.221 eV.

E_defect − E_perfect = −1410.5661 − (−1420.4327) = 9.867 eV.

With the second sampling of k the same atoms gave this.

```
   1 F= -.14105658E+04 E0= -.14105658E+04  d E =-.266189E-97  mag=    -1.0002
```

There the difference is −1410.5658 − (−1420.4321) = 9.866 eV. The error bar is √(0.000² + 0.150² + 0.002²), which is rounded to 0.15 eV.

Against the pure elements, with E_F = 0, E_f = 9.867 + (0.221) + (−5.676) + (+1)(−0.006) = 4.40 ± 0.15 eV. It becomes 4.40 + (−2.32) = 2.08 eV when O-rich and 4.40 + (−4.21) = 0.20 eV when O-poor.

##### Charge 0

VASP printed this energy after each step of the relaxation, in eV, and then these last iterations.

```
   1 F= -.14092291E+04 E0= -.14092291E+04  d E =-.346788E-23  mag=     0.0000
   1 F= -.14095536E+04 E0= -.14095536E+04  d E =-.140955E+04  mag=    -0.0001
   2 F= -.14097045E+04 E0= -.14097045E+04  d E =-.140970E+04  mag=    -0.0001
   3 F= -.14097405E+04 E0= -.14097405E+04  d E =-.140974E+04  mag=     0.0000
   4 F= -.14097575E+04 E0= -.14097575E+04  d E =-.140976E+04  mag=    -0.0000
   5 F= -.14097633E+04 E0= -.14097633E+04  d E =-.140976E+04  mag=    -0.0001
   6 F= -.14097655E+04 E0= -.14097655E+04  d E =-.140977E+04  mag=    -0.0001
   7 F= -.14097665E+04 E0= -.14097665E+04  d E =-.140977E+04  mag=     0.0001
   8 F= -.14097671E+04 E0= -.14097671E+04  d E =-.140977E+04  mag=    -0.0000
   9 F= -.14097680E+04 E0= -.14097680E+04  d E =-.140977E+04  mag=    -0.0000
  10 F= -.14097677E+04 E0= -.14097677E+04  d E =-.140977E+04  mag=    -0.0001
  11 F= -.14097697E+04 E0= -.14097697E+04  d E =-.140977E+04  mag=     0.0000
  12 F= -.14097695E+04 E0= -.14097695E+04  d E =-.140977E+04  mag=     0.0001
  13 F= -.14097703E+04 E0= -.14097703E+04  d E =-.140977E+04  mag=     0.0000
   1 F= -.14097703E+04 E0= -.14097703E+04  d E =-.105387E-40  mag=     0.0000

       N       E                     dE             d eps       ncg     rms          rms(c)
...
DAV:   7    -0.140977419423E+04    0.17321E-02   -0.37986E-03  2128   0.197E-01    0.365E-01
DAV:   8    -0.140977197368E+04    0.22205E-02   -0.48085E-03  2592   0.243E-01    0.178E-01
DAV:   9    -0.140977118011E+04    0.79357E-03   -0.34807E-03  2568   0.164E-01    0.121E-01
DAV:  10    -0.140977063074E+04    0.54938E-03   -0.59914E-04  1184   0.113E-01    0.728E-02
DAV:  11    -0.140977029853E+04    0.33221E-03   -0.21593E-03  2048   0.149E-01    0.638E-02
DAV:  12    -0.140977031798E+04   -0.19450E-04   -0.90368E-04  1360   0.776E-02
   1 F= -.14097703E+04 E0= -.14097703E+04  d E =-.105387E-40  mag=     0.0000

  free  energy   TOTEN  =     -1409.77031798 eV
  energy  without entropy=    -1409.77031798  energy(sigma->0) =    -1409.77031798
```

It has 2 electrons more than the nominal charges would give. It started from PET-MAD's structure, with the bonds round one or two ions bent to hold the extra charge, slightly shaken. In 15 steps F fell by 0.54 eV, E0 ended at −1409.7703 eV, and the largest force ended at 0.059 eV/Å. The cell's moment is 0.00 μB, against 0.00 without the defect. The relaxation and the second sampling of k took 76 min of wall time on 16 CPU cores.

Its atoms are O 1 to 7, Al 8 to 15, Cr 16 to 23, Ga 24 to 31, Br 32 to 95 and Ag 96 to 103. These are the relaxed atoms nearest to the defect, and any others that moved far, with the moments that VASP found in their spheres.

| Atom | From the defect (Å) | Offset x, y, z (Å) | Moved (Å) | Moment (μB) |
|---|---|---|---|---|
| Ga31 | 1.35 | 0.33 1.05 −0.78 | 0.53 | 0.04 |
| Al12 | 1.51 | −0.40 −1.46 −0.08 | 0.23 | 0.02 |
| Cr21 | 2.02 | 0.14 0.57 1.94 | 0.06 | −2.90 |
| Br78 | 2.95 | −0.95 −1.72 2.20 | 0.07 | 0.02 |
| Br48 | 3.02 | 1.10 2.64 0.96 | 0.06 | 0.02 |
| Br87 | 3.19 | −1.32 2.10 −2.00 | 0.36 | 0.02 |
| Br42 | 3.21 | 2.37 −0.47 2.12 | 0.05 | 0.02 |
| Br86 | 3.22 | −2.18 1.58 1.76 | 0.01 | 0.04 |
| Br52 | 3.24 | 2.30 0.88 −2.10 | 0.22 | 0.02 |
| Br79 | 3.24 | 1.22 −2.90 −0.78 | 0.20 | 0.01 |
| Br75 | 3.26 | −2.32 −1.89 −1.29 | 0.23 | 0.01 |
| Ag96 | 3.43 | 3.31 −0.83 −0.29 | 0.28 | 0.00 |
| Br49 | 4.47 | −0.50 −0.96 −4.33 | 0.11 | 0.00 |
| Br67 | 4.51 | 0.16 1.14 4.36 | 0.04 | 0.04 |

These pairs are much closer than any of their kind in the perfect crystal: Al–Ga at 2.70 Å.

VASP's levels round the last filled one were these, in eV.

```
 spin component 1
 k-point     1 :       0.2720   -0.2300    0.2920
  band No.  band energies     occupation
    404      -0.1318      1.00000
    405      -0.1257      1.00000
    406      -0.1124      1.00000
    407      -0.0998      1.00000
    408      -0.0456      1.00000
    409      -0.0144      1.00000
    410       1.9891      0.00000
    411       2.0072      0.00000
    412       2.0254      0.00000
    413       2.0429      0.00000
    414       2.5728      0.00000
    415       2.5867      0.00000
 spin component 2
 k-point     1 :       0.2720   -0.2300    0.2920
  band No.  band energies     occupation
    404      -0.1478      1.00000
    405      -0.1239      1.00000
    406      -0.1135      1.00000
    407      -0.0826      1.00000
    408      -0.0665      1.00000
    409      -0.0486      1.00000
    410       1.6943      0.00000
    411       1.9628      0.00000
    412       1.9943      0.00000
    413       2.0236      0.00000
    414       2.2212      0.00000
    415       2.5124      0.00000
```

The mean potential at the atoms differs from the perfect cell's so that +0.023 eV is added to each, and the perfect cell's highest filled level, −0.016 eV, is taken away. The shares are from VASP's projections on the atoms.

| Spin | Band | Level (eV) | Filling | Atoms spanned | Largest shares |
|---|---|---|---|---|---|
| up | 409 | 0.03 | 1.00 | 8.5 | Ag97 27%, Br45 12%, Ag101 11% |
| up | 410 | 2.03 | 0.00 | 5.6 | Cr23 33%, Cr16 22%, Cr20 12% |
| down | 409 | −0.01 | 1.00 | 22 | Ag97 10%, Ag96 10%, Ag99 8% |
| down | 410 | 1.73 | 0.00 | 2.6 | Cr21 61%, Ga31 9%, Br67 8% |

E_defect − E_perfect = −1409.7703 − (−1420.4327) = 10.662 eV.

With the second sampling of k the same atoms gave this.

```
   1 F= -.14097690E+04 E0= -.14097690E+04  d E =-.118562E-23  mag=    -0.0001
```

There the difference is −1409.7690 − (−1420.4321) = 10.663 eV. The error bar is √(0.001² + 0.001²), which is rounded to 0.01 eV.

Against the pure elements, with E_F = 0, E_f = 10.662 + (−5.676) = 4.99 ± 0.01 eV. It becomes 4.99 + (−2.32) = 2.66 eV when O-rich and 4.99 + (−4.21) = 0.78 eV when O-poor.

##### Charge −1

VASP printed this energy after each step of the relaxation, in eV, and then these last iterations.

```
   1 F= -.14070207E+04 E0= -.14070161E+04  d E =-.915859E-02  mag=    -0.8267
   1 F= -.14077473E+04 E0= -.14077449E+04  d E =-.140775E+04  mag=    -1.0000
   2 F= -.14081380E+04 E0= -.14081380E+04  d E =-.140814E+04  mag=    -1.0000
   3 F= -.14082629E+04 E0= -.14082629E+04  d E =-.140826E+04  mag=    -1.0005
   4 F= -.14083326E+04 E0= -.14083326E+04  d E =-.140833E+04  mag=    -1.0003
   5 F= -.14083572E+04 E0= -.14083572E+04  d E =-.140836E+04  mag=    -1.0001
   6 F= -.14083730E+04 E0= -.14083730E+04  d E =-.140837E+04  mag=    -1.0000
   7 F= -.14083819E+04 E0= -.14083819E+04  d E =-.140838E+04  mag=    -0.9999
   8 F= -.14083881E+04 E0= -.14083881E+04  d E =-.140839E+04  mag=    -0.9999
   9 F= -.14083919E+04 E0= -.14083919E+04  d E =-.140839E+04  mag=    -1.0000
  10 F= -.14083950E+04 E0= -.14083950E+04  d E =-.140840E+04  mag=    -1.0000
  11 F= -.14083969E+04 E0= -.14083969E+04  d E =-.140840E+04  mag=    -1.0000
  12 F= -.14083950E+04 E0= -.14083950E+04  d E =-.140839E+04  mag=    -1.0000
  13 F= -.14084000E+04 E0= -.14084000E+04  d E =-.140840E+04  mag=    -1.0000
  14 F= -.14083993E+04 E0= -.14083993E+04  d E =-.140840E+04  mag=    -1.0000
  15 F= -.14084021E+04 E0= -.14084021E+04  d E =-.140840E+04  mag=    -1.0000
  16 F= -.14084005E+04 E0= -.14084005E+04  d E =-.140840E+04  mag=    -1.0000
  17 F= -.14084048E+04 E0= -.14084048E+04  d E =-.140840E+04  mag=    -1.0000
  18 F= -.14084048E+04 E0= -.14084048E+04  d E =-.140840E+04  mag=    -1.0000
  19 F= -.14084070E+04 E0= -.14084070E+04  d E =-.140841E+04  mag=    -1.0000
  20 F= -.14084075E+04 E0= -.14084075E+04  d E =-.140841E+04  mag=    -1.0000
  21 F= -.14084107E+04 E0= -.14084107E+04  d E =-.140841E+04  mag=    -1.0000
  22 F= -.14084014E+04 E0= -.14084014E+04  d E =-.140840E+04  mag=    -1.0000
  23 F= -.14084144E+04 E0= -.14084144E+04  d E =-.140841E+04  mag=    -1.0000
  24 F= -.14084147E+04 E0= -.14084147E+04  d E =-.140841E+04  mag=    -1.0000
  25 F= -.14084180E+04 E0= -.14084180E+04  d E =-.140842E+04  mag=    -1.0000
  26 F= -.14084115E+04 E0= -.14084115E+04  d E =-.140841E+04  mag=    -1.0000
  27 F= -.14084216E+04 E0= -.14084216E+04  d E =-.140842E+04  mag=    -1.0000
   1 F= -.14084236E+04 E0= -.14084236E+04  d E =-.214937E-17  mag=    -1.0000
   1 F= -.14084082E+04 E0= -.14084082E+04  d E =-.167054E-16  mag=    -1.0000
   1 F= -.14084268E+04 E0= -.14084268E+04  d E =-.970206E-14  mag=    -1.0000
   1 F= -.14084218E+04 E0= -.14084218E+04  d E =-.394141E-17  mag=    -0.9997
   1 F= -.14084294E+04 E0= -.14084294E+04  d E =-.136958E-14  mag=    -1.0000
   1 F= -.14083485E+04 E0= -.14083485E+04  d E =-.482402-104  mag=    -1.0000
   1 F= -.14084294E+04 E0= -.14084294E+04  d E =-.112318E-11  mag=    -1.0003

       N       E                     dE             d eps       ncg     rms          rms(c)
...
DAV:  15    -0.140842693728E+04    0.87659E-02   -0.42088E-02  2032   0.102E+00    0.491E-01
DAV:  16    -0.140842937964E+04   -0.24424E-02   -0.44823E-02  2744   0.405E-01    0.317E-01
DAV:  17    -0.140842937707E+04    0.25769E-05   -0.34259E-03  2488   0.157E-01    0.240E-01
DAV:  18    -0.140842914979E+04    0.22728E-03   -0.29412E-03  2248   0.228E-01    0.151E-01
DAV:  19    -0.140842939325E+04   -0.24346E-03   -0.43319E-03  2448   0.154E-01    0.910E-02
DAV:  20    -0.140842943939E+04   -0.46140E-04   -0.58248E-04  1136   0.795E-02
   1 F= -.14084294E+04 E0= -.14084294E+04  d E =-.112318E-11  mag=    -1.0003

  free  energy   TOTEN  =     -1408.42943939 eV
  energy  without entropy=    -1408.42943939  energy(sigma->0) =    -1408.42943939
```

It has 3 electrons more than the nominal charges would give. It started from the perfect crystal's positions, with the bonds round one or two ions bent to hold the extra charge, slightly shaken. In 35 steps F fell by 1.41 eV, E0 ended at −1408.4294 eV, and the largest force ended at 0.048 eV/Å. The cell's moment is −1.00 μB, against 0.00 without the defect. The relaxation and the second sampling of k took 160 min of wall time on 16 CPU cores.

Its atoms are O 1 to 7, Al 8 to 15, Cr 16 to 23, Ga 24 to 31, Br 32 to 95 and Ag 96 to 103. These are the relaxed atoms nearest to the defect, and any others that moved far, with the moments that VASP found in their spheres.

| Atom | From the defect (Å) | Offset x, y, z (Å) | Moved (Å) | Moment (μB) |
|---|---|---|---|---|
| Ga31 | 1.40 | 0.26 0.90 −1.04 | 0.62 | −0.01 |
| Al12 | 1.50 | −0.40 −1.42 −0.28 | 0.35 | 0.00 |
| Cr21 | 2.17 | 0.26 0.66 2.05 | 0.23 | −3.42 |
| Br78 | 2.79 | −0.95 −1.67 2.02 | 0.28 | 0.01 |
| Br48 | 2.89 | 1.18 2.56 0.64 | 0.37 | 0.01 |
| Ag96 | 3.20 | 3.07 −0.79 −0.42 | 0.29 | 0.00 |
| Br42 | 3.30 | 2.49 −0.49 2.11 | 0.13 | 0.02 |
| Br86 | 3.30 | −2.07 1.74 1.89 | 0.21 | 0.03 |
| Br79 | 3.33 | 1.20 −2.99 −0.85 | 0.15 | 0.00 |
| Br87 | 3.38 | −1.28 2.24 −2.18 | 0.17 | −0.01 |
| Br52 | 3.42 | 2.31 0.85 −2.38 | 0.34 | −0.01 |
| Br75 | 3.46 | −2.36 −2.14 −1.36 | 0.10 | −0.01 |
| Br49 | 4.47 | −0.50 −1.03 −4.32 | 0.18 | 0.00 |
| Ag100 | 4.60 | −4.47 −1.01 −0.28 | 0.12 | 0.00 |
| Br67 | 4.84 | 0.19 1.19 4.68 | 0.34 | 0.01 |
| Ag99 | 6.99 | 2.00 2.94 6.01 | 1.06 | 0.00 |

These pairs are much closer than any of their kind in the perfect crystal: Al–Ga at 2.53 Å.

VASP's levels round the last filled one were these, in eV.

```
 spin component 1
 k-point     1 :       0.2720   -0.2300    0.2920
  band No.  band energies     occupation
    404      -0.1203      1.00000
    405      -0.0903      1.00000
    406      -0.0702      1.00000
    407       0.0488      1.00000
    408       0.0780      1.00000
    409       0.2459      1.00000
    410       1.8957      0.00000
    411       1.9212      0.00000
    412       1.9393      0.00000
    413       1.9753      0.00000
    414       2.4739      0.00000
    415       2.4875      0.00000
 spin component 2
 k-point     1 :       0.2720   -0.2300    0.2920
  band No.  band energies     occupation
    405      -0.0378      1.00000
    406       0.0478      1.00000
    407       0.1692      1.00000
    408       0.2659      1.00000
    409       0.3951      1.00000
    410       1.0647      1.00000
    411       1.9741      0.00000
    412       2.0071      0.00000
    413       2.0350      0.00000
    414       2.5588      0.00000
    415       2.5819      0.00000
    416       2.6080      0.00000
```

The mean potential at the atoms differs from the perfect cell's so that −0.013 eV is added to each, and the perfect cell's highest filled level, −0.016 eV, is taken away. The shares are from VASP's projections on the atoms.

| Spin | Band | Level (eV) | Filling | Atoms spanned | Largest shares |
|---|---|---|---|---|---|
| up | 409 | 0.25 | 1.00 | 8.8 | Br87 19%, Ga31 16%, Ag96 14% |
| up | 410 | 1.90 | 0.00 | 4.5 | Cr16 35%, Cr19 30%, Cr23 7% |
| up | 411 | 1.92 | 0.00 | 5.3 | Cr19 30%, Cr23 28%, Cr16 10% |
| down | 407 | 0.17 | 1.00 | 4.8 | Br42 37%, Ag96 18%, Cr21 18% |
| down | 408 | 0.27 | 1.00 | 5 | Cr21 28%, Ag96 26%, Br42 21% |
| down | 409 | 0.40 | 1.00 | 2.8 | Cr21 59%, Br67 8%, Br42 6% |
| down | 410 | 1.07 | 1.00 | 2.6 | Cr21 61%, Br67 9%, Ga31 7% |
| down | 411 | 1.98 | 0.00 | 3.2 | Cr17 52%, Cr18 19%, Br80 6% |

VASP's potentials at the atoms were these, in eV.

```
       1 -78.5127       2 -78.5773       3 -78.5765       4 -78.4687       5 -78.5488
       6 -78.5518       7 -78.4758       8 -82.6250       9 -82.6756      10 -82.6900
      11 -82.5086      12 -82.2703      13 -82.6833      14 -82.6922      15 -82.6468
      16-161.3081      17-161.2371      18-161.2172      19-161.3123      20-161.2771
      21-158.6196      22-161.1663      23-161.2936      24 -74.4183      25 -74.4970
      26 -74.4707      27 -74.4258      28 -74.4293      29 -74.4171      30 -74.4057
      31 -73.3624      32 -69.7081      33 -69.4629      34 -68.9505      35 -69.2840
      36 -69.4925      37 -69.6862      38 -69.3652      39 -69.0166      40 -69.3647
      41 -69.6815      42 -68.3326      43 -69.2747      44 -69.1547      45 -68.8107
      46 -69.6311      47 -69.0788      48 -68.7137      49 -69.3780      50 -68.9814
      51 -69.3535      52 -68.6623      53 -69.6113      54 -69.2688      55 -68.9713
      56 -69.3197      57 -69.6000      58 -68.8555      59 -69.3714      60 -68.6470
      61 -68.7464      62 -69.6881      63 -69.1262      64 -69.6808      65 -69.4016
      66 -68.9926      67 -69.0235      68 -69.4192      69 -69.6498      70 -69.3483
      71 -68.9278      72 -69.4204      73 -69.6557      74 -68.7926      75 -69.0948
      76 -69.1333      77 -68.8654      78 -69.1476      79 -68.7218      80 -69.6627
      81 -69.4704      82 -68.9123      83 -69.3546      84 -69.3809      85 -69.7153
      86 -68.9558      87 -68.1387      88 -69.3753      89 -69.6450      90 -68.8874
      91 -69.4481      92 -69.2092      93 -68.7549      94 -69.6979      95 -69.1415
      96 -81.0473      97 -81.2712      98 -81.3442      99 -81.2714     100 -81.2203
     101 -81.3534     102 -81.3243     103 -81.2840
```

The point-charge model gives +0.305 eV for the images. Beyond 7.61 Å the 41 far atoms' potentials differ from the model's by −0.026 V, with a scatter of 0.090 V. So E_corr = 0.305 − (−1)(−0.026) = +0.279 eV.

E_defect − E_perfect = −1408.4294 − (−1420.4327) = 12.003 eV.

With the second sampling of k the same atoms gave this.

```
   1 F= -.14084296E+04 E0= -.14084296E+04  d E =-.481843E-55  mag=    -1.0003
```

There the difference is −1408.4296 − (−1420.4321) = 12.002 eV. The error bar is √(0.001² + 0.090² + 0.002²), which is rounded to 0.09 eV.

Against the pure elements, with E_F = 0, E_f = 12.003 + (0.279) + (−5.676) + (−1)(−0.006) = 6.61 ± 0.09 eV. It becomes 6.61 + (−2.32) = 4.29 eV when O-rich and 6.61 + (−4.21) = 2.41 eV when O-poor.

##### Its transition levels

Its lowest states cross where E_F = (4.40 − (4.36))/1 = 0.05 eV, from +2 to +1, E_F = (4.99 − (4.40))/1 = 0.58 eV, from +1 to 0 and E_F = (6.61 − (4.99))/1 = 1.63 eV, from 0 to −1.

#### The O interstitial, from void 6

##### Charge 0, from void 1

VASP printed this energy after each step of the relaxation, in eV, and then these last iterations.

```
   1 F= -.14254881E+04 E0= -.14254881E+04  d E =-.487624E-17  mag=    -0.0008
   1 F= -.14255801E+04 E0= -.14255801E+04  d E =-.142558E+04  mag=     0.0000
   2 F= -.14256141E+04 E0= -.14256141E+04  d E =-.142561E+04  mag=     0.0000
   3 F= -.14256281E+04 E0= -.14256281E+04  d E =-.142563E+04  mag=    -0.0000
   4 F= -.14256409E+04 E0= -.14256409E+04  d E =-.142564E+04  mag=     0.0000
   5 F= -.14256303E+04 E0= -.14256303E+04  d E =-.142563E+04  mag=     0.0000
   6 F= -.14256525E+04 E0= -.14256525E+04  d E =-.142565E+04  mag=     0.0000
   7 F= -.14256645E+04 E0= -.14256645E+04  d E =-.142566E+04  mag=    -0.0000
   8 F= -.14256729E+04 E0= -.14256729E+04  d E =-.142567E+04  mag=    -0.0000
   9 F= -.14256776E+04 E0= -.14256776E+04  d E =-.142568E+04  mag=    -0.0000
  10 F= -.14256811E+04 E0= -.14256811E+04  d E =-.142568E+04  mag=    -0.0000
  11 F= -.14256846E+04 E0= -.14256846E+04  d E =-.142568E+04  mag=    -0.0000
  12 F= -.14256865E+04 E0= -.14256865E+04  d E =-.142569E+04  mag=    -0.0000
  13 F= -.14256880E+04 E0= -.14256880E+04  d E =-.142569E+04  mag=     0.0000
  14 F= -.14256891E+04 E0= -.14256891E+04  d E =-.142569E+04  mag=     0.0000
  15 F= -.14256899E+04 E0= -.14256899E+04  d E =-.142569E+04  mag=     0.0000
   1 F= -.14256905E+04 E0= -.14256905E+04  d E =-.102350E-11  mag=     0.0000

       N       E                     dE             d eps       ncg     rms          rms(c)
...
DAV:   9    -0.142569272134E+04    0.17811E-02   -0.88568E-03  2904   0.345E-01    0.191E-01
DAV:  10    -0.142569167762E+04    0.10437E-02   -0.55930E-03  2240   0.215E-01    0.145E-01
DAV:  11    -0.142569128232E+04    0.39530E-03   -0.22398E-03  2104   0.166E-01    0.836E-02
DAV:  12    -0.142569088602E+04    0.39630E-03   -0.59296E-04  1224   0.110E-01    0.607E-02
DAV:  13    -0.142569053055E+04    0.35546E-03   -0.11151E-03  1480   0.137E-01    0.612E-02
DAV:  14    -0.142569050582E+04    0.24737E-04   -0.17903E-03  1808   0.119E-01
   1 F= -.14256905E+04 E0= -.14256905E+04  d E =-.102350E-11  mag=     0.0000

  free  energy   TOTEN  =     -1425.69050582 eV
  energy  without entropy=    -1425.69050582  energy(sigma->0) =    -1425.69050582
```

It has 2 holes more than the nominal charges would give. It started from PET-OMat's structure, slightly shaken. In 17 steps F fell by 0.20 eV, E0 ended at −1425.6905 eV, and the largest force ended at 0.061 eV/Å. The cell's moment is 0.00 μB, against 0.00 without the defect. The relaxation and the second sampling of k took 90 min of wall time on 16 CPU cores.

Its atoms are O 1 to 9, Al 10 to 17, Cr 18 to 25, Ga 26 to 33, Br 34 to 97 and Ag 98 to 105. These are the relaxed atoms nearest to the defect, and any others that moved far, with the moments that VASP found in their spheres.

| Atom | From the defect (Å) | Offset x, y, z (Å) | Moved (Å) | Moment (μB) |
|---|---|---|---|---|
| O9 (the defect's) | 0.00 | 0.00 0.00 0.00 |  | 0.00 |
| Ga30 | 1.83 | 1.66 0.07 −0.77 | 0.19 | 0.00 |
| Br67 | 1.84 | −0.44 1.58 0.85 | 0.93 | 0.00 |
| O8 | 3.15 | 2.07 1.65 −1.71 | 0.15 | 0.00 |
| Br71 | 3.25 | 1.17 −1.11 −2.82 | 0.20 | 0.03 |
| Ag105 | 3.50 | −0.97 2.99 −1.55 | 0.27 | 0.00 |
| Br68 | 3.56 | 3.49 −0.60 0.39 | 0.14 | 0.00 |
| Br78 | 3.80 | −1.86 −3.16 −1.01 | 0.02 | 0.00 |
| Br61 | 4.08 | −2.25 −0.52 3.36 | 0.05 | 0.00 |
| Br65 | 4.26 | 1.34 −1.34 3.81 | 0.13 | 0.00 |
| Cr24 | 4.30 | 2.01 1.15 −3.63 | 0.06 | −2.80 |
| Br36 | 4.33 | −4.27 −0.62 0.43 | 0.08 | 0.00 |
| Br95 | 4.38 | −0.28 2.06 −3.86 | 0.14 | 0.03 |
| Br74 | 4.47 | 1.70 −4.11 −0.47 | 0.02 | 0.00 |

These pairs are much closer than any of their kind in the perfect crystal: Br–O at 1.84 Å.

VASP's levels round the last filled one were these, in eV.

```
 spin component 1
 k-point     1 :       0.2720   -0.2300    0.2920
  band No.  band energies     occupation
    410      -0.0832      1.00000
    411      -0.0615      1.00000
    412      -0.0509      1.00000
    413       0.0003      1.00000
    414       0.0249      1.00000
    415       0.1147      1.00000
    416       2.0308      0.00000
    417       2.0474      0.00000
    418       2.0705      0.00000
    419       2.0981      0.00000
    420       2.6012      0.00000
    421       2.6253      0.00000
 spin component 2
 k-point     1 :       0.2720   -0.2300    0.2920
  band No.  band energies     occupation
    410      -0.0751      1.00000
    411      -0.0695      1.00000
    412      -0.0333      1.00000
    413      -0.0242      1.00000
    414      -0.0004      1.00000
    415       0.1236      1.00000
    416       2.0466      0.00000
    417       2.0657      0.00000
    418       2.0892      0.00000
    419       2.1192      0.00000
    420       2.6169      0.00000
    421       2.6414      0.00000
```

The mean potential at the atoms differs from the perfect cell's so that −0.011 eV is added to each, and the perfect cell's highest filled level, −0.016 eV, is taken away. The shares are from VASP's projections on the atoms.

| Spin | Band | Level (eV) | Filling | Atoms spanned | Largest shares |
|---|---|---|---|---|---|
| up | 415 | 0.12 | 1.00 | 4.9 | Br67 27%, O9 26%, Ag105 24% |
| up | 416 | 2.04 | 0.00 | 4.3 | Cr21 42%, Cr18 20%, Cr25 7% |
| down | 415 | 0.13 | 1.00 | 5.6 | Br67 25%, O9 24%, Ag105 23% |
| down | 416 | 2.05 | 0.00 | 3 | Cr23 56%, Cr20 11%, Br50 6% |

E_defect − E_perfect = −1425.6905 − (−1420.4327) = −5.258 eV.

With the second sampling of k the same atoms gave this.

```
   1 F= -.14256932E+04 E0= -.14256932E+04  d E =-.998148E-52  mag=    -0.0001
```

There the difference is −1425.6932 − (−1420.4321) = −5.261 eV. The error bar is √(0.003² + 0.001²), which is rounded to 0.01 eV.

Against the pure elements, with E_F = 0, E_f = −5.258 − (−5.676) = 0.42 ± 0.01 eV. It becomes 0.42 − (−2.32) = 2.74 eV when O-rich and 0.42 − (−4.21) = 4.62 eV when O-poor.

##### Charge 0, another start

VASP printed this energy after each step of the relaxation, in eV, and then these last iterations.

```
   1 F= -.14242810E+04 E0= -.14242810E+04  d E =-.848463E-89  mag=     0.0003
   1 F= -.14246853E+04 E0= -.14246853E+04  d E =-.142469E+04  mag=    -0.0003
   2 F= -.14248125E+04 E0= -.14248125E+04  d E =-.142481E+04  mag=     0.0003
   3 F= -.14248604E+04 E0= -.14248604E+04  d E =-.142486E+04  mag=    -0.0001
   4 F= -.14248824E+04 E0= -.14248824E+04  d E =-.142488E+04  mag=    -0.0001
   5 F= -.14249047E+04 E0= -.14249047E+04  d E =-.142490E+04  mag=    -0.0002
   6 F= -.14249180E+04 E0= -.14249180E+04  d E =-.142492E+04  mag=     0.0001
   7 F= -.14249270E+04 E0= -.14249270E+04  d E =-.142493E+04  mag=    -0.0002
   8 F= -.14249311E+04 E0= -.14249311E+04  d E =-.142493E+04  mag=     0.0000
   9 F= -.14249348E+04 E0= -.14249348E+04  d E =-.142493E+04  mag=    -0.0001
  10 F= -.14249362E+04 E0= -.14249362E+04  d E =-.142494E+04  mag=    -0.0001
  11 F= -.14249385E+04 E0= -.14249385E+04  d E =-.142494E+04  mag=     0.0001
  12 F= -.14249381E+04 E0= -.14249381E+04  d E =-.142494E+04  mag=    -0.0001
  13 F= -.14249394E+04 E0= -.14249394E+04  d E =-.142494E+04  mag=     0.0000
   1 F= -.14249405E+04 E0= -.14249405E+04  d E =-.524585E-41  mag=    -0.0000

       N       E                     dE             d eps       ncg     rms          rms(c)
...
DAV:   5    -0.142494453440E+04   -0.13426E-01   -0.14792E-01  2304   0.104E+00    0.859E-01
DAV:   6    -0.142494399630E+04    0.53811E-03   -0.27622E-02  3040   0.562E-01    0.492E-01
DAV:   7    -0.142494314663E+04    0.84967E-03   -0.85193E-03  2672   0.231E-01    0.437E-01
DAV:   8    -0.142494173735E+04    0.14093E-02   -0.29106E-03  2208   0.188E-01    0.203E-01
DAV:   9    -0.142494060249E+04    0.11349E-02   -0.39028E-03  2616   0.281E-01    0.997E-02
DAV:  10    -0.142494045864E+04    0.14385E-03   -0.19089E-03  1928   0.110E-01
   1 F= -.14249405E+04 E0= -.14249405E+04  d E =-.524585E-41  mag=    -0.0000

  free  energy   TOTEN  =     -1424.94045864 eV
  energy  without entropy=    -1424.94045864  energy(sigma->0) =    -1424.94045864
```

It has 2 holes more than the nominal charges would give. It started from PET-MAD's structure, slightly shaken. In 15 steps F fell by 0.66 eV, E0 ended at −1424.9405 eV, and the largest force ended at 0.031 eV/Å. The cell's moment is 0.00 μB, against 0.00 without the defect. The relaxation and the second sampling of k took 181 min of wall time on 16 CPU cores.

Its atoms are O 1 to 9, Al 10 to 17, Cr 18 to 25, Ga 26 to 33, Br 34 to 97 and Ag 98 to 105. These are the relaxed atoms nearest to the defect, and any others that moved far, with the moments that VASP found in their spheres.

| Atom | From the defect (Å) | Offset x, y, z (Å) | Moved (Å) | Moment (μB) |
|---|---|---|---|---|
| O9 (the defect's) | 0.00 | 0.00 0.00 0.00 |  | −0.01 |
| Br66 | 1.82 | 0.67 −1.58 0.59 | 0.53 | −0.03 |
| Al14 | 1.89 | 1.08 1.54 −0.14 | 0.53 | 0.00 |
| Br77 | 2.83 | −0.53 2.14 −1.77 | 0.74 | 0.00 |
| Br80 | 3.07 | 0.92 1.78 2.32 | 0.30 | 0.03 |
| Br81 | 3.17 | 2.96 0.43 −1.06 | 0.16 | 0.00 |
| Ga31 | 3.30 | −0.24 −2.95 −1.47 | 0.26 | 0.00 |
| Br73 | 3.46 | −1.83 −1.68 −2.41 | 0.45 | 0.00 |
| O5 | 3.70 | 1.80 3.23 −0.06 | 0.41 | 0.00 |
| Ag102 | 3.72 | −2.71 2.50 −0.43 | 0.10 | 0.00 |
| Cr25 | 4.10 | −0.83 −3.70 1.58 | 0.17 | 2.82 |
| Br75 | 4.18 | −2.06 0.24 3.63 | 0.12 | −0.03 |
| Br72 | 4.21 | −3.04 −2.55 1.40 | 0.29 | −0.04 |
| O7 | 4.36 | −0.92 −4.25 −0.33 | 0.16 | 0.00 |
| Br92 | 4.96 | 1.53 −4.40 1.71 | 0.49 | −0.02 |
| Ga33 | 5.30 | 2.29 4.62 −1.20 | 0.45 | 0.00 |
| Ag98 | 5.41 | 4.88 2.30 −0.41 | 0.31 | 0.00 |
| Br54 | 6.41 | 4.23 4.17 −2.40 | 0.40 | 0.00 |

These pairs are much closer than any of their kind in the perfect crystal: Br–O at 1.82 Å.

VASP's levels round the last filled one were these, in eV.

```
 spin component 1
 k-point     1 :       0.2720   -0.2300    0.2920
  band No.  band energies     occupation
    410      -0.0710      1.00000
    411      -0.0462      1.00000
    412       0.0234      1.00000
    413       0.0702      1.00000
    414       0.1699      1.00000
    415       0.2086      1.00000
    416       1.2989      0.00000
    417       1.9899      0.00000
    418       2.0294      0.00000
    419       2.0655      0.00000
    420       2.2469      0.00000
    421       2.5286      0.00000
 spin component 2
 k-point     1 :       0.2720   -0.2300    0.2920
  band No.  band energies     occupation
    410      -0.0514      1.00000
    411      -0.0193      1.00000
    412      -0.0004      1.00000
    413       0.1178      1.00000
    414       0.2045      1.00000
    415       0.2699      1.00000
    416       2.0545      0.00000
    417       2.0943      0.00000
    418       2.1359      0.00000
    419       2.4920      0.00000
    420       2.5718      0.00000
    421       2.6473      0.00000
```

The mean potential at the atoms differs from the perfect cell's so that −0.009 eV is added to each, and the perfect cell's highest filled level, −0.016 eV, is taken away. The shares are from VASP's projections on the atoms.

| Spin | Band | Level (eV) | Filling | Atoms spanned | Largest shares |
|---|---|---|---|---|---|
| up | 414 | 0.18 | 1.00 | 6.4 | Ag102 33%, Ag98 14%, Br76 9% |
| up | 415 | 0.22 | 1.00 | 4.8 | Ag98 38%, Br44 16%, Br81 16% |
| up | 416 | 1.31 | 0.00 | 2.1 | Cr25 68%, Br96 10%, Br66 7% |
| down | 413 | 0.13 | 1.00 | 4.7 | Br44 34%, Ag98 30%, Br54 7% |
| down | 414 | 0.21 | 1.00 | 4.4 | Ag102 43%, Br76 14%, Br77 10% |
| down | 415 | 0.28 | 1.00 | 3.8 | Ag98 42%, Br44 22%, Br81 19% |
| down | 416 | 2.06 | 0.00 | 2 | Cr20 70%, Br39 8%, Br59 8% |

E_defect − E_perfect = −1424.9405 − (−1420.4327) = −4.508 eV.

With the second sampling of k the same atoms gave this.

```
   1 F= -.14249379E+04 E0= -.14249379E+04  d E =-.219499E-22  mag=    -0.0000
```

There the difference is −1424.9379 − (−1420.4321) = −4.506 eV. The error bar is √(0.002² + 0.003²), which is rounded to 0.01 eV.

Against the pure elements, with E_F = 0, E_f = −4.508 − (−5.676) = 1.17 ± 0.01 eV. It becomes 1.17 − (−2.32) = 3.49 eV when O-rich and 1.17 − (−4.21) = 5.37 eV when O-poor. The first start shown for this charge has a formation energy lower by 0.750 eV, and that one counts.

##### Charge −1

VASP printed this energy after each step of the relaxation, in eV, and then these last iterations.

```
   1 F= -.14227625E+04 E0= -.14227625E+04  d E =-.821153E-26  mag=     0.9999
   1 F= -.14235400E+04 E0= -.14235400E+04  d E =-.142354E+04  mag=     1.0011
   2 F= -.14237826E+04 E0= -.14237826E+04  d E =-.142378E+04  mag=     1.0013
   3 F= -.14238415E+04 E0= -.14238415E+04  d E =-.142384E+04  mag=     0.9999
   4 F= -.14238609E+04 E0= -.14238609E+04  d E =-.142386E+04  mag=     0.9998
   5 F= -.14238716E+04 E0= -.14238716E+04  d E =-.142387E+04  mag=     0.9998
   6 F= -.14238792E+04 E0= -.14238792E+04  d E =-.142388E+04  mag=     1.0006
   7 F= -.14238853E+04 E0= -.14238853E+04  d E =-.142389E+04  mag=     1.0003
   8 F= -.14238884E+04 E0= -.14238884E+04  d E =-.142389E+04  mag=     1.0002
   9 F= -.14238905E+04 E0= -.14238905E+04  d E =-.142389E+04  mag=     0.9998
  10 F= -.14238912E+04 E0= -.14238912E+04  d E =-.142389E+04  mag=     1.0002
  11 F= -.14238915E+04 E0= -.14238915E+04  d E =-.142389E+04  mag=     1.0001
  12 F= -.14238918E+04 E0= -.14238918E+04  d E =-.142389E+04  mag=     0.9997
  13 F= -.14238925E+04 E0= -.14238925E+04  d E =-.142389E+04  mag=     0.9999
  14 F= -.14238932E+04 E0= -.14238932E+04  d E =-.142389E+04  mag=     1.0001
  15 F= -.14238931E+04 E0= -.14238931E+04  d E =-.142389E+04  mag=     0.9996
   1 F= -.14238945E+04 E0= -.14238945E+04  d E =-.355622E-20  mag=     1.0000

       N       E                     dE             d eps       ncg     rms          rms(c)
...
DAV:   8    -0.142389648947E+04    0.29770E-02   -0.43257E-03  2520   0.284E-01    0.168E-01
DAV:   9    -0.142389546026E+04    0.10292E-02   -0.43372E-03  2568   0.195E-01    0.112E-01
DAV:  10    -0.142389511599E+04    0.34427E-03   -0.17118E-03  1960   0.102E-01    0.962E-02
DAV:  11    -0.142389480326E+04    0.31273E-03   -0.30662E-04   992   0.101E-01    0.645E-02
DAV:  12    -0.142389456952E+04    0.23374E-03   -0.14928E-03  1688   0.120E-01    0.512E-02
DAV:  13    -0.142389452408E+04    0.45436E-04   -0.44843E-04   936   0.789E-02
   1 F= -.14238945E+04 E0= -.14238945E+04  d E =-.355622E-20  mag=     1.0000

  free  energy   TOTEN  =     -1423.89452408 eV
  energy  without entropy=    -1423.89452408  energy(sigma->0) =    -1423.89452408
```

It has 1 hole more than the nominal charges would give. It started from PET-MAD's structure, with the bonds round one or two ions bent to hold the extra charge, slightly shaken. In 17 steps F fell by 1.13 eV, E0 ended at −1423.8945 eV, and the largest force ended at 0.022 eV/Å. The cell's moment is 1.00 μB, against 0.00 without the defect. The relaxation and the second sampling of k took 122 min of wall time on 16 CPU cores.

Its atoms are O 1 to 9, Al 10 to 17, Cr 18 to 25, Ga 26 to 33, Br 34 to 97 and Ag 98 to 105. These are the relaxed atoms nearest to the defect, and any others that moved far, with the moments that VASP found in their spheres.

| Atom | From the defect (Å) | Offset x, y, z (Å) | Moved (Å) | Moment (μB) |
|---|---|---|---|---|
| O9 (the defect's) | 0.00 | 0.00 0.00 0.00 |  | 0.03 |
| Al14 | 1.84 | 1.11 1.47 −0.02 | 0.39 | 0.00 |
| Br66 | 1.84 | 0.52 −1.57 0.80 | 0.51 | 0.01 |
| Br77 | 2.79 | −0.56 2.26 −1.55 | 1.05 | 0.01 |
| Br80 | 3.10 | 0.95 1.60 2.48 | 0.18 | 0.03 |
| Br81 | 3.15 | 2.98 0.36 −0.95 | 0.27 | 0.00 |
| Ga31 | 3.31 | −0.36 −3.13 −1.02 | 0.08 | 0.00 |
| Ag102 | 3.47 | −2.72 2.14 −0.16 | 0.22 | 0.00 |
| Br73 | 3.51 | −1.99 −1.99 −2.10 | 0.28 | 0.00 |
| O5 | 3.65 | 1.85 3.14 0.15 | 0.26 | 0.00 |
| Br75 | 4.42 | −2.03 0.02 3.92 | 0.11 | −0.03 |
| Br72 | 4.54 | −3.11 −2.79 1.77 | 0.21 | −0.03 |
| Cr25 | 4.55 | −0.85 −3.99 2.02 | 0.10 | 3.40 |
| Br70 | 4.56 | 1.58 −3.69 −2.16 | 0.08 | 0.00 |
| Br92 | 5.31 | 1.57 −4.63 2.07 | 0.45 | −0.01 |

These pairs are much closer than any of their kind in the perfect crystal: Br–O at 1.84 Å.

VASP's levels round the last filled one were these, in eV.

```
 spin component 1
 k-point     1 :       0.2720   -0.2300    0.2920
  band No.  band energies     occupation
    411       0.0353      1.00000
    412       0.0851      1.00000
    413       0.1278      1.00000
    414       0.1659      1.00000
    415       0.3129      1.00000
    416       0.9582      1.00000
    417       1.9686      0.00000
    418       2.0134      0.00000
    419       2.1369      0.00000
    420       2.5507      0.00000
    421       2.5753      0.00000
    422       2.7212      0.00000
 spin component 2
 k-point     1 :       0.2720   -0.2300    0.2920
  band No.  band energies     occupation
    410      -0.0908      1.00000
    411      -0.0402      1.00000
    412      -0.0001      1.00000
    413       0.0265      1.00000
    414       0.1599      1.00000
    415       0.2244      1.00000
    416       1.9711      0.00000
    417       2.0179      0.00000
    418       2.0558      0.00000
    419       2.4186      0.00000
    420       2.5491      0.00000
    421       2.6066      0.00000
```

The mean potential at the atoms differs from the perfect cell's so that −0.052 eV is added to each, and the perfect cell's highest filled level, −0.016 eV, is taken away. The shares are from VASP's projections on the atoms.

| Spin | Band | Level (eV) | Filling | Atoms spanned | Largest shares |
|---|---|---|---|---|---|
| up | 414 | 0.13 | 1.00 | 4.8 | Ag98 38%, Br81 20%, Br44 14% |
| up | 415 | 0.28 | 1.00 | 2.4 | Cr25 62%, Br92 14%, Br72 9% |
| up | 416 | 0.92 | 1.00 | 2.1 | Cr25 68%, Br96 12%, Br66 6% |
| up | 417 | 1.93 | 0.00 | 2.3 | Cr21 64%, Cr18 9%, Br34 7% |
| down | 414 | 0.12 | 1.00 | 5.6 | Ag102 36%, Br77 14%, Br76 12% |
| down | 415 | 0.19 | 1.00 | 4.7 | Ag98 37%, Br81 20%, Br44 16% |
| down | 416 | 1.94 | 0.00 | 2 | Cr20 69%, Br59 8%, Br39 8% |

But the nominal charges don't describe this state. The highest filled orbital is led by Cr25, where an electron's potential energy has changed by +2.5 eV, so that ion has been reduced.

VASP's potentials at the atoms were these, in eV.

```
       1 -78.4506       2 -78.5035       3 -78.5048       4 -78.5398       5 -77.9502
       6 -78.3980       7 -78.2232       8 -78.5009       9 -77.8729      10 -82.6007
      11 -82.6401      12 -82.6417      13 -82.6731      14 -82.0030      15 -82.5724
      16 -82.3883      17 -82.6671      18-161.2231      19-161.1864      20-161.2459
      21-161.2442      22-161.0732      23-160.8442      24-161.1732      25-158.6477
      26 -74.4465      27 -74.4150      28 -74.3721      29 -74.2560      30 -74.4125
      31 -74.4075      32 -74.2817      33 -74.1107      34 -69.6571      35 -69.4418
      36 -68.9797      37 -69.2964      38 -69.4001      39 -69.6747      40 -69.2977
      41 -68.9379      42 -69.3541      43 -69.6366      44 -68.5543      45 -69.2902
      46 -69.0961      47 -68.6828      48 -69.6167      49 -69.1569      50 -69.2741
      51 -69.2597      52 -68.8916      53 -69.3020      54 -69.0641      55 -69.5091
      56 -69.2666      57 -68.8350      58 -69.4244      59 -69.6523      60 -68.8069
      61 -69.3625      62 -69.1379      63 -68.8200      64 -69.6603      65 -69.0885
      66 -70.9751      67 -69.4082      68 -68.9438      69 -69.1082      70 -69.3252
      71 -69.6237      72 -68.9225      73 -68.9341      74 -69.3671      75 -69.5530
      76 -68.7491      77 -68.6862      78 -69.0624      79 -68.7838      80 -69.0463
      81 -68.4936      82 -69.5393      83 -69.3692      84 -68.8411      85 -68.9491
      86 -69.0679      87 -69.6313      88 -69.0887      89 -68.6678      90 -69.4304
      91 -69.6422      92 -68.6166      93 -69.2547      94 -69.1377      95 -68.7522
      96 -68.9449      97 -69.0300      98 -80.9733      99 -81.2035     100 -81.2501
     101 -81.3236     102 -81.0662     103 -81.2734     104 -81.1933     105 -81.3038
```

The point-charge model gives +0.305 eV for the images. Beyond 7.61 Å the 39 far atoms' potentials differ from the model's by −0.053 V, with a scatter of 0.038 V. So E_corr = 0.305 − (−1)(−0.053) = +0.251 eV.

E_defect − E_perfect = −1423.8945 − (−1420.4327) = −3.462 eV.

With the second sampling of k the same atoms gave this.

```
   1 F= -.14238940E+04 E0= -.14238940E+04  d E =-.909865E-22  mag=     1.0000
```

There the difference is −1423.8941 − (−1420.4321) = −3.462 eV. The error bar is √(0.000² + 0.038² + 0.002²), which is rounded to 0.04 eV.

Against the pure elements, with E_F = 0, E_f = −3.462 + (0.251) − (−5.676) + (−1)(−0.006) = 2.47 ± 0.04 eV. It becomes 2.47 − (−2.32) = 4.79 eV when O-rich and 2.47 − (−4.21) = 6.68 eV when O-poor.

##### Its transition levels

Of these states, that at 0 is lowest for every Fermi level in the gap. This leaves out charge −2, for which no run reached a usable energy, and which could add a level.

#### The O-on-Br antisite, on site Br4

##### Charge +1

VASP printed this energy after each step of the relaxation, in eV, and then these last iterations.

```
   1 F= -.14096373E+04 E0= -.14096312E+04  d E =-.122313E-01  mag=     1.1686
   1 F= -.14110229E+04 E0= -.14110164E+04  d E =-.141102E+04  mag=     1.0170
   2 F= -.14116306E+04 E0= -.14116243E+04  d E =-.141163E+04  mag=     1.0382
   3 F= -.14121982E+04 E0= -.14121920E+04  d E =-.141220E+04  mag=     1.1353
   4 F= -.14124994E+04 E0= -.14124930E+04  d E =-.141250E+04  mag=     1.1049
   5 F= -.14125220E+04 E0= -.14125158E+04  d E =-.141252E+04  mag=     1.1028
   6 F= -.14125583E+04 E0= -.14125519E+04  d E =-.141256E+04  mag=     0.9787
   1 F= -.14125678E+04 E0= -.14125615E+04  d E =-.126282E-01  mag=     1.0036
   1 F= -.14125675E+04 E0= -.14125610E+04  d E =-.129575E-01  mag=     1.0015
   1 F= -.14128177E+04 E0= -.14128118E+04  d E =-.141282E+04  mag=     1.0928
   2 F= -.14129209E+04 E0= -.14129150E+04  d E =-.141292E+04  mag=     1.1410
   3 F= -.14129637E+04 E0= -.14129579E+04  d E =-.141296E+04  mag=     1.1547
   4 F= -.14129865E+04 E0= -.14129807E+04  d E =-.141299E+04  mag=     1.1990
   5 F= -.14130046E+04 E0= -.14129989E+04  d E =-.141300E+04  mag=     1.1975
   6 F= -.14130167E+04 E0= -.14130110E+04  d E =-.141302E+04  mag=     1.2065
   7 F= -.14130240E+04 E0= -.14130183E+04  d E =-.141302E+04  mag=     1.2149
   8 F= -.14130276E+04 E0= -.14130218E+04  d E =-.141303E+04  mag=     1.2110
   9 F= -.14130295E+04 E0= -.14130237E+04  d E =-.141303E+04  mag=     1.2054
  10 F= -.14130304E+04 E0= -.14130246E+04  d E =-.141303E+04  mag=     1.2042
  11 F= -.14130302E+04 E0= -.14130243E+04  d E =-.141303E+04  mag=     1.2010
  12 F= -.14130314E+04 E0= -.14130255E+04  d E =-.141303E+04  mag=     1.1969
  13 F= -.14130310E+04 E0= -.14130252E+04  d E =-.141303E+04  mag=     1.2002
  14 F= -.14130318E+04 E0= -.14130260E+04  d E =-.141303E+04  mag=     1.1988
  15 F= -.14130315E+04 E0= -.14130256E+04  d E =-.141303E+04  mag=     1.1909
   1 F= -.14130325E+04 E0= -.14130267E+04  d E =-.115433E-01  mag=     1.1855

       N       E                     dE             d eps       ncg     rms          rms(c)
...
DAV:   5    -0.141304218304E+04    0.46393E-01   -0.14702E-01  2216   0.166E+00    0.189E+00
DAV:   6    -0.141303358096E+04    0.86021E-02   -0.15430E-01  2296   0.110E+00    0.968E-01
DAV:   7    -0.141303230905E+04    0.12719E-02   -0.34346E-02  2504   0.613E-01    0.536E-01
DAV:   8    -0.141303332369E+04   -0.10146E-02   -0.13764E-02  2560   0.335E-01    0.567E-01
DAV:   9    -0.141303257504E+04    0.74865E-03   -0.46593E-03  2192   0.197E-01    0.326E-01
DAV:  10    -0.141303246840E+04    0.10664E-03   -0.12376E-03  1456   0.116E-01
   1 F= -.14130325E+04 E0= -.14130267E+04  d E =-.115433E-01  mag=     1.1855

  free  energy   TOTEN  =     -1413.03246840 eV
  energy  without entropy=    -1413.02092508  energy(sigma->0) =    -1413.02669674
```

It started from the perfect crystal's positions, with the bonds round one or two ions bent to hold the extra charge, slightly shaken. In 25 steps F fell by 3.40 eV, E0 ended at −1413.0267 eV, and the largest force ended at 0.054 eV/Å. The cell's moment is 1.22 μB, against 0.00 without the defect. The last 17 of those steps, a run of their own, and the second sampling of k took 234 min of wall time on 16 CPU cores.

Its atoms are O 1 to 9, Al 10 to 17, Cr 18 to 25, Ga 26 to 33, Br 34 to 96 and Ag 97 to 104. These are the relaxed atoms nearest to the defect, and any others that moved far, with the moments that VASP found in their spheres.

| Atom | From the defect (Å) | Offset x, y, z (Å) | Moved (Å) | Moment (μB) |
|---|---|---|---|---|
| O7 (the defect's) | 0.00 | 0.00 0.00 0.00 | 0.90 | 0.45 |
| Cr23 | 1.81 | 0.32 −0.56 −1.70 | 0.35 | −2.60 |
| Cr24 | 1.85 | −1.63 0.84 0.27 | 0.25 | −2.65 |
| O9 | 2.91 | −1.39 1.32 2.19 | 0.30 | 0.00 |
| Br87 | 2.96 | −1.97 0.38 −2.17 | 0.36 | 0.04 |
| Br70 | 3.13 | −2.52 −1.36 1.27 | 0.27 | 0.04 |
| Br44 | 3.20 | 2.58 −1.48 −1.17 | 0.51 | 0.09 |
| Br90 | 3.22 | −0.57 3.16 −0.02 | 0.18 | 0.04 |
| Br79 | 3.29 | −0.64 −2.93 −1.35 | 0.21 | 0.04 |
| Br50 | 3.36 | 1.39 1.52 −2.66 | 0.24 | 0.04 |
| Ga30 | 3.80 | −1.96 −0.09 3.26 | 0.25 | −0.01 |
| O5 | 3.82 | 0.43 −1.22 −3.59 | 0.12 | 0.00 |
| Al17 | 3.93 | −1.01 3.02 2.31 | 0.20 | 0.00 |
| Br63 | 4.03 | 3.62 1.74 0.34 | 0.21 | 0.08 |
| Ag97 | 5.45 | 3.57 −2.24 −3.45 | 0.52 | 0.07 |
| Br80 | 6.20 | 1.72 −4.28 −4.14 | 0.33 | 0.02 |
| Br54 | 6.36 | 3.08 −0.35 −5.55 | 0.30 | 0.00 |

VASP's levels round the last filled one were these, in eV.

```
 spin component 1
 k-point     1 :       0.2720   -0.2300    0.2920
  band No.  band energies     occupation
    407      -0.2249      1.00000
    408      -0.2150      1.00000
    409      -0.1918      1.00000
    410      -0.1534      1.00000
    411      -0.1073      0.99345
    412      -0.0765      0.61840
    413       1.9791      0.00000
    414       1.9936      0.00000
    415       2.0098      0.00000
    416       2.0322      0.00000
    417       2.5568      0.00000
    418       2.5715      0.00000
 spin component 2
 k-point     1 :       0.2720   -0.2300    0.2920
  band No.  band energies     occupation
    405      -0.2501      1.00000
    406      -0.2362      1.00000
    407      -0.2097      1.00000
    408      -0.1932      1.00000
    409      -0.1486      1.00000
    410      -0.1043      0.98839
    411      -0.0686      0.39975
    412       0.4039      0.00000
    413       1.7098      0.00000
    414       1.8524      0.00000
    415       1.9402      0.00000
    416       2.0069      0.00000
```

The mean potential at the atoms differs from the perfect cell's so that +0.080 eV is added to each, and the perfect cell's highest filled level, −0.016 eV, is taken away. The shares are from VASP's projections on the atoms.

| Spin | Band | Level (eV) | Filling | Atoms spanned | Largest shares |
|---|---|---|---|---|---|
| up | 412 | 0.02 | 0.62 | 13.7 | Ag98 14%, Ag102 11%, Ag99 11% |
| up | 413 | 2.07 | 0.00 | 6.1 | Cr21 29%, Cr18 21%, Cr22 16% |
| down | 410 | −0.01 | 0.99 | 7.6 | Ag104 28%, Br94 17%, Ag97 9% |
| down | 411 | 0.03 | 0.40 | 12.7 | Ag97 15%, Br44 11%, Ag104 11% |
| down | 412 | 0.50 | 0.00 | 3.1 | O7 48%, Cr23 25%, Cr24 17% |
| down | 413 | 1.81 | 0.00 | 2 | Cr23 69%, Br50 9%, Br79 8% |

The orbital that holds the hole, or part of it, spans 13.7 atoms and lies near the valence band's edge, so the hole has gone to the band. From this start the defect doesn't localise that carrier, so this isn't counted as a charge state of its own. The carrier is taken as free, which leaves out any weaker binding.

##### Charge 0

VASP printed this energy after each step of the relaxation, in eV, and then these last iterations.

```
   1 F= -.14119868E+04 E0= -.14119868E+04  d E =-.307767E-61  mag=     1.0000
   1 F= -.14127447E+04 E0= -.14127447E+04  d E =-.141274E+04  mag=     1.0011
   2 F= -.14129726E+04 E0= -.14129726E+04  d E =-.141297E+04  mag=     0.9976
   3 F= -.14130198E+04 E0= -.14130198E+04  d E =-.141302E+04  mag=     1.0001
   4 F= -.14130493E+04 E0= -.14130493E+04  d E =-.141305E+04  mag=     1.0003
   5 F= -.14130585E+04 E0= -.14130585E+04  d E =-.141306E+04  mag=     0.9997
   6 F= -.14130634E+04 E0= -.14130634E+04  d E =-.141306E+04  mag=     0.9997
   7 F= -.14130658E+04 E0= -.14130658E+04  d E =-.141307E+04  mag=     0.9996
   8 F= -.14130670E+04 E0= -.14130670E+04  d E =-.141307E+04  mag=     1.0005
   9 F= -.14130652E+04 E0= -.14130652E+04  d E =-.141307E+04  mag=     1.0003
  10 F= -.14130698E+04 E0= -.14130698E+04  d E =-.141307E+04  mag=     1.0001
  11 F= -.14130689E+04 E0= -.14130689E+04  d E =-.141307E+04  mag=     1.0000
  12 F= -.14130708E+04 E0= -.14130708E+04  d E =-.141307E+04  mag=     1.0000
  13 F= -.14130713E+04 E0= -.14130713E+04  d E =-.141307E+04  mag=     1.0007
   1 F= -.14130722E+04 E0= -.14130722E+04  d E =-.984202E-16  mag=     1.0000

       N       E                     dE             d eps       ncg     rms          rms(c)
...
DAV:   2    -0.141313379705E+04    0.11107E-02   -0.39728E-01  2272   0.252E+00    0.161E+00
DAV:   3    -0.141309106185E+04    0.42735E-01   -0.41965E-02  2608   0.105E+00    0.900E-01
DAV:   4    -0.141307019820E+04    0.20864E-01   -0.77281E-02  2528   0.109E+00    0.296E-01
DAV:   5    -0.141307233236E+04   -0.21342E-02   -0.27239E-02  2392   0.429E-01    0.324E-01
DAV:   6    -0.141307232890E+04    0.34560E-05   -0.37204E-03  2496   0.231E-01    0.196E-01
DAV:   7    -0.141307222034E+04    0.10856E-03   -0.96496E-04  1160   0.960E-02
   1 F= -.14130722E+04 E0= -.14130722E+04  d E =-.984202E-16  mag=     1.0000

  free  energy   TOTEN  =     -1413.07222034 eV
  energy  without entropy=    -1413.07222034  energy(sigma->0) =    -1413.07222034
```

It has 1 hole more than the nominal charges would give. It started from PET-MAD's structure, with the bonds round one or two ions bent to hold the extra charge, slightly shaken. In 15 steps F fell by 1.09 eV, E0 ended at −1413.0722 eV, and the largest force ended at 0.034 eV/Å. The cell's moment is 1.00 μB, against 0.00 without the defect. The relaxation and the second sampling of k took 188 min of wall time on 16 CPU cores.

Its atoms are O 1 to 9, Al 10 to 17, Cr 18 to 25, Ga 26 to 33, Br 34 to 96 and Ag 97 to 104. These are the relaxed atoms nearest to the defect, and any others that moved far, with the moments that VASP found in their spheres.

| Atom | From the defect (Å) | Offset x, y, z (Å) | Moved (Å) | Moment (μB) |
|---|---|---|---|---|
| O7 (the defect's) | 0.00 | 0.00 0.00 0.00 | 0.91 | 0.44 |
| Cr23 | 1.82 | 0.34 −0.55 −1.70 | 0.34 | −2.60 |
| Cr24 | 1.85 | −1.60 0.89 0.27 | 0.26 | −2.65 |
| O9 | 2.91 | −1.35 1.37 2.18 | 0.31 | 0.00 |
| Br87 | 2.96 | −1.94 0.44 −2.18 | 0.37 | 0.03 |
| Br70 | 3.11 | −2.52 −1.30 1.28 | 0.23 | 0.04 |
| Br44 | 3.20 | 2.57 −1.51 −1.17 | 0.50 | 0.03 |
| Br90 | 3.24 | −0.53 3.20 −0.03 | 0.19 | 0.04 |
| Br79 | 3.28 | −0.67 −2.89 −1.38 | 0.24 | 0.04 |
| Br50 | 3.39 | 1.44 1.53 −2.66 | 0.20 | 0.04 |
| Ga30 | 3.78 | −1.92 −0.04 3.26 | 0.25 | −0.01 |
| O5 | 3.82 | 0.43 −1.20 −3.60 | 0.11 | 0.00 |
| Al17 | 3.95 | −0.97 3.06 2.31 | 0.20 | 0.00 |
| Br63 | 4.14 | 3.69 1.85 0.29 | 0.12 | 0.03 |
| Ag97 | 5.42 | 3.57 −2.11 −3.50 | 0.49 | 0.00 |

VASP's levels round the last filled one were these, in eV.

```
 spin component 1
 k-point     1 :       0.2720   -0.2300    0.2920
  band No.  band energies     occupation
    407      -0.1629      1.00000
    408      -0.1322      1.00000
    409      -0.1056      1.00000
    410      -0.0897      1.00000
    411      -0.0740      1.00000
    412      -0.0550      1.00000
    413       1.9623      0.00000
    414       1.9859      0.00000
    415       2.0025      0.00000
    416       2.0318      0.00000
    417       2.5444      0.00000
    418       2.5612      0.00000
 spin component 2
 k-point     1 :       0.2720   -0.2300    0.2920
  band No.  band energies     occupation
    406      -0.1663      1.00000
    407      -0.1523      1.00000
    408      -0.1200      1.00000
    409      -0.0924      1.00000
    410      -0.0371      1.00000
    411      -0.0087      1.00000
    412       0.4543      0.00000
    413       1.7721      0.00000
    414       1.8643      0.00000
    415       1.9554      0.00000
    416       1.9968      0.00000
    417       2.5205      0.00000
```

The mean potential at the atoms differs from the perfect cell's so that +0.055 eV is added to each, and the perfect cell's highest filled level, −0.016 eV, is taken away. The shares are from VASP's projections on the atoms.

| Spin | Band | Level (eV) | Filling | Atoms spanned | Largest shares |
|---|---|---|---|---|---|
| up | 412 | 0.02 | 1.00 | 17.7 | Ag104 15%, Br94 8%, Ag99 8% |
| up | 413 | 2.03 | 0.00 | 3.9 | Cr18 44%, Cr21 24%, Br86 5% |
| down | 411 | 0.06 | 1.00 | 8.1 | Ag104 28%, Br94 15%, Ag97 9% |
| down | 412 | 0.53 | 0.00 | 3.2 | O7 47%, Cr23 25%, Cr24 17% |
| down | 413 | 1.84 | 0.00 | 2 | Cr23 69%, Br50 9%, Br79 8% |

E_defect − E_perfect = −1413.0722 − (−1420.4327) = 7.361 eV.

With the second sampling of k the same atoms gave this.

```
   1 F= -.14130699E+04 E0= -.14130699E+04  d E =-.375336E-12  mag=     1.0000
```

There the difference is −1413.0700 − (−1420.4321) = 7.362 eV. The error bar is √(0.002² + 0.001²), which is rounded to 0.01 eV.

Against the pure elements, with E_F = 0, E_f = 7.361 + (−13.063) − (−5.676) = −0.03 ± 0.01 eV. It becomes −0.03 + (0.09) − (−2.32) = 2.39 eV when O-rich and −0.03 + (−0.85) − (−4.21) = 3.33 eV when O-poor.

Another start, from Br6, ended at nearly the same energy, in 83 min of wall time on 16 CPU cores.

```
1 F= -.14130671E+04 E0= -.14130671E+04  d E =-.232933E-26  mag=    -1.0000
```

##### Charge −1, from Br6

VASP printed this energy after each step of the relaxation, in eV, and then these last iterations.

```
   1 F= -.14089742E+04 E0= -.14089742E+04  d E =-.160310E-04  mag=    -0.0000
   1 F= -.14106604E+04 E0= -.14106604E+04  d E =-.141066E+04  mag=    -0.0000
   2 F= -.14120568E+04 E0= -.14120568E+04  d E =-.141206E+04  mag=    -0.0000
   3 F= -.14121815E+04 E0= -.14121815E+04  d E =-.141218E+04  mag=     0.0000
   4 F= -.14124804E+04 E0= -.14124804E+04  d E =-.141248E+04  mag=     0.0000
   5 F= -.14125465E+04 E0= -.14125465E+04  d E =-.141255E+04  mag=     0.0000
   6 F= -.14125588E+04 E0= -.14125588E+04  d E =-.141256E+04  mag=     0.0000
   7 F= -.14125891E+04 E0= -.14125891E+04  d E =-.141259E+04  mag=     0.0000
   8 F= -.14125827E+04 E0= -.14125827E+04  d E =-.141258E+04  mag=     0.0000
   9 F= -.14125877E+04 E0= -.14125877E+04  d E =-.141259E+04  mag=     0.0000
  10 F= -.14125807E+04 E0= -.14125807E+04  d E =-.141258E+04  mag=     0.0000
  11 F= -.14125941E+04 E0= -.14125941E+04  d E =-.141259E+04  mag=     0.0000
  12 F= -.14125889E+04 E0= -.14125889E+04  d E =-.141259E+04  mag=     0.0000
  13 F= -.14125993E+04 E0= -.14125993E+04  d E =-.141260E+04  mag=    -0.0000
  14 F= -.14125842E+04 E0= -.14125842E+04  d E =-.141258E+04  mag=    -0.0000
  15 F= -.14125963E+04 E0= -.14125963E+04  d E =-.141260E+04  mag=     0.0000
  16 F= -.14125964E+04 E0= -.14125964E+04  d E =-.141260E+04  mag=    -0.0000
  17 F= -.14126000E+04 E0= -.14126000E+04  d E =-.141260E+04  mag=    -0.0000
  18 F= -.14125967E+04 E0= -.14125967E+04  d E =-.141260E+04  mag=     0.0000
   1 F= -.14125984E+04 E0= -.14125984E+04  d E =-.863606E-25  mag=     0.0000

       N       E                     dE             d eps       ncg     rms          rms(c)
DAV:   1    -0.141259839099E+04   -0.14126E+04   -0.14614E-04   896   0.289E-02    0.166E-02
DAV:   2    -0.141259839869E+04   -0.77016E-05   -0.49917E-05   896   0.367E-02    0.132E-02
DAV:   3    -0.141259840134E+04   -0.26536E-05   -0.26281E-05   896   0.208E-02
   1 F= -.14125984E+04 E0= -.14125984E+04  d E =-.863606E-25  mag=     0.0000

  free  energy   TOTEN  =     -1412.59840134 eV
  energy  without entropy=    -1412.59840134  energy(sigma->0) =    -1412.59840134
```

At this charge every ion could keep its nominal one. It started from the perfect crystal's positions, slightly shaken. In 20 steps F fell by 3.62 eV, E0 ended at −1412.5984 eV, and the largest force ended at 0.156 eV/Å. The cell's moment is 0.00 μB, against 0.00 without the defect. The relaxation and the second sampling of k took 223 min of wall time on 16 CPU cores.

Its atoms are O 1 to 9, Al 10 to 17, Cr 18 to 25, Ga 26 to 33, Br 34 to 96 and Ag 97 to 104. These are the relaxed atoms nearest to the defect, and any others that moved far, with the moments that VASP found in their spheres.

| Atom | From the defect (Å) | Offset x, y, z (Å) | Moved (Å) | Moment (μB) |
|---|---|---|---|---|
| O7 (the defect's) | 0.00 | 0.00 0.00 0.00 | 0.59 | 0.04 |
| Al15 | 1.72 | −0.20 0.26 1.69 | 0.24 | 0.01 |
| Cr22 | 1.85 | −0.76 −1.69 −0.02 | 0.27 | 2.72 |
| O6 | 2.51 | −0.76 −1.40 1.94 | 0.10 | 0.00 |
| Br47 | 3.27 | −3.12 −0.90 −0.31 | 0.06 | −0.03 |
| Br84 | 3.28 | 1.53 −2.90 0.10 | 0.12 | −0.03 |
| Br72 | 3.53 | −0.78 −2.38 −2.48 | 0.20 | −0.04 |
| Br74 | 3.54 | 1.67 0.78 3.02 | 0.14 | 0.00 |
| Br77 | 3.54 | −1.79 1.76 2.50 | 0.16 | 0.00 |
| Br75 | 4.00 | −1.16 3.26 −2.00 | 0.12 | 0.03 |
| Br71 | 4.07 | 1.01 3.85 0.84 | 0.05 | 0.03 |
| Br79 | 4.23 | 3.12 2.05 −2.00 | 0.10 | 0.03 |
| Ga32 | 4.26 | −1.30 −2.90 2.84 | 0.07 | 0.00 |
| Ag98 | 4.28 | −3.67 −0.30 2.18 | 0.19 | 0.00 |

VASP's levels round the last filled one were these, in eV.

```
 spin component 1
 k-point     1 :       0.2720   -0.2300    0.2920
  band No.  band energies     occupation
    407      -0.1398      1.00000
    408      -0.0310      1.00000
    409       0.1888      1.00000
    410       0.2419      1.00000
    411       0.3130      1.00000
    412       0.7062      1.00000
    413       1.8974      0.00000
    414       1.9566      0.00000
    415       2.0585      0.00000
    416       2.4848      0.00000
    417       2.5271      0.00000
    418       2.6893      0.00000
 spin component 2
 k-point     1 :       0.2720   -0.2300    0.2920
  band No.  band energies     occupation
    407      -0.1930      1.00000
    408      -0.1521      1.00000
    409      -0.1082      1.00000
    410      -0.0496      1.00000
    411       0.2280      1.00000
    412       0.3063      1.00000
    413       1.8671      0.00000
    414       1.8852      0.00000
    415       1.9051      0.00000
    416       1.9205      0.00000
    417       2.4406      0.00000
    418       2.4538      0.00000
```

The mean potential at the atoms differs from the perfect cell's so that +0.037 eV is added to each, and the perfect cell's highest filled level, −0.016 eV, is taken away. The shares are from VASP's projections on the atoms.

| Spin | Band | Level (eV) | Filling | Atoms spanned | Largest shares |
|---|---|---|---|---|---|
| up | 409 | 0.24 | 1.00 | 5.2 | Br47 35%, Ag98 18%, Cr22 16% |
| up | 410 | 0.29 | 1.00 | 5 | Cr22 32%, O7 25%, Br47 16% |
| up | 411 | 0.37 | 1.00 | 4.6 | Ag98 37%, Br47 23%, Br77 13% |
| up | 412 | 0.76 | 1.00 | 2.6 | O7 50%, Cr22 35%, Br47 4% |
| up | 413 | 1.95 | 0.00 | 2.1 | Cr21 68%, Br34 8%, Br64 7% |
| down | 411 | 0.28 | 1.00 | 3.8 | Ag98 42%, Br47 26%, Br77 11% |
| down | 412 | 0.36 | 1.00 | 4.1 | Br47 38%, O7 25%, Ag98 17% |
| down | 413 | 1.92 | 0.00 | 6.5 | Cr23 28%, Cr20 19%, Cr19 15% |

VASP's potentials at the atoms were these, in eV.

```
       1 -78.6023       2 -78.5475       3 -78.6164       4 -78.6144       5 -78.6102
       6 -77.6151       7 -75.8696       8 -78.4669       9 -78.6102      10 -82.7120
      11 -82.6368      12 -82.7661      13 -82.7445      14 -82.7220      15 -81.1442
      16 -82.6925      17 -82.7644      18-161.2676      19-161.3234      20-161.3378
      21-161.3136      22-159.9953      23-161.3429      24-161.3308      25-161.1147
      26 -74.5174      27 -74.5096      28 -74.4527      29 -74.5009      30 -74.4957
      31 -74.4220      32 -73.8349      33 -74.4867      34 -69.7328      35 -69.5129
      36 -69.0338      37 -69.3787      38 -69.5092      39 -69.7371      40 -69.3705
      41 -69.0485      42 -69.2850      43 -69.6691      44 -68.8985      45 -69.4532
      46 -69.0586      47 -68.1887      48 -69.6990      49 -69.1586      50 -69.7252
      51 -68.9998      52 -69.0022      53 -69.3107      54 -69.4433      55 -68.8457
      56 -69.3805      57 -69.0337      58 -69.4390      59 -69.7445      60 -68.8500
      61 -69.5020      62 -69.1939      63 -68.9229      64 -69.7626      65 -69.2249
      66 -69.6360      67 -69.4825      68 -69.0254      69 -69.4123      70 -69.4524
      71 -69.7167      72 -68.8556      73 -68.9841      74 -68.9537      75 -68.8416
      76 -69.4464      77 -68.5746      78 -68.8199      79 -69.6903      80 -69.1734
      81 -69.7374      82 -69.4155      83 -68.5827      84 -68.8359      85 -69.4712
      86 -69.6864      87 -69.4027      88 -69.0015      89 -69.5070      90 -69.7525
      91 -68.7687      92 -69.4837      93 -69.2064      94 -68.9110      95 -69.6243
      96 -69.1710      97 -81.3582      98 -80.9000      99 -81.3723     100 -81.4010
     101 -81.3374     102 -81.1701     103 -81.3518     104 -81.3813
```

The point-charge model gives +0.305 eV for the images. Beyond 7.61 Å the 37 far atoms' potentials differ from the model's by +0.046 V, with a scatter of 0.020 V. So E_corr = 0.305 − (−1)(0.046) = +0.351 eV.

E_defect − E_perfect = −1412.5984 − (−1420.4327) = 7.834 eV.

With the second sampling of k the same atoms gave this.

```
   1 F= -.14125998E+04 E0= -.14125998E+04  d E =-.316585E-20  mag=     0.0000
```

There the difference is −1412.5998 − (−1420.4321) = 7.832 eV. The error bar is √(0.002² + 0.020² + 0.008²), which is rounded to 0.02 eV.

Against the pure elements, with E_F = 0, E_f = 7.834 + (0.351) + (−13.063) − (−5.676) + (−1)(−0.006) = 0.81 ± 0.02 eV. It becomes 0.81 + (0.09) − (−2.32) = 3.22 eV when O-rich and 0.81 + (−0.85) − (−4.21) = 4.16 eV when O-poor.

##### Charge −1, another start

VASP printed this energy after each step of the relaxation, in eV, and then these last iterations.

```
   1 F= -.14088096E+04 E0= -.14088096E+04  d E =-.337034E-05  mag=     0.0000
   1 F= -.14098911E+04 E0= -.14098911E+04  d E =-.140989E+04  mag=     0.0000
   2 F= -.14111012E+04 E0= -.14111012E+04  d E =-.141110E+04  mag=     0.0000
   3 F= -.14120561E+04 E0= -.14120561E+04  d E =-.141206E+04  mag=     0.0000
   4 F= -.14115958E+04 E0= -.14115958E+04  d E =-.141160E+04  mag=     0.0000
   5 F= -.14121805E+04 E0= -.14121805E+04  d E =-.141218E+04  mag=     0.0000
   6 F= -.14122776E+04 E0= -.14122776E+04  d E =-.141228E+04  mag=     0.0000
   7 F= -.14123041E+04 E0= -.14123041E+04  d E =-.141230E+04  mag=     0.0000
   8 F= -.14123184E+04 E0= -.14123184E+04  d E =-.141232E+04  mag=     0.0000
   9 F= -.14123261E+04 E0= -.14123261E+04  d E =-.141233E+04  mag=     0.0000
  10 F= -.14123315E+04 E0= -.14123315E+04  d E =-.141233E+04  mag=     0.0000
  11 F= -.14123343E+04 E0= -.14123343E+04  d E =-.141233E+04  mag=     0.0000
  12 F= -.14123364E+04 E0= -.14123364E+04  d E =-.141234E+04  mag=     0.0000
  13 F= -.14123377E+04 E0= -.14123377E+04  d E =-.141234E+04  mag=     0.0000
  14 F= -.14123376E+04 E0= -.14123376E+04  d E =-.141234E+04  mag=     0.0000
  15 F= -.14123399E+04 E0= -.14123399E+04  d E =-.141234E+04  mag=     0.0000
  16 F= -.14123377E+04 E0= -.14123377E+04  d E =-.141234E+04  mag=     0.0000
  17 F= -.14123404E+04 E0= -.14123404E+04  d E =-.141234E+04  mag=     0.0000
   1 F= -.14123408E+04 E0= -.14123408E+04  d E =-.387848E-21  mag=     0.0000

       N       E                     dE             d eps       ncg     rms          rms(c)
...
DAV:   7    -0.141234512706E+04    0.19065E-02   -0.34350E-03  2136   0.187E-01    0.482E-01
DAV:   8    -0.141234264555E+04    0.24815E-02   -0.59911E-03  2552   0.273E-01    0.210E-01
DAV:   9    -0.141234188932E+04    0.75623E-03   -0.34138E-03  2440   0.193E-01    0.144E-01
DAV:  10    -0.141234111036E+04    0.77897E-03   -0.11885E-03  1528   0.147E-01    0.774E-02
DAV:  11    -0.141234085939E+04    0.25096E-03   -0.23775E-03  2136   0.141E-01    0.709E-02
DAV:  12    -0.141234082440E+04    0.34991E-04   -0.57551E-04  1136   0.745E-02
   1 F= -.14123408E+04 E0= -.14123408E+04  d E =-.387848E-21  mag=     0.0000

  free  energy   TOTEN  =     -1412.34082440 eV
  energy  without entropy=    -1412.34082440  energy(sigma->0) =    -1412.34082440
```

At this charge every ion could keep its nominal one. It started from the perfect crystal's positions, slightly shaken. In 19 steps F fell by 3.53 eV, E0 ended at −1412.3408 eV, and the largest force ended at 0.033 eV/Å. The cell's moment is 0.00 μB, against 0.00 without the defect. The relaxation and the second sampling of k took 215 min of wall time on 16 CPU cores.

Its atoms are O 1 to 9, Al 10 to 17, Cr 18 to 25, Ga 26 to 33, Br 34 to 96 and Ag 97 to 104. These are the relaxed atoms nearest to the defect, and any others that moved far, with the moments that VASP found in their spheres.

| Atom | From the defect (Å) | Offset x, y, z (Å) | Moved (Å) | Moment (μB) |
|---|---|---|---|---|
| O7 (the defect's) | 0.00 | 0.00 0.00 0.00 | 0.83 | −0.08 |
| Cr23 | 1.83 | 0.28 −0.61 −1.71 | 0.33 | −2.73 |
| Cr24 | 1.84 | −1.64 0.80 0.24 | 0.27 | −2.73 |
| O9 | 2.93 | −1.45 1.31 2.18 | 0.27 | 0.00 |
| Br87 | 3.02 | −2.01 0.36 −2.23 | 0.36 | 0.03 |
| Br70 | 3.24 | −2.62 −1.40 1.29 | 0.21 | 0.02 |
| Br90 | 3.25 | −0.59 3.20 −0.02 | 0.15 | 0.02 |
| Br44 | 3.26 | 2.55 −1.61 −1.23 | 0.43 | 0.02 |
| Br79 | 3.42 | −0.75 −3.01 −1.43 | 0.21 | 0.02 |
| Br50 | 3.43 | 1.40 1.50 −2.74 | 0.17 | 0.02 |
| Ga30 | 3.79 | −2.02 −0.11 3.21 | 0.25 | 0.00 |
| O5 | 3.91 | 0.38 −1.27 −3.68 | 0.06 | 0.00 |
| Al17 | 3.91 | −1.07 3.00 2.27 | 0.20 | 0.00 |
| Br63 | 4.04 | 3.62 1.78 0.23 | 0.11 | 0.03 |
| Ag97 | 5.44 | 3.45 −2.19 −3.59 | 0.45 | 0.00 |

These pairs are much closer than any of their kind in the perfect crystal: Cr–Cr at 3.07 Å.

VASP's levels round the last filled one were these, in eV.

```
 spin component 1
 k-point     1 :       0.2720   -0.2300    0.2920
  band No.  band energies     occupation
    407      -0.1660      1.00000
    408      -0.1025      1.00000
    409       0.0055      1.00000
    410       0.0731      1.00000
    411       0.0943      1.00000
    412       0.2032      1.00000
    413       1.8591      0.00000
    414       1.8790      0.00000
    415       1.8968      0.00000
    416       1.9263      0.00000
    417       2.4319      0.00000
    418       2.4431      0.00000
 spin component 2
 k-point     1 :       0.2720   -0.2300    0.2920
  band No.  band energies     occupation
    407       0.0883      1.00000
    408       0.1038      1.00000
    409       0.1473      1.00000
    410       0.1969      1.00000
    411       0.5905      1.00000
    412       1.1062      1.00000
    413       1.9187      0.00000
    414       1.9540      0.00000
    415       2.5048      0.00000
    416       2.5359      0.00000
    417       2.7386      0.00000
    418       2.7983      0.00000
```

The mean potential at the atoms differs from the perfect cell's so that +0.030 eV is added to each, and the perfect cell's highest filled level, −0.016 eV, is taken away. The shares are from VASP's projections on the atoms.

| Spin | Band | Level (eV) | Filling | Atoms spanned | Largest shares |
|---|---|---|---|---|---|
| up | 410 | 0.12 | 1.00 | 5 | Br94 38%, Ag104 15%, Ag97 14% |
| up | 411 | 0.14 | 1.00 | 6.2 | Ag97 30%, Br44 19%, Br94 16% |
| up | 412 | 0.25 | 1.00 | 3.3 | Ag104 44%, Br94 31%, Br93 9% |
| up | 413 | 1.90 | 0.00 | 4.6 | Cr21 37%, Cr18 26%, Cr22 7% |
| up | 414 | 1.92 | 0.00 | 6.7 | Cr22 24%, Cr18 23%, Cr25 15% |
| down | 407 | 0.13 | 1.00 | 6.4 | Br44 26%, Ag97 24%, Br94 15% |
| down | 408 | 0.15 | 1.00 | 5.9 | Br94 36%, Br44 13%, Ag104 12% |
| down | 409 | 0.19 | 1.00 | 5.9 | Br44 30%, Ag97 25%, Br80 7% |
| down | 410 | 0.24 | 1.00 | 3.8 | Ag104 41%, Br94 29%, Br93 8% |
| down | 411 | 0.64 | 1.00 | 4.5 | O7 34%, Cr23 22%, Cr24 22% |
| down | 412 | 1.15 | 1.00 | 2.8 | O7 53%, Cr23 21%, Cr24 19% |
| down | 413 | 1.96 | 0.00 | 3 | Cr20 54%, Cr19 20%, Br39 6% |

VASP's potentials at the atoms were these, in eV.

```
       1 -78.5409       2 -78.6199       3 -78.6233       4 -78.5887       5 -77.8505
       6 -78.6030       7 -76.1298       8 -78.6268       9 -78.0508      10 -82.6816
      11 -82.7327      12 -82.7540      13 -82.7237      14 -82.3101      15 -82.7302
      16 -82.7518      17 -82.3866      18-161.3464      19-161.2713      20-161.2848
      21-161.3532      22-161.3401      23-160.1896      24-160.2492      25-161.3273
      26 -74.4900      27 -74.5120      28 -74.5127      29 -74.4451      30 -74.1181
      31 -74.5256      32 -74.4962      33 -74.0752      34 -69.7441      35 -69.4848
      36 -69.0347      37 -69.3199      38 -69.4807      39 -69.7033      40 -69.4081
      41 -69.0263      42 -69.4843      43 -69.7376      44 -68.3228      45 -69.3720
      46 -69.1784      47 -68.8998      48 -69.6931      49 -69.1372      50 -69.2646
      51 -69.4771      52 -69.0457      53 -69.4198      54 -69.1420      55 -69.7550
      56 -69.3599      57 -68.9841      58 -69.4240      59 -69.7242      60 -68.9358
      61 -69.4712      62 -69.1754      63 -68.7848      64 -69.7556      65 -69.2108
      66 -69.7227      67 -69.2105      68 -68.7427      69 -69.5032      70 -69.2440
      71 -69.4089      72 -69.0573      73 -69.4544      74 -69.7338      75 -68.8060
      76 -69.2790      77 -69.1795      78 -68.8883      79 -69.2198      80 -68.9125
      81 -69.7100      82 -69.4826      83 -69.0028      84 -69.3999      85 -69.4299
      86 -69.7366      87 -68.6756      88 -68.7511      89 -69.2836      90 -69.2433
      91 -68.8981      92 -69.4981      93 -68.9221      94 -68.0888      95 -69.7244
      96 -69.2160      97 -81.1035      98 -81.3734      99 -81.4055     100 -81.2732
     101 -81.2703     102 -81.3647     103 -81.3929     104 -81.0595
```

The point-charge model gives +0.305 eV for the images. Beyond 7.61 Å the 43 far atoms' potentials differ from the model's by +0.044 V, with a scatter of 0.033 V. So E_corr = 0.305 − (−1)(0.044) = +0.348 eV.

E_defect − E_perfect = −1412.3408 − (−1420.4327) = 8.092 eV.

With the second sampling of k the same atoms gave this.

```
   1 F= -.14123405E+04 E0= -.14123405E+04  d E =-.293435E-19  mag=    -0.0000
```

There the difference is −1412.3405 − (−1420.4321) = 8.092 eV. The error bar is √(0.000² + 0.033² + 0.001²), which is rounded to 0.03 eV.

Against the pure elements, with E_F = 0, E_f = 8.092 + (0.348) + (−13.063) − (−5.676) + (−1)(−0.006) = 1.06 ± 0.03 eV. It becomes 1.06 + (0.09) − (−2.32) = 3.47 eV when O-rich and 1.06 + (−0.85) − (−4.21) = 4.41 eV when O-poor. The first start shown for this charge has a formation energy lower by 0.255 eV, and that one counts.

##### Its transition levels

Its lowest states cross where E_F = (0.81 − (−0.03))/1 = 0.83 eV, from 0 to −1.

### Self-trapping

A carrier can trap itself in the perfect crystal, if the ions' relaxation pays for its confinement. To test that, it's added to the perfect supercell and started on one ion of the kind that makes up its band's edge, which needn't be the best site.

#### An added hole

VASP printed this energy after each step of the relaxation, in eV, and then these last iterations.

```
   1 F= -.14195108E+04 E0= -.14195042E+04  d E =-.131788E-01  mag=    -0.0453
   1 F= -.14203181E+04 E0= -.14203118E+04  d E =-.142032E+04  mag=    -0.0160
   2 F= -.14203854E+04 E0= -.14203792E+04  d E =-.142039E+04  mag=    -0.0285
   3 F= -.14204007E+04 E0= -.14203946E+04  d E =-.142040E+04  mag=    -0.0132
   4 F= -.14204061E+04 E0= -.14204000E+04  d E =-.142041E+04  mag=    -0.0036
   5 F= -.14204073E+04 E0= -.14204012E+04  d E =-.142041E+04  mag=    -0.0066
   1 F= -.14204079E+04 E0= -.14204018E+04  d E =-.122065E-01  mag=    -0.0084

       N       E                     dE             d eps       ncg     rms          rms(c)
...
DAV:   3    -0.142044702155E+04    0.25298E-01   -0.68053E-02  2344   0.104E+00    0.142E+00
DAV:   4    -0.142041061708E+04    0.36404E-01   -0.10207E-01  2264   0.104E+00    0.861E-01
DAV:   5    -0.142040938912E+04    0.12280E-02   -0.43649E-02  2384   0.556E-01    0.574E-01
DAV:   6    -0.142040746206E+04    0.19271E-02   -0.16135E-02  2360   0.418E-01    0.300E-01
DAV:   7    -0.142040783764E+04   -0.37558E-03   -0.57476E-03  2528   0.190E-01    0.250E-01
DAV:   8    -0.142040788265E+04   -0.45005E-04   -0.80496E-04  1008   0.110E-01
   1 F= -.14204079E+04 E0= -.14204018E+04  d E =-.122065E-01  mag=    -0.0084

  free  energy   TOTEN  =     -1420.40788265 eV
  energy  without entropy=    -1420.39567618  energy(sigma->0) =    -1420.40177941
```

It started from the perfect crystal's positions, with the bonds round one or two ions bent to hold the extra charge, slightly shaken. In 7 steps F fell by 0.90 eV, E0 ended at −1420.4018 eV, and the largest force ended at 0.030 eV/Å. The cell's moment is −0.01 μB, against 0.00 without the defect. The relaxation and the second sampling of k took 105 min of wall time on 16 CPU cores.

Its atoms are O 1 to 8, Al 9 to 16, Cr 17 to 24, Ga 25 to 32, Br 33 to 96 and Ag 97 to 104. None ended more than 0.05 Å from its place in the perfect crystal.

VASP's levels round the last filled one were these, in eV.

```
 spin component 1
 k-point     1 :       0.2720   -0.2300    0.2920
  band No.  band energies     occupation
    406      -0.2238      1.00000
    407      -0.1875      1.00000
    408      -0.1839      1.00000
    409      -0.1669      1.00000
    410      -0.1329      1.00000
    411      -0.0867      0.98705
    412      -0.0556      0.51056
    413       2.0191      0.00000
    414       2.0338      0.00000
    415       2.0512      0.00000
    416       2.0716      0.00000
    417       2.5904      0.00000
 spin component 2
 k-point     1 :       0.2720   -0.2300    0.2920
  band No.  band energies     occupation
    407      -0.1872      1.00000
    408      -0.1852      1.00000
    409      -0.1667      1.00000
    410      -0.1329      1.00000
    411      -0.0869      0.98753
    412      -0.0557      0.51486
    413       2.0186      0.00000
    414       2.0345      0.00000
    415       2.0507      0.00000
    416       2.0715      0.00000
    417       2.5898      0.00000
    418       2.6084      0.00000
```

The mean potential at the atoms differs from the perfect cell's so that +0.025 eV is added to each, and the perfect cell's highest filled level, −0.016 eV, is taken away. The shares are from VASP's projections on the atoms.

| Spin | Band | Level (eV) | Filling | Atoms spanned | Largest shares |
|---|---|---|---|---|---|
| up | 411 | −0.05 | 0.99 | 14.2 | Ag99 12%, Ag103 12%, Ag98 12% |
| up | 412 | −0.02 | 0.51 | 14.3 | Ag98 12%, Ag102 11%, Ag99 11% |
| down | 412 | −0.02 | 0.51 | 14.4 | Ag100 12%, Ag104 11%, Ag101 10% |
| down | 413 | 2.06 | 0.00 | 6.2 | Cr18 28%, Cr19 22%, Cr23 13% |

The orbital that holds the hole, or part of it, spans 14.3 atoms and lies near the valence band's edge, so the hole has gone to the band. It didn't trap itself from this one start, though another start might find a trapped state.

The electron's cell gave no usable energy, so it isn't known whether it traps itself, and it's taken as free below.

### All the formation energies

| Defect | Charge | O-rich (eV) | O-poor (eV) | Error bar (eV) |
|---|---|---|---|---|
| Al vacancy | 0 | 2.82 | 5.65 | 0.01 |
| Al vacancy | −1 | 3.76 | 6.58 | 0.04 |
| Al vacancy | −2 | 4.92 | 7.74 | 0.26 |
| Al interstitial | +3 | 3.41 | 0.58 | 0.69 |
| Al interstitial | +1 | 3.47 | 0.64 | 0.22 |
| Al interstitial | 0 | 4.77 | 1.94 | 0.01 |
| Al-on-Cr antisite | 0 | −0.36 | −0.36 | 0.01 |
| Al-on-Ga antisite | 0 | −0.45 | −0.42 | 0.01 |
| Al-on-Ag antisite | +2 | 2.00 | 0.09 | 0.15 |
| Al-on-Ag antisite | +1 | 2.07 | 0.16 | 0.07 |
| Cr vacancy | 0 | 2.57 | 5.40 | 0.46 |
| Cr vacancy | −1 | 2.56 | 5.39 | 0.11 |
| Cr vacancy | −2 | 3.56 | 6.39 | 0.26 |
| Cr vacancy | −3 | 5.94 | 8.76 | 0.46 |
| Cr interstitial | +2 | 2.35 | −0.48 | 0.14 |
| Cr-on-Al antisite | +1 | 2.03 | 2.03 | 0.05 |
| Cr-on-Al antisite | 0 | 1.64 | 1.64 | 0.01 |
| Cr-on-Al antisite | −1 | 3.41 | 3.41 | 0.03 |
| Cr-on-Ga antisite | 0 | 1.43 | 1.46 | 0.01 |
| Cr-on-Ga antisite | −1 | 3.21 | 3.23 | 0.03 |
| Cr-on-Ag antisite | +1 | 1.89 | −0.02 | 0.03 |
| Ga vacancy | 0 | 2.11 | 4.97 | 0.01 |
| Ga vacancy | −1 | 3.23 | 6.08 | 0.04 |
| Ga vacancy | −3 | 6.31 | 9.16 | 0.41 |
| Ga interstitial | +1 | 2.59 | −0.27 | 0.04 |
| Ga-on-Al antisite | 0 | 0.46 | 0.43 | 0.01 |
| Ga-on-Al antisite | −1 | 2.61 | 2.58 | 0.31 |
| Ga-on-Cr antisite | 0 | 0.15 | 0.13 | 0.01 |
| Ga-on-Ag antisite | +2 | 1.91 | −0.02 | 0.15 |
| Ga-on-Ag antisite | +1 | 2.32 | 0.38 | 0.04 |
| Ga-on-Ag antisite | 0 | 2.79 | 0.85 | 0.01 |
| Ag vacancy | −1 | 1.08 | 1.99 | 0.04 |
| Ag interstitial | +1 | 0.08 | −0.84 | 0.04 |
| Ag-on-Al antisite | −1 | 2.79 | 4.70 | 0.03 |
| Ag-on-Cr antisite | 0 | 0.77 | 2.68 | 0.01 |
| Ag-on-Cr antisite | −1 | 1.38 | 3.29 | 0.09 |
| Ag-on-Cr antisite | −2 | 3.35 | 5.26 | 0.21 |
| Ag-on-Ga antisite | −1 | 2.56 | 4.50 | 0.04 |
| Br vacancy | +1 | 0.98 | 0.04 | 0.07 |
| Br vacancy | 0 | 1.60 | 0.66 | 0.01 |
| Br vacancy | −1 | 3.56 | 2.62 | 0.15 |
| Br interstitial | 0 | 0.63 | 1.58 | 0.01 |
| Br interstitial | −1 | 1.66 | 2.60 | 0.05 |
| Br-on-O antisite | +1 | 0.45 | −0.50 | 0.03 |
| Br-on-O antisite | 0 | 1.16 | 0.22 | 0.01 |
| O vacancy | +2 | 2.03 | 0.15 | 0.35 |
| O vacancy | +1 | 2.08 | 0.20 | 0.15 |
| O vacancy | 0 | 2.66 | 0.78 | 0.01 |
| O vacancy | −1 | 4.29 | 2.41 | 0.09 |
| O interstitial | 0 | 2.74 | 4.62 | 0.01 |
| O interstitial | −1 | 4.79 | 6.68 | 0.04 |
| O-on-Br antisite | 0 | 2.39 | 3.33 | 0.01 |
| O-on-Br antisite | −1 | 3.22 | 4.16 | 0.02 |

These are for a Fermi level at the valence band's top, and each grows by its charge times the Fermi level.

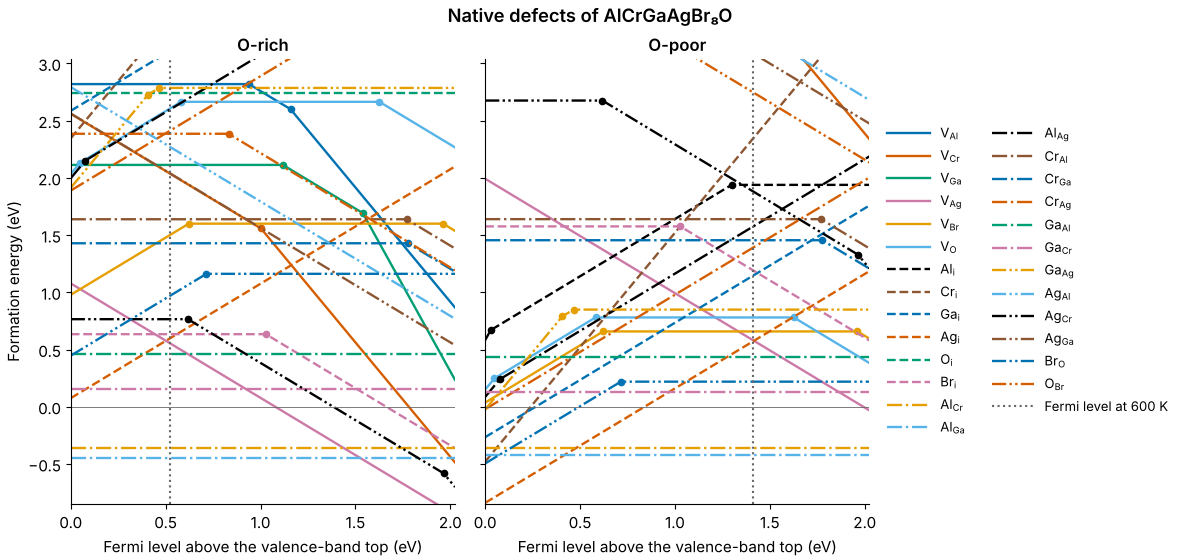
Each defect's formation energy against the Fermi level, in the lowest of the charge states that gave an energy, under O-rich and O-poor conditions. A line's slope is the charge, and a dot is a transition level. Vacancies (V) are solid, interstitials (i) dashed and antisites dash-dotted. The dotted line is the Fermi level at which the undoped crystal is neutral at 600 K. Lines above 3.0 eV or below −0.8 eV are cut off.

| Defect | Transition levels (eV above the valence band's top) |
|---|---|
| Al vacancy | (0/−1) at 0.94 ± 0.04; (−1/−2) at 1.16 ± 0.26 (no energy for charge −3) |
| Al interstitial | (+3/+1) at 0.03 ± 0.36; (+1/0) at 1.30 ± 0.21 (at +1 an electron is on a host Cr 3.8 Å away) (at 0 an electron is on a host Cr 7.5 Å away) (no energy for charge +2 and −1) |
| Al-on-Cr antisite | only 0 is known (no energy for charge −1) |
| Al-on-Ga antisite | only 0 is known (no energy for charge −1) |
| Al-on-Ag antisite | (+2/+1) at 0.08 ± 0.16 (at +1 the electron is on a host Cr 4.0 Å away) (no energy for charge 0) |
| Cr vacancy | (−1/−2) at 1.00 ± 0.28 (at −1 a hole is on a host Ag 4.2 Å away) (at −2 the hole is on a host Ag 3.6 Å away) |
| Cr interstitial | only +2 is known (no energy for charge +1) |
| Cr-on-Al antisite | (0/−1) at 1.77 ± 0.03 |
| Cr-on-Ga antisite | (0/−1) at 1.78 ± 0.03 |
| Cr-on-Ag antisite | only +1 is known (no energy for charge 0) |
| Ga vacancy | (0/−1) at 1.12 ± 0.04; (−1/−3) at 1.54 ± 0.20 (no energy for charge −2) |
| Ga interstitial | only +1 is known (no energy for charge 0) |
| Ga-on-Al antisite | 0 throughout, of the charges tried (no energy for charge −2) |
| Ga-on-Cr antisite | only 0 is known (no energy for charge −1 and −2) |
| Ga-on-Ag antisite | (+2/+1) at 0.41 ± 0.16; (+1/0) at 0.47 ± 0.04 (no energy for charge −1) |
| Ag vacancy | −1 throughout, of the charges tried |
| Ag interstitial | only +1 is known (no energy for charge 0) |
| Ag-on-Al antisite | only −1 is known (no energy for charge −2) |
| Ag-on-Cr antisite | (0/−1) at 0.62 ± 0.08; (−1/−2) at 1.96 ± 0.23 |
| Ag-on-Ga antisite | only −1 is known (no energy for charge −2) |
| Br vacancy | (+1/0) at 0.62 ± 0.07; (0/−1) at 1.96 ± 0.15 (at −1 an electron is on a host Cr 4.5 Å away) |
| Br-on-O antisite | (+1/0) at 0.71 ± 0.02 (no energy for charge −1) |
| O vacancy | (+2/+1) at 0.05 ± 0.38; (+1/0) at 0.58 ± 0.15; (0/−1) at 1.63 ± 0.09 |
| O interstitial | 0 throughout, of the charges tried (no energy for charge −2) |
| O-on-Br antisite | (0/−1) at 0.83 ± 0.02 |
| Br interstitial | (0/−1) at 1.03 ± 0.05 |

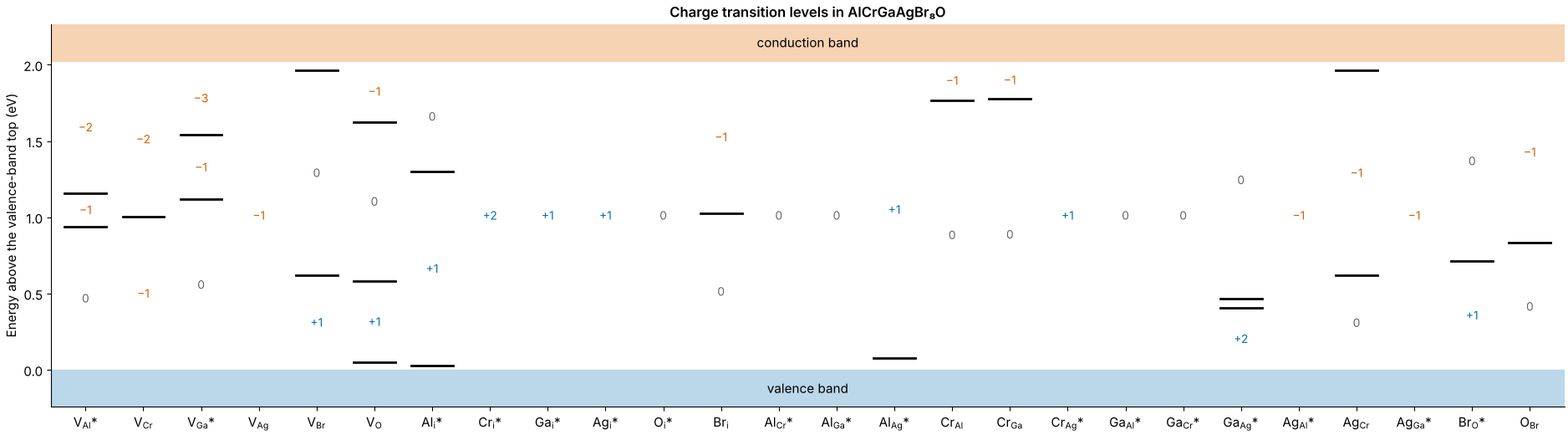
Each defect's transition levels in the gap, as black bars, with the charge that it takes for a Fermi level between them. Only some charges were tried, so a level can be missing, most of all for a dear defect. A defect without a bar keeps one of those charges across the gap, and a range too narrow for a label has none. A star marks one for which some charge gave no energy, so that its levels may be incomplete or misplaced.

### Disorder that keeps the composition

A set of defects that changes neither the composition nor the charge has an energy that depends on no chemical potential or band edge. Its members are far apart, and take the cheapest of their calculated charges that cancel, one for each kind. Where a charge gave no energy, that can force unlikely ones, and the sum is only an upper bound. In its error bar their changes with k add with their signs.

| Set | Defects | Their E_f against the pure elements (eV) | Sum (eV) | For each defect (eV) |
|---|---|---|---|---|
| Al–Ga exchange | Al-on-Ga antisite at 0, Ga-on-Al antisite at 0 | (−1.77) + (1.78) | 0.01 ± 0.01 | 0.01 |
| Ag Frenkel pair | Ag vacancy at −1, Ag interstitial at +1 | (1.90) + (−0.75) | 1.15 ± 0.06 | 0.58 |
| Al–Cr exchange | Al-on-Cr antisite at 0, Cr-on-Al antisite at 0 | (0.45) + (0.83) | 1.28 ± 0.01 | 0.64 |
| Cr–Ga exchange | Cr-on-Ga antisite at 0, Ga-on-Cr antisite at 0 | (−0.71) + (2.29) | 1.58 ± 0.01 | 0.79 |
| Br Frenkel pair | Br vacancy at 0, Br interstitial at 0 | (1.51) + (0.72) | 2.23 ± 0.01 | 1.12 |
| Cr–Ag exchange | Cr-on-Ag antisite at +1, Ag-on-Cr antisite at −1 | (−3.00) + (6.28) | 3.27 ± 0.09 | 1.64 |
| Br–O exchange | Br-on-O antisite at 0, O-on-Br antisite at 0 | (3.57) + (−0.03) | 3.55 ± 0.01 | 1.77 |
| Schottky set | Ag vacancy at −1, Al vacancy at 0, 8 × Br vacancy at 0, Cr vacancy at −1, Ga vacancy at 0, O vacancy at +2 | (1.90) + (7.73) + 8 × (1.51) + (8.28) + (5.69) + (4.36), with 13 atoms returned to the crystal at −1.279 each | 23.40 ± 0.37 | 1.80 |
| Al–Ag exchange | Al-on-Ag antisite at +1, Ag-on-Al antisite at −1 | (−2.01) + (6.87) | 4.87 ± 0.08 | 2.43 |
| Ga–Ag exchange | Ga-on-Ag antisite at +1, Ag-on-Ga antisite at −1 | (−0.44) + (5.32) | 4.88 ± 0.06 | 2.44 |
| O Frenkel pair | O vacancy at 0, O interstitial at 0 | (4.99) + (0.42) | 5.40 ± 0.01 | 2.70 |
| Ga Frenkel pair | Ga vacancy at −1, Ga interstitial at +1 | (6.81) + (−0.99) | 5.82 ± 0.06 | 2.91 |
| Cr Frenkel pair | Cr vacancy at −2, Cr interstitial at +2 | (9.28) + (−3.37) | 5.91 ± 0.30 | 2.95 |
| Al Frenkel pair | Al vacancy at −1, Al interstitial at +1 | (8.66) + (−1.44) | 7.22 ± 0.22 | 3.61 |

### A larger supercell

The error bars leave out the supercell's size, so the leading defects were relaxed again in 208 atoms, a cell with edges of 17.63, 18.62 and 19.96 Å. Only the directions in which it grew are tested. Each started from the smaller cell's displacements, with the k-point (0.230, 0.270, −0.292).

The perfect supercell's runs took 96 min of wall time on 60 CPU cores. VASP's last iterations for it, and its energy in eV, were these.

```
       N       E                     dE             d eps       ncg     rms          rms(c)
...
DAV:   6    -0.284094014795E+04    0.71870E-04   -0.36475E-02  6360   0.414E-01    0.650E-01
DAV:   7    -0.284093626409E+04    0.38839E-02   -0.51471E-03  4005   0.184E-01    0.521E-01
DAV:   8    -0.284093017418E+04    0.60899E-02   -0.83010E-03  4980   0.226E-01    0.216E-01
DAV:   9    -0.284092779096E+04    0.23832E-02   -0.85976E-03  5445   0.211E-01    0.144E-01
DAV:  10    -0.284092708646E+04    0.70450E-03   -0.39066E-03  4170   0.112E-01    0.156E-01
DAV:  11    -0.284092673894E+04    0.34752E-03   -0.75142E-04  2010   0.793E-02
   1 F= -.28409267E+04 E0= -.28409267E+04  d E =-.280728-100  mag=    -0.0000

  free  energy   TOTEN  =     -2840.92673894 eV
  energy  without entropy=    -2840.92673894  energy(sigma->0) =    -2840.92673894
```

It printed this electrostatic potential at each atom, as an electron's energy in eV. Its atoms are O 1 to 16, Al 17 to 32, Cr 33 to 48, Ga 49 to 64, Br 65 to 192 and Ag 193 to 208.

```
       1 -78.4446       2 -78.4367       3 -78.4446       4 -78.4422       5 -78.4603
       6 -78.4610       7 -78.4638       8 -78.4618       9 -78.4660      10 -78.4581
      11 -78.4607      12 -78.4665      13 -78.4474      14 -78.4439      15 -78.4478
      16 -78.4402      17 -82.5839      18 -82.5861      19 -82.5775      20 -82.5762
      21 -82.5758      22 -82.5712      23 -82.5912      24 -82.5904      25 -82.5747
      26 -82.5794      27 -82.5913      28 -82.5892      29 -82.5956      30 -82.5896
      31 -82.5789      32 -82.5750      33-161.1750      34-161.1794      35-161.1816
      36-161.1769      37-161.1909      38-161.1907      39-161.1930      40-161.1935
      41-161.1901      42-161.1982      43-161.1971      44-161.1916      45-161.1835
      46-161.1830      47-161.1813      48-161.1815      49 -74.3306      50 -74.3262
      51 -74.3233      52 -74.3288      53 -74.3455      54 -74.3437      55 -74.3423
      56 -74.3411      57 -74.3453      58 -74.3442      59 -74.3361      60 -74.3522
      61 -74.3318      62 -74.3317      63 -74.3312      64 -74.3312      65 -69.5734
      66 -69.3338      67 -68.8705      68 -69.2201      69 -69.3283      70 -69.5793
      71 -69.2186      72 -68.8709      73 -69.3237      74 -69.5763      75 -68.7462
      76 -69.3233      77 -69.0462      78 -68.7420      79 -69.5820      80 -69.0424
      81 -69.5962      82 -69.3330      83 -68.8663      84 -69.2191      85 -69.3370
      86 -69.5853      87 -69.2273      88 -68.8731      89 -69.3223      90 -69.5829
      91 -68.7374      92 -69.3250      93 -69.0390      94 -68.7441      95 -69.5821
      96 -69.0390      97 -69.5918      98 -69.3342      99 -68.8892     100 -69.2336
     101 -69.3334     102 -69.5882     103 -69.2343     104 -68.8874     105 -69.3214
     106 -69.5914     107 -68.7343     108 -69.3199     109 -69.0361     110 -68.7435
     111 -69.5807     112 -69.0377     113 -69.5771     114 -69.3324     115 -68.8876
     116 -69.2350     117 -69.3309     118 -69.5803     119 -69.2368     120 -68.8874
     121 -69.3284     122 -69.5912     123 -68.7448     124 -69.3265     125 -69.0483
     126 -68.7449     127 -69.5865     128 -69.0489     129 -69.5887     130 -69.3345
     131 -68.8905     132 -69.2404     133 -69.3324     134 -69.5882     135 -69.2354
     136 -68.8894     137 -69.3237     138 -69.5910     139 -68.7408     140 -69.3232
     141 -69.0416     142 -68.7358     143 -69.5923     144 -69.0346     145 -69.5806
     146 -69.3269     147 -68.8819     148 -69.2318     149 -69.3341     150 -69.5733
     151 -69.2425     152 -68.8949     153 -69.3267     154 -69.5949     155 -68.7416
     156 -69.3282     157 -69.0464     158 -68.7461     159 -69.5878     160 -69.0502
     161 -69.5803     162 -69.3329     163 -68.8708     164 -69.2259     165 -69.3313
     166 -69.5806     167 -69.2273     168 -68.8742     169 -69.3281     170 -69.5850
     171 -68.7382     172 -69.3303     173 -69.0479     174 -68.7438     175 -69.5825
     176 -69.0515     177 -69.5915     178 -69.3290     179 -68.8700     180 -69.2242
     181 -69.3284     182 -69.5814     183 -69.2262     184 -68.8718     185 -69.3207
     186 -69.5812     187 -68.7392     188 -69.3244     189 -69.0386     190 -68.7410
     191 -69.5832     192 -69.0395     193 -81.2157     194 -81.2107     195 -81.2056
     196 -81.2082     197 -81.2033     198 -81.2096     199 -81.2129     200 -81.2135
     201 -81.2116     202 -81.2012     203 -81.2121     204 -81.2120     205 -81.2056
     206 -81.2101     207 -81.2081     208 -81.2088
```

#### The Al-on-Cr antisite at 0

VASP's energies, step by step, were these.

```
   1 F= -.28350879E+04 E0= -.28350879E+04  d E =-.258161E-20  mag=    -3.0000
   1 F= -.28351099E+04 E0= -.28351099E+04  d E =-.283511E+04  mag=    -3.0000
   2 F= -.28351300E+04 E0= -.28351300E+04  d E =-.283513E+04  mag=    -3.0000
   3 F= -.28351303E+04 E0= -.28351303E+04  d E =-.283513E+04  mag=    -3.0000
   4 F= -.28351318E+04 E0= -.28351318E+04  d E =-.283513E+04  mag=    -3.0000
   5 F= -.28351321E+04 E0= -.28351321E+04  d E =-.283513E+04  mag=    -3.0000
   6 F= -.28351331E+04 E0= -.28351331E+04  d E =-.283513E+04  mag=    -3.0000
   7 F= -.28351329E+04 E0= -.28351329E+04  d E =-.283513E+04  mag=    -3.0000
   8 F= -.28351342E+04 E0= -.28351342E+04  d E =-.283513E+04  mag=    -3.0000
   9 F= -.28351341E+04 E0= -.28351341E+04  d E =-.283513E+04  mag=    -3.0000
  10 F= -.28351349E+04 E0= -.28351349E+04  d E =-.283513E+04  mag=    -3.0000
  11 F= -.28351346E+04 E0= -.28351346E+04  d E =-.283513E+04  mag=    -3.0000
  12 F= -.28351356E+04 E0= -.28351356E+04  d E =-.283514E+04  mag=    -3.0000
   1 F= -.28351352E+04 E0= -.28351352E+04  d E =-.284455E-32  mag=    -3.0000

  free  energy   TOTEN  =     -2835.13524965 eV
  energy  without entropy=    -2835.13524965  energy(sigma->0) =    -2835.13524965
```

The difference from the perfect cell is −2835.1352 − (−2840.9267) = 5.791 eV. So the formation energy changes by (5.791) − (5.790) = 0.00 eV. The relaxation took 141 min of wall time on 60 CPU cores.

#### The Al-on-Ga antisite at 0

VASP's energies, step by step, were these.

```
   1 F= -.28383238E+04 E0= -.28383238E+04  d E =-.557270E-68  mag=    -0.0000
   1 F= -.28383297E+04 E0= -.28383297E+04  d E =-.283833E+04  mag=     0.0000
   2 F= -.28383279E+04 E0= -.28383279E+04  d E =-.283833E+04  mag=     0.0000
   3 F= -.28383320E+04 E0= -.28383320E+04  d E =-.283833E+04  mag=    -0.0000
   4 F= -.28383321E+04 E0= -.28383321E+04  d E =-.283833E+04  mag=    -0.0000
   1 F= -.28383325E+04 E0= -.28383325E+04  d E =-.996876E-17  mag=    -0.0000

  free  energy   TOTEN  =     -2838.33251645 eV
  energy  without entropy=    -2838.33251645  energy(sigma->0) =    -2838.33251645
```

The difference from the perfect cell is −2838.3325 − (−2840.9267) = 2.594 eV. So the formation energy changes by (2.594) − (2.593) = 0.00 eV. The relaxation took 54 min of wall time on 60 CPU cores.

The tables and diagrams keep the smaller cell's energies, so that all the defects are treated alike.

### Equilibrium

A charge state's concentration is its sites per cm³ times exp(−E_f/kT), held below the number of sites, which a defect's charges share, and the Fermi level is where all charges cancel. Different defects don't compete for a site. Only the chosen site and its equivalents are counted. The entropy of vibrations and of spins is left out, as are clusters of defects. Free carriers follow Boltzmann's statistics in one parabolic valley, whose mass comes from the curvatures along x, y and z at the band's very edge. Those are taken from the calculation that relaxed the crystal with no Hubbard term and parallel spins. In a band this undercounts the states, and so the carriers, if there are several valleys, other bands near the edge, or a heavy direction between the axes. For holes the inverse masses along x, y and z are 0.325, 0.168 and 0.105, so the mass is (1² × 3.08 × 5.95 × 9.52)^(1/3) = 5.59, where the first factor is the edge's degeneracy. For electrons the inverse masses along x, y and z are 0.252, 0.367 and 0.052, so the mass is (1² × 3.97 × 2.72 × 19.23)^(1/3) = 5.92, where the first factor is the edge's degeneracy. A band then offers 2(2πmkT/h²)^(3/2) states, which at 600 K is 9.4×10²⁰ cm⁻³ for holes and 1.0×10²¹ cm⁻³ for electrons. The temperatures are chosen to show the trend, and aren't a recipe for growth. The crystal may not survive the higher ones.

#### O-rich

|  | 450 K | 600 K | 750 K | 900 K | E_f at 600 K (eV) |
|---|---|---|---|---|---|
| Fermi level (eV) | 0.52 | 0.53 | 0.53 | 0.54 |  |
| Al-on-Ga antisite at 0 (cm⁻³) | 2.6×10²¹ | 2.6×10²¹ | 2.6×10²¹ | 2.6×10²¹ | −0.45 |
| Al-on-Cr antisite at 0 (cm⁻³) | 2.6×10²¹ | 2.6×10²¹ | 2.6×10²¹ | 2.6×10²¹ | −0.36 |
| Ga-on-Cr antisite at 0 (cm⁻³) | 4.9×10¹⁹ | 1.3×10²⁰ | 2.2×10²⁰ | 3.2×10²⁰ | 0.15 |
| Ga-on-Al antisite at 0 (cm⁻³) | 1.9×10¹⁶ | 3.6×10¹⁷ | 2.1×10¹⁸ | 7.0×10¹⁸ | 0.46 |
| Ag vacancy at −1 (cm⁻³) | 1.5×10¹⁵ | 6.0×10¹⁶ | 5.6×10¹⁷ | 2.5×10¹⁸ | 0.55 |
| Ag interstitial at +1 (cm⁻³) | 5.7×10¹⁴ | 2.4×10¹⁶ | 2.2×10¹⁷ | 9.5×10¹⁷ | 0.60 |
| Br interstitial at 0 (cm⁻³) | 2.1×10¹⁴ | 1.2×10¹⁶ | 1.4×10¹⁷ | 7.4×10¹⁷ | 0.63 |
| Ag-on-Cr antisite at 0 (cm⁻³) | 7.1×10¹² | 9.8×10¹⁴ | 1.9×10¹⁶ | 1.4×10¹⁷ | 0.77 |
| Ag-on-Cr antisite at −1 (cm⁻³) | 5.7×10¹¹ | 1.6×10¹⁴ | 5.0×10¹⁵ | 5.0×10¹⁶ | 0.86 |
| Br-on-O antisite at +1 (cm⁻³) | 3.9×10¹⁰ | 1.8×10¹³ | 7.0×10¹⁴ | 7.9×10¹⁵ | 0.97 |
| Br interstitial at −1 (cm⁻³) | 4.2×10⁸ | 7.4×10¹¹ | 6.7×10¹³ | 1.4×10¹⁵ | 1.14 |
| Br-on-O antisite at 0 (cm⁻³) | 2.6×10⁸ | 4.6×10¹¹ | 4.1×10¹³ | 8.2×10¹⁴ | 1.16 |
| Cr-on-Ga antisite at 0 (cm⁻³) | 2.6×10⁵ | 2.6×10⁹ | 6.6×10¹¹ | 2.6×10¹³ | 1.43 |
| Br vacancy at +1 (cm⁻³) | 4.4×10⁴ | 6.2×10⁸ | 1.9×10¹¹ | 8.3×10¹² | 1.50 |
| Free holes (cm⁻³) | 9.2×10¹⁴ | 3.6×10¹⁶ | 3.5×10¹⁷ | 1.6×10¹⁸ |  |
| Free electrons (cm⁻³) | 9.3×10³ | 2.6×10⁸ | 1.3×10¹¹ | 9.1×10¹² |  |
| Fermi level after cooling to 300 K (eV) | 0.33 | 0.24 | 0.18 | 0.14 |  |
| Free holes after cooling (cm⁻³) | 9.2×10¹⁴ | 3.6×10¹⁶ | 3.4×10¹⁷ | 1.6×10¹⁸ |  |
| Free electrons after cooling (cm⁻³) | under 1 | under 1 | under 1 | under 1 |  |

The neutrality was solved again 300 times, with each formation energy drawn independently from its error bar. The middle 68% of those put the Fermi level at 600 K at 0.50 to 0.55 eV and the Al-on-Ga antisite at 0 at 2.6×10²¹ cm⁻³, and after cooling gave 2.3×10¹⁶ to 5.6×10¹⁶ free holes and under 1 free electrons per cm³.

When O-rich, the Al-on-Ga antisite at 0 fills 100% of the sites equivalent to its own at 600 K, which is beyond the dilute limit, so the figures only show that such disorder is easy.

#### O-poor

|  | 450 K | 600 K | 750 K | 900 K | E_f at 600 K (eV) |
|---|---|---|---|---|---|
| Fermi level (eV) | 1.41 | 1.41 | 1.41 | 1.40 |  |
| Al-on-Ga antisite at 0 (cm⁻³) | 2.6×10²¹ | 2.6×10²¹ | 2.6×10²¹ | 2.6×10²¹ | −0.42 |
| Al-on-Cr antisite at 0 (cm⁻³) | 2.6×10²¹ | 2.6×10²¹ | 2.6×10²¹ | 2.6×10²¹ | −0.36 |
| Ga-on-Cr antisite at 0 (cm⁻³) | 9.5×10¹⁹ | 2.1×10²⁰ | 3.2×10²⁰ | 4.3×10²⁰ | 0.13 |
| Br-on-O antisite at 0 (cm⁻³) | 9.2×10¹⁸ | 3.7×10¹⁹ | 8.5×10¹⁹ | 1.5×10²⁰ | 0.22 |
| Ga-on-Al antisite at 0 (cm⁻³) | 3.7×10¹⁶ | 6.0×10¹⁷ | 3.2×10¹⁸ | 9.7×10¹⁸ | 0.43 |
| Ag interstitial at +1 (cm⁻³) | 9.7×10¹⁴ | 4.2×10¹⁶ | 4.0×10¹⁷ | 1.9×10¹⁸ | 0.57 |
| Ag vacancy at −1 (cm⁻³) | 8.7×10¹⁴ | 3.4×10¹⁶ | 3.0×10¹⁷ | 1.3×10¹⁸ | 0.58 |
| Br vacancy at 0 (cm⁻³) | 1.1×10¹⁴ | 7.8×10¹⁵ | 9.9×10¹⁶ | 5.4×10¹⁷ | 0.66 |
| O vacancy at 0 (cm⁻³) | 4.8×10¹² | 7.3×10¹⁴ | 1.5×10¹⁶ | 1.1×10¹⁷ | 0.78 |
| Ga-on-Ag antisite at 0 (cm⁻³) | 8.1×10¹¹ | 1.9×10¹⁴ | 5.2×10¹⁵ | 4.6×10¹⁶ | 0.85 |
| Br-on-O antisite at +1 (cm⁻³) | 1.4×10¹¹ | 5.3×10¹³ | 1.9×10¹⁵ | 2.1×10¹⁶ | 0.92 |
| O vacancy at −1 (cm⁻³) | 2.0×10¹⁰ | 1.1×10¹³ | 5.0×10¹⁴ | 6.2×10¹⁵ | 1.00 |
| Ga interstitial at +1 (cm⁻³) | 3.6×10⁸ | 6.3×10¹¹ | 5.6×10¹³ | 1.1×10¹⁵ | 1.15 |
| Ga-on-Al antisite at −1 (cm⁻³) | 2.3×10⁸ | 3.9×10¹¹ | 3.4×10¹³ | 6.5×10¹⁴ | 1.17 |
| Free holes (cm⁻³) | 8.8×10⁴ | 1.3×10⁹ | 4.6×10¹¹ | 2.4×10¹³ |  |
| Free electrons (cm⁻³) | 9.7×10¹³ | 7.2×10¹⁵ | 1.0×10¹⁷ | 6.1×10¹⁷ |  |
| Fermi level after cooling to 300 K (eV) | 1.63 | 1.74 | 1.81 | 1.85 |  |
| Free holes after cooling (cm⁻³) | under 1 | under 1 | under 1 | under 1 |  |
| Free electrons after cooling (cm⁻³) | 9.4×10¹³ | 6.4×10¹⁵ | 8.4×10¹⁶ | 4.7×10¹⁷ |  |

The neutrality was solved again 300 times, with each formation energy drawn independently from its error bar. The middle 68% of those put the Fermi level at 600 K at 1.38 to 1.43 eV and the Al-on-Ga antisite at 0 at 2.6×10²¹ cm⁻³, and after cooling gave under 1 free holes and 2.4×10¹⁴ to 8.4×10¹⁵ free electrons per cm³.

When O-poor, the Al-on-Ga antisite at 0 fills 100% of the sites equivalent to its own at 600 K, which is beyond the dilute limit, so the figures only show that such disorder is easy.

In cooling, each kind of defect keeps the number that it had when hot, and only its charge changes.

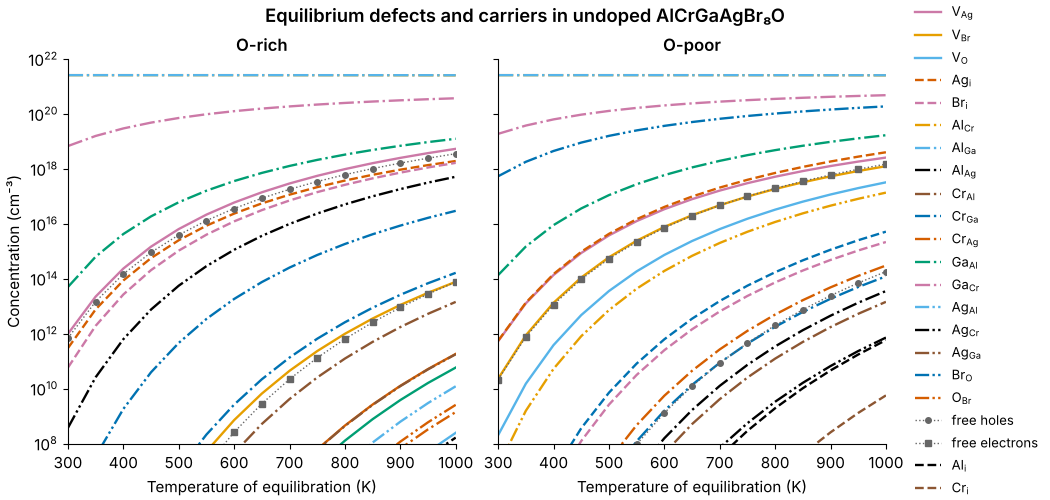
The concentrations of defects, summed over their charge states, and of carriers, if the crystal reaches equilibrium at each temperature. The formation energies and chemical potentials are those at 0 K. Two defects that compensate each other have nearly the same curve, so one can hide the other. What stays below the axis is left out.

#### With the masses of the whole bands

The calculation of the carriers' transport fitted the whole of its own r²SCAN+U bands, and gave density-of-states masses at 300 K of 7.64 for holes and 4.91 for electrons. Such masses change with the temperature, but held at those values they make 2(2πmkT/h²)^(3/2) at 600 K 1.5×10²¹ and 7.7×10²⁰ cm⁻³. Solving the neutrality again with them shows how much the masses matter.

| Condition | Fermi level at 600 K (eV) | Free holes (cm⁻³) | Free electrons (cm⁻³) | Holes after cooling (cm⁻³) | Electrons after cooling (cm⁻³) |
|---|---|---|---|---|---|
| O-rich | 0.53 | 5.0×10¹⁶ | 2.3×10⁸ | 5.0×10¹⁶ | under 1 |
| O-poor | 1.41 | 2.1×10⁹ | 5.6×10¹⁵ | under 1 | 4.8×10¹⁵ |

Everything else here keeps the masses at the edges.

#### Every corner

The two conditions needn't be the extremes for the carriers, so here is the equilibrium at 600 K at each corner of the chemical potentials, in the order of their table.

| Δμ (eV) | Fermi level (eV) | Commonest defect (cm⁻³) | Holes after cooling (cm⁻³) | Electrons after cooling (cm⁻³) |
|---|---|---|---|---|
| −4.91 −5.72 −3.58 −0.83 0.09 −2.32 | 0.53 | Al-on-Ga antisite at 0, 2.6×10²¹ | 3.6×10¹⁶ | under 1 |
| −2.08 −2.89 −0.73 0.09 −0.85 −4.21 | 1.41 | Al-on-Ga antisite at 0, 2.6×10²¹ | under 1 | 6.4×10¹⁵ |
| −2.16 −2.97 −0.84 0.09 −0.83 −4.15 | 1.41 | Al-on-Ga antisite at 0, 2.6×10²¹ | under 1 | 6.9×10¹⁵ |

### Limits on doping

Doping moves the Fermi level towards a band, which makes the defects of opposite sign cheaper, and it stops where one of them costs nothing. Each limit is taken at the point of the chemical potentials' region that favours it most, which a linear programme finds, and which can lie between corners. For p-type doping that is Δμ = −4.91 eV for Al, −5.72 eV for Cr, −3.58 eV for Ga, −0.83 eV for Ag, 0.09 eV for Br and −2.32 eV for O. For n-type doping that is Δμ = −2.08 eV for Al, −2.89 eV for Cr, −0.73 eV for Ga, 0.09 eV for Ag, −0.85 eV for Br and −4.21 eV for O. No native donor forbids p-type doping under the best conditions: the first, the Ag interstitial at +1, would cost nothing only with the Fermi level 0.08 eV inside the band. Even under the best conditions for n-type doping, the Ag vacancy at −1 costs nothing once the Fermi level rises to 1.99 eV, which is 0.03 eV short of the conduction band. This says nothing of whether a suitable dopant exists.

### Limits

The supercell has 104 atoms. In 208 atoms the energy changed by 0.00 eV for the Al-on-Cr antisite at 0 and 0.00 eV for the Al-on-Ga antisite at 0. Each kind was calculated on one site, from one start for each charge, except for the few that were started again, where the lowest corrected formation energy counts. Clusters and impurities are left out, so the commonest defect is only that among defects of single atoms. The diagrams, the sets and the equilibrium lack the Al vacancy at −3, Al interstitial at +2, Al interstitial at −1, Al-on-Cr antisite at −1, Al-on-Ga antisite at −1, Al-on-Ag antisite at 0, Cr interstitial at +1, Cr-on-Ag antisite at 0, Ga vacancy at −2, Ga interstitial at 0, Ga-on-Cr antisite at −1, Ga-on-Ag antisite at −1, Ag interstitial at 0, Ag-on-Al antisite at −2, Ag-on-Ga antisite at −2, Br-on-O antisite at −1, O interstitial at −2, Ga-on-Cr antisite at −2 and Ga-on-Al antisite at −2, for which no run reached a usable energy. Of the 53 states that count, 1 hadn't finished relaxing. In 3 of the others the energy had nearly stopped falling, but a force of over 0.1 eV/Å was left. The error bars cover the k-points, the charge correction and the unfinished relaxation, and leave out the cell's size, the functional and any lower minimum that no start found. The gap of 2.02 eV is that of r²SCAN+rVV10+U, against 2.85 eV in HSE06, and the free carriers and doping limits depend on it. Charges beyond those listed weren't tried. Semilocal DFT tends to bind holes on anions too weakly. The filling of the shells with U wasn't controlled, so part of an energy's change with k may be a change of filling. Spin–orbit coupling is left out. The balance between an ion's charges, and so the levels and chemical potentials, depends on U. Only one of the polymorph's orderings was used, and it stands for orderings with 3% of the weight at 300 K. The ions' moments start with 2 Cr up and 2 Cr down in the cell of 52 atoms, an order taken from the study of its magnetism. A Hubbard term is added, with U − J = 2.3 eV on the d shell of Cr (fitted so that the shell has HSE06's moment), in the crystal and in every phase that holds that element.

